# Simulated properties of Sr3Y13Al4, polymorph F1

Sr3Y13Al4 is treated as an alloy, with no charges. A structure search gave the polymorphs and their orderings their names. “The learned potential” is the interatomic potential of that search. PET-MAD and PET-OMat are open learned potentials, and are named wherever they're used. Our DFT code, like VASP, is a plane-wave DFT code. These logs supplement a report on the compound, whose other calculations supply the inputs that aren't derived here.

F1-1, one ordering of polymorph F1, as relaxed in r²SCAN+rVV10 with no U, in fractional coordinates:
C2/m; a 12.528, b 3.824, c 26.657, α 90.0, β 96.0, γ 90.0
Sr 4i 0.779 0.000 0.075
Sr 2b 0.000 0.500 0.000
Y 4i 0.941 0.500 0.628
Y 2d 0.000 0.500 0.500
Y 4i 0.777 0.000 0.551
Y 4i 0.782 0.500 0.322
Y 4i 0.503 0.500 0.270
Y 4i 0.565 0.500 0.148
Y 4i 0.840 0.500 0.193
Al 4i 0.609 0.500 0.589
Al 4i 0.674 0.000 0.234
Sr has 12 neighbours at 3.70–4.41 Å; Y has 11 to 14 neighbours at 3.09–3.96 Å; Al has 8 neighbours at 3.09–3.24 Å.

F1-6, an ordering of polymorph F1, as relaxed in r²SCAN+rVV10 with no U, in fractional coordinates:
P1; a 8.481, b 8.484, c 26.775, α 85.6, β 85.4, γ 83.9
Sr 0.277 0.603 0.639
Sr 0.239 0.222 0.564
Sr 0.818 0.159 0.491
Sr 0.105 0.441 0.425
Sr 0.938 0.943 0.638
Sr 0.874 0.541 0.566
Sr 0.505 0.503 0.486
Sr 0.555 0.890 0.562
Sr 0.158 0.837 0.487
Y 0.891 0.226 0.130
Y 0.833 0.166 0.002
Y 0.223 0.222 0.053
Y 0.109 0.443 0.952
Y 0.053 0.383 0.825
Y 0.440 0.443 0.874
Y 0.334 0.667 0.771
Y 0.998 0.335 0.694
Y 0.063 0.059 0.354
Y 0.337 0.334 0.311
Y 0.000 0.001 0.231
Y 0.280 0.283 0.181
Y 0.556 0.563 0.130
Y 0.499 0.500 0.002
Y 0.888 0.557 0.053
Y 0.777 0.775 0.951
Y 0.717 0.718 0.825
Y 0.109 0.774 0.873
Y 0.004 0.999 0.771
Y 0.671 0.663 0.694
Y 0.722 0.400 0.354
Y 0.765 0.790 0.417
Y 0.999 0.673 0.311
Y 0.665 0.336 0.231
Y 0.948 0.615 0.181
Y 0.228 0.891 0.130
Y 0.166 0.833 0.002
Y 0.558 0.892 0.052
Y 0.443 0.111 0.951
Y 0.384 0.049 0.825
Y 0.776 0.106 0.873
Y 0.667 0.333 0.772
Y 0.604 0.268 0.651
Y 0.342 0.005 0.693
Y 0.404 0.742 0.354
Y 0.451 0.101 0.418
Y 0.670 0.008 0.310
Y 0.331 0.667 0.234
Y 0.612 0.948 0.180
Al 0.222 0.557 0.091
Al 0.108 0.108 0.913
Al 0.326 0.327 0.739
Al 0.004 0.340 0.268
Al 0.892 0.891 0.091
Al 0.774 0.440 0.913
Al 0.992 0.658 0.740
Al 0.672 0.675 0.266
Al 0.557 0.227 0.091
Al 0.442 0.776 0.914
Al 0.663 0.991 0.740
Al 0.339 0.008 0.266
Sr has 11 or 12 neighbours at 3.45–4.48 Å (uncounted ones from 4.43); Y has 10 to 14 neighbours at 3.07–4.16 Å (uncounted ones from 3.99); Al has 8 neighbours at 3.07–3.53 Å.

A calculation below may use another cell or other axes, or relax the structure again.

## Charges and bonding of Sr3Y13Al4 in polymorph F1

Values are weighted means over 2 orderings of this polymorph, ordering F1-1 (C2/m) (95%) and ordering F1-6 (P1) (5%), which together stand for 100% of its weight at 300 K. Each one's share includes the orderings that it stands for, which have no DFT of their own.

Bader's analysis divides space at the surfaces across which the electron density has no gradient, so that each nucleus has a basin. The basins were found in the density of all electrons, rebuilt from the projector-augmented waves, with the weights of Yu and Trinkle in critic2. The smooth valence density was then added up in them, since a grid can't resolve the cusps at the nuclei.

### Ordering F1-1 (C2/m)

The cell has 20 atoms, and these vectors in Å, which fix the axes x, y and z and all fractional coordinates: a₁ = (0.0000, -3.8238, 0.0000); a₂ = (-6.2639, 1.9119, 0.0096); a₃ = (2.7547, 0.0000, -26.5143). The density is that of r²SCAN+rVV10 in VASP at 600 eV, on a 9×6×2 mesh of k-points, and is tabulated on a grid of 64×120×450 points.

```
       N       E                     dE             d eps       ncg     rms          rms(c)
DAV:   1    -0.143567038418E+04   -0.14357E+04   -0.83317E+03 20560   0.186E+02    0.202E+02
DAV:   2    -0.584099949539E+04   -0.44053E+04   -0.10843E+05 21168   0.440E+02    0.673E+02
DAV:   3    -0.301032445314E+04    0.28307E+04   -0.63920E+03 16344   0.248E+02    0.726E+02
DAV:   4    -0.244815015874E+04    0.56217E+03   -0.96216E+02 19760   0.719E+01    0.527E+02
DAV:   5    -0.560953462729E+03    0.18872E+04   -0.32790E+03 18952   0.766E+01    0.337E+02
DAV:   6    -0.340892671741E+03    0.22006E+03   -0.73233E+03 17576   0.102E+02    0.337E+02
DAV:   7    -0.387189227212E+03   -0.46297E+02   -0.15943E+03 16328   0.770E+01    0.143E+02
DAV:   8    -0.386013870538E+03    0.11754E+01   -0.21358E+02 16448   0.252E+01    0.126E+02
DAV:   9    -0.379438323079E+03    0.65755E+01   -0.71338E+01 17392   0.129E+01    0.119E+02
DAV:  10    -0.376267464530E+03    0.31709E+01   -0.12528E+01 15864   0.621E+00    0.107E+02
DAV:  11    -0.372655721689E+03    0.36117E+01   -0.42915E+00 17000   0.312E+00    0.986E+01
DAV:  12    -0.367406358501E+03    0.52494E+01   -0.11380E+01 16056   0.522E+00    0.834E+01
DAV:  13    -0.360725003841E+03    0.66814E+01   -0.93486E+00 15776   0.724E+00    0.602E+01
DAV:  14    -0.358907893395E+03    0.18171E+01   -0.11819E+01 16256   0.677E+00    0.458E+01
DAV:  15    -0.357292508410E+03    0.16154E+01   -0.33503E+00 15824   0.286E+00    0.417E+01
DAV:  16    -0.355213607537E+03    0.20789E+01   -0.84714E-01 15344   0.184E+00    0.391E+01
DAV:  17    -0.350522926388E+03    0.46907E+01   -0.91501E+00 15504   0.445E+00    0.267E+01
DAV:  18    -0.349989537156E+03    0.53339E+00   -0.28358E+00 15528   0.427E+00    0.233E+01
DAV:  19    -0.350858283000E+03   -0.86875E+00   -0.28397E+00 15912   0.340E+00    0.289E+01
DAV:  20    -0.351049263990E+03   -0.19098E+00   -0.63804E-01 15544   0.158E+00    0.290E+01
DAV:  21    -0.349504234334E+03    0.15450E+01   -0.34381E+00 14904   0.312E+00    0.209E+01
DAV:  22    -0.349095140857E+03    0.40909E+00   -0.23351E+00 15560   0.342E+00    0.134E+01
DAV:  23    -0.349118605482E+03   -0.23465E-01   -0.37104E-01 15824   0.145E+00    0.125E+01
DAV:  24    -0.349127177938E+03   -0.85725E-02   -0.29285E-01 16784   0.112E+00    0.137E+01
DAV:  25    -0.349271940509E+03   -0.14476E+00   -0.39273E-01 15112   0.164E+00    0.177E+01
DAV:  26    -0.349252291690E+03    0.19649E-01   -0.54957E-02 14792   0.706E-01    0.177E+01
DAV:  27    -0.349149124739E+03    0.10317E+00   -0.17277E-01 15272   0.108E+00    0.158E+01
DAV:  28    -0.349105936975E+03    0.43188E-01   -0.18455E-01 14752   0.110E+00    0.134E+01
DAV:  29    -0.349097302192E+03    0.86348E-02   -0.59631E-02 15712   0.682E-01    0.130E+01
DAV:  30    -0.349099458090E+03   -0.21559E-02   -0.12013E-02 16168   0.263E-01    0.126E+01
DAV:  31    -0.349104145500E+03   -0.46874E-02   -0.10365E-02 15848   0.255E-01    0.118E+01
DAV:  32    -0.349072007941E+03    0.32138E-01   -0.21547E-02 14752   0.439E-01    0.121E+01
DAV:  33    -0.349045147117E+03    0.26861E-01   -0.84628E-02 16464   0.558E-01    0.120E+01
DAV:  34    -0.349050292923E+03   -0.51458E-02   -0.13280E-02 15520   0.387E-01    0.122E+01
DAV:  35    -0.349049962414E+03    0.33051E-03   -0.28263E-03 15440   0.129E-01    0.125E+01
DAV:  36    -0.349051885054E+03   -0.19226E-02   -0.15135E-02 16520   0.319E-01    0.116E+01
DAV:  37    -0.349031210819E+03    0.20674E-01   -0.23495E-02 14640   0.515E-01    0.963E+00
DAV:  38    -0.349020478922E+03    0.10732E-01   -0.31454E-02 15640   0.551E-01    0.867E+00
DAV:  39    -0.349020482413E+03   -0.34914E-05   -0.44236E-03 15784   0.164E-01    0.862E+00
DAV:  40    -0.349013439076E+03    0.70433E-02   -0.19707E-03 15176   0.152E-01    0.799E+00
DAV:  41    -0.349003564322E+03    0.98748E-02   -0.77497E-03 15648   0.306E-01    0.703E+00
DAV:  42    -0.348993838101E+03    0.97262E-02   -0.23024E-02 14984   0.492E-01    0.451E+00
DAV:  43    -0.348992743142E+03    0.10950E-02   -0.81808E-03 15624   0.262E-01    0.410E+00
DAV:  44    -0.348993233941E+03   -0.49080E-03   -0.81514E-04 15712   0.625E-02    0.397E+00
DAV:  45    -0.348990956947E+03    0.22770E-02   -0.17746E-03 15712   0.127E-01    0.353E+00
DAV:  46    -0.348989946712E+03    0.10102E-02   -0.38287E-03 15792   0.227E-01    0.215E+00
DAV:  47    -0.348987950372E+03    0.19963E-02   -0.19744E-02 16080   0.313E-01    0.855E-01
DAV:  48    -0.348987848823E+03    0.10155E-03   -0.24099E-03 15208   0.132E-01    0.640E-01
DAV:  49    -0.348987742851E+03    0.10597E-03   -0.26427E-04 15728   0.465E-02    0.515E-01
DAV:  50    -0.348987586048E+03    0.15680E-03   -0.31025E-04 15848   0.679E-02    0.321E-01
DAV:  51    -0.348987545280E+03    0.40768E-04   -0.19182E-04 15840   0.431E-02    0.210E-01
DAV:  52    -0.348987552639E+03   -0.73594E-05   -0.40981E-04 14528   0.723E-02    0.292E-01
DAV:  53    -0.348987544729E+03    0.79103E-05   -0.10650E-04 15256   0.305E-02    0.250E-01
DAV:  54    -0.348987518146E+03    0.26583E-04   -0.22944E-05 10720   0.187E-02    0.193E-01
DAV:  55    -0.348987490355E+03    0.27791E-04   -0.52260E-05 13808   0.281E-02    0.980E-02
DAV:  56    -0.348987485726E+03    0.46286E-05   -0.21017E-05 11584   0.144E-02
   1 F= -.34898749E+03 E0= -.34893328E+03  d E =-.108405E+00
```

This is critic2's table, with the atoms in order of atomic number. Volumes are in bohr³, each of 0.14818 Å³. The last column has the valence electrons in each basin, and the columns cp, ncp and mult, which label the sites, aren't used. Nor are Pop and Lap, the sums of the whole density and its Laplacian, which the cusps spoil.

```
* Integrated atomic properties
# Integrable properties 1 to 4
# Id   cp   ncp   Name  Z   mult     Volume            Pop             Lap          electrons
  1    1    1      Al   13  --   2.61573586E+02  1.57334227E+01 -4.44180417E+00  5.14377968E+00
  2    2    1      Al   13  --   2.61573586E+02  1.57339071E+01 -4.44256605E+00  5.14377968E+00
  3    3    2      Al   13  --   2.65984995E+02  1.51358311E+01  1.30267578E+00  5.19773447E+00
  4    4    2      Al   13  --   2.65984995E+02  1.51358078E+01  1.30199109E+00  5.19773447E+00
  5    5    3      Sr   38  --   2.13674991E+02  3.71283246E+01 -1.33078344E-01  9.24490924E+00
  6    6    4      Sr   38  --   2.89307574E+02  1.09424662E+02 -4.18148656E-01  9.70687218E+00
  7    7    3      Sr   38  --   2.13674991E+02  3.71271231E+01 -1.32932788E-01  9.24490924E+00
  8    8    5      Y    39  --   1.60982488E+02  3.68887460E+01  2.24782616E+00  1.02287753E+01
  9    9    6      Y    39  --   1.48865914E+02  1.17450718E+02  8.62962127E+00  9.85648823E+00
  10   10   7      Y    39  --   1.63205920E+02  3.70508284E+01 -3.34939543E-02  1.02761956E+01
  11   11   7      Y    39  --   1.63205921E+02  3.70506138E+01 -3.30954798E-02  1.02761957E+01
  12   12   8      Y    39  --   1.47457870E+02  4.09666093E+01  7.10199821E-01  9.84125521E+00
  13   13   5      Y    39  --   1.60982487E+02  3.68887334E+01  2.24795358E+00  1.02287753E+01
  14   14   9      Y    39  --   1.73991308E+02  3.70169335E+01 -1.25115827E+00  1.04725033E+01
  15   15   10     Y    39  --   2.89737104E+02  3.75350253E+01  3.15474876E-01  1.10279147E+01
  16   16   11     Y    39  --   2.02278127E+02  4.01624469E+01  1.12282105E-01  1.05429885E+01
  17   17   10     Y    39  --   2.89737103E+02  3.75349885E+01  3.15389343E-01  1.10279146E+01
  18   18   11     Y    39  --   2.02278128E+02  4.01554316E+01  1.12628030E-01  1.05429885E+01
  19   19   9      Y    39  --   1.73991307E+02  3.70168477E+01 -1.24985762E+00  1.04725033E+01
  20   20   8      Y    39  --   1.47457870E+02  4.09604480E+01  7.09137433E-01  9.84125521E+00
  21    --   --    ??   --  --   1.56135666E+01  2.62117059E-01 -1.23601095E+00  2.62093638E-01
  22    --   --    ??   --  --   1.56135666E+01  2.62117059E-01 -1.23628162E+00  2.62093638E-01
  23    --   --    ??   --  --   1.51000701E+01  2.51366867E-01 -1.74375918E+00  2.51310421E-01
  24    --   --    ??   --  --   1.51000701E+01  2.51366867E-01 -1.74372260E+00  2.51310421E-01
  25    --   --    ??   --  --   1.37806446E+01  2.28889956E-01  4.52788823E-02  2.28859857E-01
  26    --   --    ??   --  --   1.37806446E+01  2.28889956E-01  4.54513346E-02  2.28859857E-01
------------------------------------------------------------------------------------------------
  Sum                            4.28493483E+03  8.23582197E+02 -3.04135064E-10  1.85000000E+02
```

critic2 took 6.3 s, reading the grids included, with 16 threads (AMD EPYC).

The basins hold 185.000 of the cell's 185 valence electrons, and fill 634.96 of its 634.96 Å³. An atom's charge is the valence count that the calculation gives it, less the electrons N in its basin. Its radius is that of a sphere of the basin's volume.

| Site | Atoms | Fractional position | Valence | N | Charge (e) | Volume (Å³) | Radius (Å) |
| --- | --- | --- | --- | --- | --- | --- | --- |
| Sr1 | 2 | 0.221 0.443 0.925 | 10 | 9.245 | +0.755 | 31.66 | 1.96 |
| Sr2 | 1 | 0.500 0.000 0.000 | 10 | 9.707 | +0.293 | 42.87 | 2.17 |
| Y1 | 2 | 0.559 0.117 0.372 | 11 | 10.229 | +0.771 | 23.86 | 1.79 |
| Y2 | 1 | 0.500 0.000 0.500 | 11 | 9.857 | +1.143 | 22.06 | 1.74 |
| Y3 | 2 | 0.223 0.447 0.449 | 11 | 10.276 | +0.724 | 24.18 | 1.79 |
| Y4 | 2 | 0.718 0.435 0.678 | 11 | 9.841 | +1.159 | 21.85 | 1.73 |
| Y5 | 2 | 0.997 0.995 0.730 | 11 | 10.473 | +0.527 | 25.78 | 1.83 |
| Y6 | 2 | 0.935 0.870 0.852 | 11 | 11.028 | -0.028 | 42.93 | 2.17 |
| Y7 | 2 | 0.660 0.319 0.807 | 11 | 10.543 | +0.457 | 29.97 | 1.93 |
| Al1 | 2 | 0.891 0.782 0.411 | 3 | 5.144 | -2.144 | 38.76 | 2.10 |
| Al2 | 2 | 0.326 0.651 0.766 | 3 | 5.198 | -2.198 | 39.41 | 2.11 |

The density also has 6 maxima away from the nuclei, whose 1.48 electrons a cell belong to no atom here. The largest holds 0.26.

For an error bar the charges were found again in r²SCAN with lighter settings: 500 eV, a 6×4×1 mesh, a grid of 54×90×384 points and no rVV10.

```
* Integrated atomic properties
# Integrable properties 1 to 4
# Id   cp   ncp   Name  Z   mult     Volume            Pop             Lap          electrons
  1    1    1      Al   13  --   2.61514509E+02  1.51261095E+01  5.74451889E+00  5.14767814E+00
  2    2    1      Al   13  --   2.61514509E+02  1.51258680E+01  5.74442271E+00  5.14767814E+00
  3    3    2      Al   13  --   2.65488264E+02  1.50774928E+01  5.33102027E-01  5.19491203E+00
  4    4    2      Al   13  --   2.65488264E+02  1.50776896E+01  5.33656633E-01  5.19491203E+00
  5    5    3      Sr   38  --   2.12351516E+02  3.83028933E+01 -1.66553945E+00  9.23660159E+00
  6    6    4      Sr   38  --   2.94491797E+02  1.71959290E+02  1.62918597E+01  9.74456947E+00
  7    7    3      Sr   38  --   2.12351516E+02  3.83059595E+01 -1.66554574E+00  9.23660159E+00
  8    8    5      Y    39  --   1.62134416E+02  3.68376062E+01  1.92840059E-01  1.02451660E+01
  9    9    6      Y    39  --   1.48901027E+02  1.86666796E+02 -3.33296255E+00  9.85632656E+00
  10   10   7      Y    39  --   1.63408941E+02  3.69625845E+01 -1.35618255E+00  1.02766850E+01
  11   11   7      Y    39  --   1.63408942E+02  3.69622687E+01 -1.35624115E+00  1.02766850E+01
  12   12   8      Y    39  --   1.48063120E+02  3.65357139E+01 -8.08301408E-02  9.84983624E+00
  13   13   5      Y    39  --   1.62134416E+02  3.68376979E+01  1.93247271E-01  1.02451660E+01
  14   14   9      Y    39  --   1.72807190E+02  3.69042703E+01 -7.13347064E-01  1.04545776E+01
  15   15   10     Y    39  --   2.91932888E+02  3.75295450E+01 -6.54711707E+00  1.10593852E+01
  16   16   11     Y    39  --   2.01057344E+02  3.73888555E+01  8.73191411E-02  1.05305178E+01
  17   17   10     Y    39  --   2.91932889E+02  3.75293339E+01 -6.54723735E+00  1.10593852E+01
  18   18   11     Y    39  --   2.01057345E+02  3.73898464E+01  8.73226453E-02  1.05305178E+01
  19   19   9      Y    39  --   1.72807189E+02  3.69044003E+01 -7.13364879E-01  1.04545776E+01
  20   20   8      Y    39  --   1.48063120E+02  3.65356209E+01 -8.08089664E-02  9.84983624E+00
  21    --   --    ??   --  --   1.46134632E+01  2.46709070E-01 -7.30882014E-02  2.46670025E-01
  22    --   --    ??   --  --   1.46134632E+01  2.46709071E-01 -7.31438283E-02  2.46670026E-01
  23    --   --    ??   --  --   1.40061138E+01  2.34255324E-01 -2.64639691E+00  2.34304472E-01
  24    --   --    ??   --  --   1.40061137E+01  2.34255323E-01 -2.64638367E+00  2.34304470E-01
  25    --   --    ??   --  --   1.33932363E+01  2.23239436E-01  4.49743323E-02  2.23217852E-01
  26    --   --    ??   --  --   1.33932364E+01  2.23239437E-01  4.49261534E-02  2.23217852E-01
------------------------------------------------------------------------------------------------
  Sum                            4.28493483E+03  9.41368250E+02 -1.00858905E-11  1.85000000E+02
```

critic2 took 4.1 s, reading the grids included, with 16 threads (AMD EPYC).

The error bar is the size of the change in each element's mean. It covers the settings, but neither the functional nor the choice of how to divide space.

| Element | First run (e) | Lighter settings (e) | ± |
| --- | --- | --- | --- |
| Sr | +0.601 | +0.594 | 0.007 |
| Y | +0.643 | +0.639 | 0.004 |
| Al | -2.171 | -2.171 | 0.001 |

Hirshfeld's rule divides space otherwise. It shares the density at each point among the atoms in proportion to their free, neutral densities, and usually gives smaller charges. Here it was applied to the smooth valence density of the first run.

```
* Integrated atomic properties
# Integrable properties 1 to 4
# Id   cp   ncp   Name  Z   mult     Volume            Pop             Lap          electrons
  1    1    1      Al   13  --   1.43325596E+02  1.36841410E+01 -2.47607015E-01  3.14362028E+00
  2    2    1      Al   13  --   1.43325596E+02  1.36846253E+01 -2.47605529E-01  3.14362020E+00
  3    3    2      Al   13  --   1.43702565E+02  1.30439118E+01 -2.64908906E-01  3.15530545E+00
  4    4    2      Al   13  --   1.43702565E+02  1.30438890E+01 -2.64911964E-01  3.15530596E+00
  5    5    3      Sr   38  --   2.91749606E+02  3.78738005E+01  8.67204224E-02  9.98998951E+00
  6    6    4      Sr   38  --   3.15966311E+02  1.09676034E+02 -1.02955584E-02  9.95812176E+00
  7    7    3      Sr   38  --   2.91749606E+02  3.78725994E+01  8.67195202E-02  9.98998984E+00
  8    8    5      Y    39  --   2.05068148E+02  3.76512317E+01  7.89903239E-02  1.09767785E+01
  9    9    6      Y    39  --   2.11146163E+02  1.18510025E+02  3.34041288E-02  1.08954884E+01
  10   10   7      Y    39  --   2.04680646E+02  3.77702795E+01  8.83394116E-02  1.09810593E+01
  11   11   7      Y    39  --   2.04680646E+02  3.77700670E+01  8.83381695E-02  1.09810614E+01
  12   12   8      Y    39  --   2.10605136E+02  4.20438514E+01  1.31546277E-01  1.08977942E+01
  13   13   5      Y    39  --   2.05068148E+02  3.76512171E+01  7.89951471E-02  1.09767766E+01
  14   14   9      Y    39  --   2.04033614E+02  3.75539242E+01  6.47777963E-02  1.09952219E+01
  15   15   10     Y    39  --   2.54325762E+02  3.74573874E+01  1.21255570E-02  1.09395042E+01
  16   16   11     Y    39  --   2.21420102E+02  4.06266754E+01  3.84584138E-02  1.09939221E+01
  17   17   10     Y    39  --   2.54325762E+02  3.74573495E+01  1.21224676E-02  1.09395030E+01
  18   18   11     Y    39  --   2.21420102E+02  4.06196613E+01  3.84647886E-02  1.09939234E+01
  19   19   9      Y    39  --   2.04033614E+02  3.75538366E+01  6.47760092E-02  1.09952201E+01
  20   20   8      Y    39  --   2.10605136E+02  4.20376900E+01  1.31550541E-01  1.08977941E+01
------------------------------------------------------------------------------------------------
  Sum                            4.28493483E+03  8.23582197E+02  1.78392598E-09  1.85000000E+02
```

critic2 took 14.2 s, reading the grids included, with 16 threads (AMD EPYC).

| Element | Valence | Mean N | Hirshfeld charge (e) | Bader charge (e) |
| --- | --- | --- | --- | --- |
| Sr | 10 | 9.979 | +0.021 | +0.601 |
| Y | 11 | 10.959 | +0.041 | +0.643 |
| Al | 3 | 3.149 | -0.149 | -2.171 |

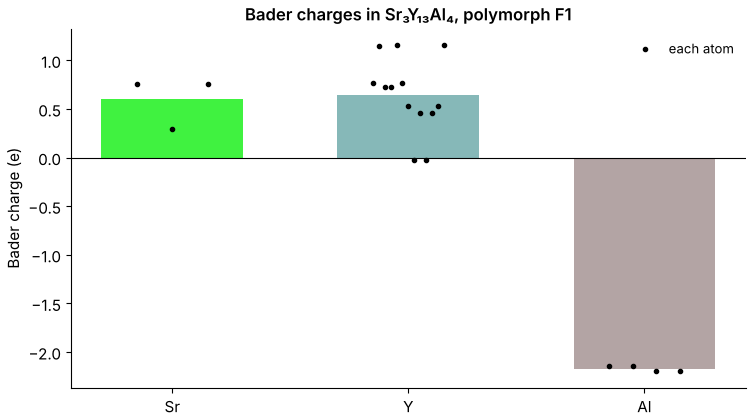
Ordering F1-1 (C2/m). The Bader charge of each atom (dots) and each element's mean (bars).

Neighbours are pairs with no third atom in the sphere that they span, and within 1.2 times either atom's nearest distance, with each distance scaled by the two covalent radii. A contact with under a fifth of the density of the densest one between the same elements is left out, as is one whose line dips twice. Along each pair's straight line the density of all electrons was interpolated, and its least value found. That lies close to the bond critical point of an unbent bond. It is low where closed shells touch, and higher where electrons are shared. Its place divides the distance into two radii.

| Pair | Distance (Å) | In the cell | Least density (e/Å³) | First radius (Å) | Second radius (Å) |
| --- | --- | --- | --- | --- | --- |
| Y3–Al1 | 3.090 | 4 | 0.150 | 1.51 | 1.58 |
| Y1–Al1 | 3.097 | 4 | 0.149 | 1.52 | 1.58 |
| Y5–Al2 | 3.103 | 4 | 0.147 | 1.52 | 1.58 |
| Y7–Al2 | 3.108 | 4 | 0.148 | 1.52 | 1.59 |
| Y6–Al2 | 3.192 | 4 | 0.144 | 1.53 | 1.66 |
| Y4–Al2 | 3.209 | 4 | 0.132 | 1.54 | 1.67 |
| Y2–Al1 | 3.233 | 4 | 0.131 | 1.52 | 1.71 |
| Y4–Al1 | 3.236 | 4 | 0.131 | 1.52 | 1.72 |
| Y3–Y3 | 3.328 | 2 | 0.097 | 1.66 | 1.66 |
| Y5–Y7 | 3.334 | 4 | 0.100 | 1.67 | 1.67 |
| Y1–Y5 | 3.341 | 4 | 0.097 | 1.67 | 1.67 |
| Y1–Y3 | 3.350 | 4 | 0.097 | 1.68 | 1.68 |
| Y5–Y6 | 3.435 | 2 | 0.107 | 1.75 | 1.68 |
| Y6–Y7 | 3.534 | 2 | 0.094 | 1.77 | 1.77 |
| Y3–Y4 | 3.542 | 2 | 0.096 | 1.81 | 1.74 |
| Y1–Y2 | 3.558 | 2 | 0.094 | 1.81 | 1.74 |
| Y1–Y4 | 3.579 | 2 | 0.094 | 1.83 | 1.75 |
| Y4–Y7 | 3.583 | 2 | 0.098 | 1.76 | 1.83 |
| Y2–Y3 | 3.587 | 2 | 0.094 | 1.76 | 1.83 |
| Y4–Y5 | 3.629 | 2 | 0.093 | 1.78 | 1.85 |
| Y6–Y7 | 3.711 | 4 | 0.099 | 1.89 | 1.82 |
| Y4–Y5 | 3.740 | 4 | 0.095 | 1.87 | 1.87 |
| Y1–Y4 | 3.753 | 4 | 0.094 | 1.88 | 1.88 |
| Y2–Y3 | 3.758 | 4 | 0.095 | 1.88 | 1.88 |
| Y1–Y1 | 3.824 | 2 | 0.108 | 1.91 | 1.91 |
| Y2–Y2 | 3.824 | 1 | 0.068 | 1.91 | 1.91 |
| Y3–Y3 | 3.824 | 2 | 0.108 | 1.91 | 1.91 |
| Y4–Y4 | 3.824 | 2 | 0.070 | 1.91 | 1.91 |
| Y5–Y5 | 3.824 | 2 | 0.107 | 1.91 | 1.91 |
| Y6–Y6 | 3.824 | 2 | 0.070 | 1.91 | 1.91 |
| Y7–Y7 | 3.824 | 2 | 0.101 | 1.91 | 1.91 |
| Sr1–Y7 | 3.703 | 4 | 0.068 | 1.78 | 1.93 |
| Sr1–Y6 | 3.899 | 2 | 0.059 | 1.87 | 2.03 |
| Sr1–Y6 | 3.958 | 4 | 0.066 | 1.82 | 2.14 |
| Sr2–Y6 | 4.376 | 4 | 0.053 | 1.93 | 2.45 |
| Sr1–Sr1 | 3.824 | 2 | 0.051 | 1.91 | 1.91 |
| Sr2–Sr2 | 3.824 | 1 | 0.047 | 1.91 | 1.91 |
| Sr1–Sr2 | 3.833 | 2 | 0.044 | 1.92 | 1.92 |
| Sr1–Sr2 | 4.061 | 4 | 0.045 | 2.03 | 2.03 |
| Sr1–Sr1 | 4.413 | 2 | 0.049 | 2.21 | 2.21 |

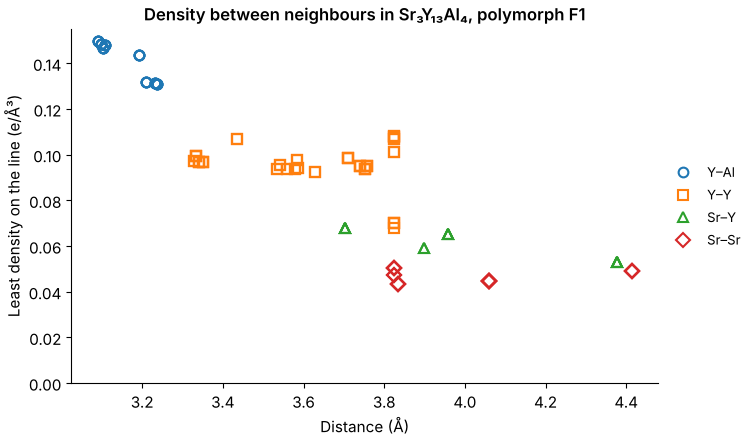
Ordering F1-1 (C2/m). The least electron density on the straight line between each pair of neighbours, against their distance.

This is the density in e/Å³ along the densest contact of each pair of elements, against the share of the way from the first atom to the second.

| Share | Y–Al, 3.09 Å | Y–Y, 3.82 Å | Sr–Y, 3.70 Å | Sr–Sr, 3.82 Å |
| --- | --- | --- | --- | --- |
| 0.15 | 6.57 | 3.9 | 3.8 | 3.53 |
| 0.20 | 3.31 | 1.77 | 1.87 | 1.69 |
| 0.25 | 1.71 | 0.683 | 0.807 | 0.696 |
| 0.30 | 0.794 | 0.28 | 0.327 | 0.271 |
| 0.35 | 0.377 | 0.153 | 0.146 | 0.118 |
| 0.40 | 0.212 | 0.118 | 0.0863 | 0.0682 |
| 0.45 | 0.158 | 0.11 | 0.07 | 0.0537 |
| 0.50 | 0.15 | 0.108 | 0.0683 | 0.0506 |
| 0.55 | 0.161 | 0.11 | 0.0737 | 0.0537 |
| 0.60 | 0.178 | 0.118 | 0.0903 | 0.0682 |
| 0.65 | 0.2 | 0.153 | 0.142 | 0.118 |
| 0.70 | 0.228 | 0.28 | 0.305 | 0.271 |
| 0.75 | 0.312 | 0.683 | 0.779 | 0.696 |
| 0.80 | 0.793 | 1.77 | 1.96 | 1.69 |
| 0.85 | 3.56 | 3.9 | 4.16 | 3.53 |

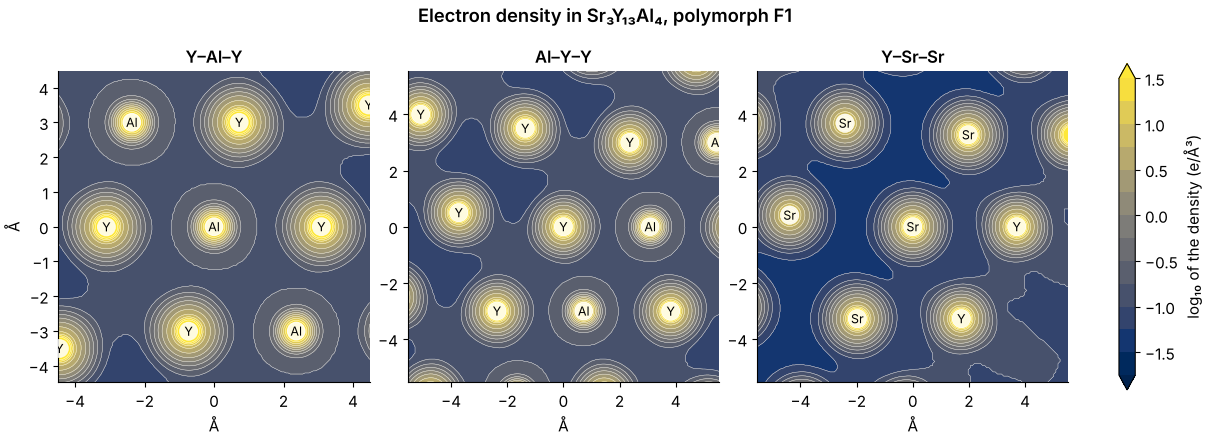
Ordering F1-1 (C2/m). The density of all electrons in planes through Y–Al–Y, Al–Y–Y and Y–Sr–Sr, with contours a quarter of a decade apart. Atoms within 0.35 Å of a plane are labelled.

The electron localisation function, ELF, is near 1 where electrons pair, 0.5 in a uniform gas, and near 0 between closed shells. It was found from the smooth valence orbitals on a grid of 24×40×160 points, so it is only qualitative near a nucleus, and means nothing inside the cores. These are its values along the same lines.

| Share | Y–Al | Y–Y | Sr–Y | Sr–Sr |
| --- | --- | --- | --- | --- |
| 0.25 | 0.66 | 0.48 | 0.79 | 0.77 |
| 0.30 | 0.52 | 0.22 | 0.46 | 0.41 |
| 0.35 | 0.28 | 0.11 | 0.14 | 0.11 |
| 0.40 | 0.12 | 0.18 | 0.06 | 0.06 |
| 0.45 | 0.12 | 0.34 | 0.09 | 0.08 |
| 0.50 | 0.25 | 0.41 | 0.14 | 0.11 |
| 0.55 | 0.46 | 0.34 | 0.12 | 0.08 |
| 0.60 | 0.59 | 0.18 | 0.08 | 0.05 |
| 0.65 | 0.65 | 0.11 | 0.09 | 0.11 |
| 0.70 | 0.62 | 0.22 | 0.26 | 0.41 |
| 0.75 | 0.50 | 0.47 | 0.51 | 0.76 |

| Pair | Mean ELF where the density is least |
| --- | --- |
| Y–Al | 0.21 |
| Y–Y | 0.23 |
| Sr–Y | 0.22 |
| Sr–Sr | 0.19 |

Only the outer shell of Al counts in this ELF, which raises it beside that element even where a bond is ionic. A high value there doesn't show covalent bonding.

Its maxima above 0.6 that lie over 0.45 Å from every nucleus mark bonding pairs, lone pairs, or the closed outer shell of an anion or a cation. One this close to a heavy atom can lie inside its core. In a void with almost no density the function is unreliable. This is the highest beside each site.

| Nearest site | ELF | Fractional position | Distance (Å) | Next nearest | Its distance (Å) |
| --- | --- | --- | --- | --- | --- |
| Sr2 | 0.89 | 0.500 0.000 0.975 | 0.67 | Sr1 | 3.60 |
| Sr1 | 0.89 | 0.250 0.550 0.931 | 0.68 | Sr2 | 3.20 |
| Y6 | 0.86 | 0.083 0.150 0.812 | 2.15 | Y7 | 2.17 |
| Y5 | 0.84 | 0.583 0.150 0.719 | 2.15 | Y4 | 2.19 |
| Y2 | 0.83 | 0.667 0.300 0.469 | 2.13 | Y3 | 2.15 |
| Y1 | 0.83 | 0.125 0.275 0.362 | 2.14 | Y4 | 2.21 |
| Al2 | 0.81 | 0.792 0.550 0.250 | 1.29 | Y7 | 2.58 |
| Al1 | 0.80 | 0.792 0.575 0.394 | 1.33 | Y3 | 2.58 |
| Y4 | 0.74 | 0.417 0.575 0.325 | 0.50 | Al1 | 2.89 |

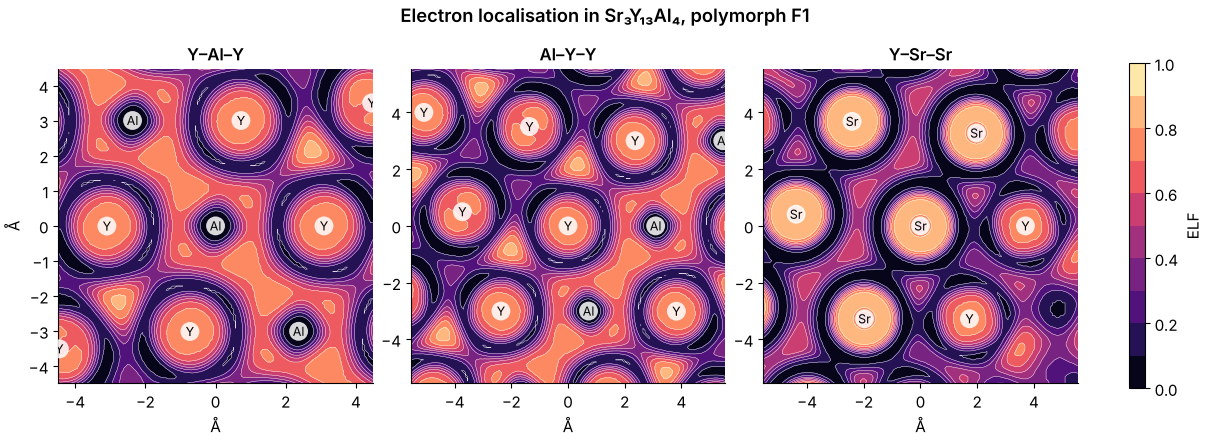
Ordering F1-1 (C2/m). The electron localisation function of the valence electrons in planes through Y–Al–Y, Al–Y–Y and Y–Sr–Sr. Atoms within 0.35 Å of a plane are labelled, and values inside their cores mean nothing. Any specks or ragged edges where the density is low are numerical noise.

VASP averages an electron's electrostatic energy in the smooth density over a small sphere round each nucleus. Between atoms of one element, a lower energy tends to bind the core electrons more tightly. It isn't a core level, which also feels exchange and correlation, and the true shape of the atom's own shells inside its sphere. So calculated core levels can split by more or less. These are VASP's values in eV, with the atoms in order of atomic number.

```
 average (electrostatic) potential at core
       1 -79.2599       2 -79.2599       3 -79.2717       4 -79.2717       5 -63.3516
       6 -63.7851       7 -63.3516       8 -41.2642       9 -41.5453      10 -41.2484
      11 -41.2484      12 -41.5227      13 -41.2642      14 -41.1914      15 -41.9237
      16 -41.3979      17 -41.9237      18 -41.3979      19 -41.1914      20 -41.5227
```

| Site | Energy at the core (eV) | Below the element's mean (eV) | Madelung potential of the Bader charges (V) |
| --- | --- | --- | --- |
| Sr1 | -63.352 | -0.14 | +4.43 |
| Sr2 | -63.785 | +0.29 | +9.68 |
| Y1 | -41.264 | -0.17 | -7.27 |
| Y2 | -41.545 | +0.11 | -9.96 |
| Y3 | -41.248 | -0.19 | -5.57 |
| Y4 | -41.523 | +0.09 | -12.94 |
| Y5 | -41.191 | -0.24 | -8.27 |
| Y6 | -41.924 | +0.49 | -0.34 |
| Y7 | -41.398 | -0.04 | -6.08 |
| Al1 | -79.260 | -0.01 | +12.61 |
| Al2 | -79.272 | +0.01 | +8.86 |

The Madelung potentials are Ewald sums over point charges at the other nuclei. A higher one binds electrons more tightly, but it leaves out the atom's own charge and the shapes of its neighbours, so it need not follow small shifts. Their energy, E = ½ Σ qV, is -3.91 eV per atom with the Bader charges.

### Ordering F1-6 (P1)

The cell has 60 atoms, and these vectors in Å, which fix the axes x, y and z and all fractional coordinates: a₁ = (8.4805, 0.0000, 0.0000); a₂ = (0.9002, 8.4356, 0.0000); a₃ = (2.1269, 1.8422, 26.6272). The density is that of r²SCAN+rVV10 in VASP at 600 eV, on a 4×4×2 mesh of k-points, and is tabulated on a grid of 144×144×450 points.

```
       N       E                     dE             d eps       ncg     rms          rms(c)
DAV:   1    -0.372877535641E+04   -0.37288E+04   -0.18201E+04 21270   0.160E+02    0.279E+02
DAV:   2    -0.168606012965E+05   -0.13132E+05   -0.27166E+05 24885   0.339E+02    0.152E+03
DAV:   3    -0.961823548264E+04    0.72424E+04   -0.17773E+04 20805   0.214E+02    0.111E+03
DAV:   4    -0.504451579728E+04    0.45737E+04   -0.35779E+03 21810   0.801E+01    0.596E+02
DAV:   5    -0.940569545172E+03    0.41039E+04   -0.22785E+04 23355   0.145E+02    0.316E+02
DAV:   6    -0.105141915812E+04   -0.11085E+03   -0.46000E+03 19575   0.833E+01    0.137E+02
DAV:   7    -0.129231664406E+04   -0.24090E+03   -0.22633E+03 21900   0.370E+01    0.161E+02
DAV:   8    -0.102879549671E+04    0.26352E+03   -0.95347E+02 21450   0.239E+01    0.882E+01
DAV:   9    -0.107611042934E+04   -0.47315E+02   -0.37879E+02 19320   0.146E+01    0.107E+02
DAV:  10    -0.108155691240E+04   -0.54465E+01   -0.45239E+01 19320   0.559E+00    0.104E+02
DAV:  11    -0.108028548748E+04    0.12714E+01   -0.15155E+01 19080   0.359E+00    0.993E+01
DAV:  12    -0.107489137178E+04    0.53941E+01   -0.86793E+00 18645   0.296E+00    0.871E+01
DAV:  13    -0.106151973628E+04    0.13372E+02   -0.21175E+01 19620   0.448E+00    0.703E+01
DAV:  14    -0.105415089821E+04    0.73688E+01   -0.22342E+01 18030   0.601E+00    0.444E+01
DAV:  15    -0.105240907782E+04    0.17418E+01   -0.76402E+00 18720   0.307E+00    0.470E+01
DAV:  16    -0.105276945696E+04   -0.36038E+00   -0.70282E-01 18510   0.105E+00    0.484E+01
DAV:  17    -0.105252822261E+04    0.24123E+00   -0.32832E+00 19035   0.184E+00    0.511E+01
DAV:  18    -0.105098430406E+04    0.15439E+01   -0.36423E+00 16440   0.202E+00    0.426E+01
DAV:  19    -0.104880530510E+04    0.21790E+01   -0.35568E+00 17400   0.237E+00    0.367E+01
DAV:  20    -0.104858377878E+04    0.22153E+00   -0.13851E+00 18975   0.152E+00    0.339E+01
DAV:  21    -0.104861006309E+04   -0.26284E-01   -0.25386E-01 19245   0.687E-01    0.336E+01
DAV:  22    -0.104849567454E+04    0.11439E+00   -0.88215E-02 17925   0.475E-01    0.326E+01
DAV:  23    -0.104857655810E+04   -0.80884E-01   -0.83220E-01 17235   0.133E+00    0.298E+01
DAV:  24    -0.104762014972E+04    0.95641E+00   -0.26342E+00 18390   0.185E+00    0.243E+01
DAV:  25    -0.104763824505E+04   -0.18095E-01   -0.31252E-01 18735   0.753E-01    0.229E+01
DAV:  26    -0.104766519664E+04   -0.26952E-01   -0.50905E-02 18165   0.294E-01    0.234E+01
DAV:  27    -0.104764767964E+04    0.17517E-01   -0.87908E-03 18840   0.128E-01    0.231E+01
DAV:  28    -0.104749694981E+04    0.15073E+00   -0.51727E-02 17100   0.372E-01    0.214E+01
DAV:  29    -0.104729517789E+04    0.20177E+00   -0.10278E-01 18345   0.521E-01    0.190E+01
DAV:  30    -0.104723476340E+04    0.60414E-01   -0.34463E-02 18030   0.240E-01    0.177E+01
DAV:  31    -0.104719156107E+04    0.43202E-01   -0.10052E-02 19395   0.151E-01    0.171E+01
DAV:  32    -0.104711787423E+04    0.73687E-01   -0.21446E-02 17355   0.257E-01    0.160E+01
DAV:  33    -0.104685349594E+04    0.26438E+00   -0.40412E-01 17115   0.111E+00    0.104E+01
DAV:  34    -0.104684465592E+04    0.88400E-02   -0.69125E-02 19065   0.382E-01    0.921E+00
DAV:  35    -0.104683590184E+04    0.87541E-02   -0.57432E-03 19065   0.122E-01    0.896E+00
DAV:  36    -0.104681367315E+04    0.22229E-01   -0.16138E-02 17745   0.268E-01    0.778E+00
DAV:  37    -0.104676871441E+04    0.44959E-01   -0.97726E-02 18045   0.605E-01    0.485E+00
DAV:  38    -0.104676399184E+04    0.47226E-02   -0.51919E-02 19560   0.419E-01    0.340E+00
DAV:  39    -0.104676238224E+04    0.16096E-02   -0.65467E-03 19170   0.130E-01    0.308E+00
DAV:  40    -0.104676106779E+04    0.13144E-02   -0.17144E-03 18915   0.669E-02    0.285E+00
DAV:  41    -0.104675736028E+04    0.37075E-02   -0.26845E-03 17940   0.126E-01    0.243E+00
DAV:  42    -0.104675532887E+04    0.20314E-02   -0.51176E-03 18765   0.146E-01    0.201E+00
DAV:  43    -0.104675570250E+04   -0.37363E-03   -0.17460E-03 18255   0.770E-02    0.203E+00
DAV:  44    -0.104675499861E+04    0.70389E-03   -0.61182E-04 17430   0.500E-02    0.187E+00
DAV:  45    -0.104675422424E+04    0.77437E-03   -0.82671E-03 18150   0.182E-01    0.134E+00
DAV:  46    -0.104675324414E+04    0.98010E-03   -0.25802E-03 18450   0.722E-02    0.135E+00
DAV:  47    -0.104674983160E+04    0.34125E-02   -0.13721E-02 17535   0.224E-01    0.705E-01
DAV:  48    -0.104675016987E+04   -0.33827E-03   -0.28142E-03 18420   0.792E-02    0.403E-01
DAV:  49    -0.104675015884E+04    0.11031E-04   -0.32992E-04 18585   0.336E-02    0.236E-01
DAV:  50    -0.104675013930E+04    0.19541E-04   -0.28784E-04 16200   0.320E-02    0.198E-01
DAV:  51    -0.104675013520E+04    0.41009E-05   -0.10187E-04 15735   0.188E-02
   1 F= -.10467501E+04 E0= -.10466006E+04  d E =-.299147E+00
```

This is critic2's table, with the atoms in order of atomic number. Volumes are in bohr³, each of 0.14818 Å³. The last column has the valence electrons in each basin, and the columns cp, ncp and mult, which label the sites, aren't used. Nor are Pop and Lap, the sums of the whole density and its Laplacian, which the cusps spoil.

```
* Integrated atomic properties
# Integrable properties 1 to 4
# Id   cp   ncp   Name  Z   mult     Volume            Pop             Lap          electrons
  1    1    1      Al   13  --   2.60305234E+02  1.54796346E+01  4.23676719E+00  5.12763512E+00
  2    2    2      Al   13  --   2.61147264E+02  1.50394901E+01  2.82870392E+00  5.15234156E+00
  3    3    3      Al   13  --   2.68773956E+02  1.52552989E+01  1.97487488E+00  5.16179659E+00
  4    4    4      Al   13  --   2.68489616E+02  1.50879451E+01  3.12087027E-01  5.20582785E+00
  5    5    5      Al   13  --   2.60620536E+02  1.50186453E+01  1.57453278E+00  5.12605023E+00
  6    6    6      Al   13  --   2.62057158E+02  1.50389117E+01  1.91453328E+00  5.14109897E+00
  7    7    7      Al   13  --   2.74690192E+02  1.52273601E+01  1.20728607E+00  5.09311771E+00
  8    8    8      Al   13  --   2.58289851E+02  1.52940354E+01 -9.94335706E-02  5.15504381E+00
  9    9    9      Al   13  --   2.60707747E+02  1.51865214E+01  1.63374875E+00  5.12823009E+00
  10   10   10     Al   13  --   2.60942871E+02  1.51001950E+01  2.59229640E+00  5.15280700E+00
  11   11   11     Al   13  --   2.67921676E+02  1.50562734E+01  1.57725033E+00  5.15273275E+00
  12   12   12     Al   13  --   2.58097788E+02  1.51669509E+01  5.47947949E+00  5.16367515E+00
  13   13   13     Sr   38  --   1.88994996E+02  3.63135989E+01 -1.72603542E-01  9.05883812E+00
  14   14   14     Sr   38  --   2.41353571E+02  3.60475160E+01 -7.30974727E-01  9.39155421E+00
  15   15   15     Sr   38  --   2.47028114E+02  3.84536259E+01  2.63755521E-03  9.45159238E+00
  16   16   16     Sr   38  --   1.96630144E+02  3.60025061E+01 -6.74356506E-02  9.13445082E+00
  17   17   17     Sr   38  --   1.91563661E+02  3.73648412E+01  2.85535359E-02  9.07427806E+00
  18   18   18     Sr   38  --   2.25553141E+02  3.65576531E+01  4.77933943E-02  9.26761364E+00
  19   19   19     Sr   38  --   2.64776756E+02  3.62539697E+01  2.54485334E-01  9.58037977E+00
  20   20   20     Sr   38  --   2.18296030E+02  4.81044186E+01  3.67890206E-01  9.24340815E+00
  21   21   21     Sr   38  --   2.42144438E+02  3.59604133E+01  7.77207700E-02  9.36877821E+00
  22   22   22     Y    39  --   1.63904271E+02  3.67594322E+01 -4.15525810E-02  1.02812066E+01
  23   23   23     Y    39  --   1.48155511E+02  6.34645286E+01  1.04661014E+00  9.83649023E+00
  24   24   24     Y    39  --   1.63729605E+02  6.17239442E+01 -5.77590325E+00  1.02851376E+01
  25   25   25     Y    39  --   1.64166458E+02  3.68888913E+01  1.44872791E-01  1.02844178E+01
  26   26   26     Y    39  --   1.45614624E+02  3.75369341E+01  4.10270345E-02  9.81608348E+00
  27   27   27     Y    39  --   1.61807496E+02  3.73758765E+01  4.29088153E-02  1.02303489E+01
  28   28   28     Y    39  --   1.78008869E+02  4.14432625E+01 -2.18209659E+00  1.04259266E+01
  29   29   29     Y    39  --   2.36559781E+02  3.75005882E+01  2.05797497E-01  1.07340568E+01
  30   30   30     Y    39  --   2.39135703E+02  3.76482851E+01  1.07587579E+00  1.06958172E+01
  31   31   31     Y    39  --   1.92156241E+02  3.73462719E+01  4.14791576E-01  1.05024929E+01
  32   32   32     Y    39  --   1.62106489E+02  5.48372918E+01 -4.64089213E+00  1.02648819E+01
  33   33   33     Y    39  --   1.47208304E+02  3.65936881E+01 -1.45208124E+00  9.83540322E+00
  34   34   34     Y    39  --   1.61328058E+02  3.75427180E+01  8.60057718E-02  1.02360794E+01
  35   35   35     Y    39  --   1.48176530E+02  4.85922491E+01  2.53461306E-01  9.83496461E+00
  36   36   36     Y    39  --   1.64068211E+02  4.53762121E+01 -2.01206447E+00  1.02929581E+01
  37   37   37     Y    39  --   1.65500841E+02  3.80142228E+01  1.23309571E-01  1.03116687E+01
  38   38   38     Y    39  --   1.45349547E+02  3.65223367E+01  5.67178334E-02  9.81430674E+00
  39   39   39     Y    39  --   1.61765863E+02  3.69705846E+01 -1.79834089E-01  1.02345171E+01
  40   40   40     Y    39  --   1.77863647E+02  3.70850859E+01 -7.71230695E-01  1.04188758E+01
  41   41   41     Y    39  --   2.40973804E+02  3.72566736E+01  1.09513095E-01  1.07792274E+01
  42   42   42     Y    39  --   2.34669902E+02  3.73255169E+01  5.92919805E-02  1.06374184E+01
  43   43   43     Y    39  --   3.62421373E+02  4.01764099E+01 -5.05163144E-01  1.17719330E+01
  44   44   44     Y    39  --   1.92107065E+02  3.98454414E+01  8.00259494E-01  1.05069618E+01
  45   45   45     Y    39  --   1.62789956E+02  3.73598524E+01 -9.50456597E-01  1.02788742E+01
  46   46   46     Y    39  --   1.47068124E+02  3.62672853E+01 -6.10175331E-01  9.83424450E+00
  47   47   47     Y    39  --   1.61432826E+02  3.68712154E+01 -5.22062003E-03  1.02387034E+01
  48   48   48     Y    39  --   1.48159813E+02  6.35636675E+01  8.60663982E-01  9.83301776E+00
  49   49   49     Y    39  --   1.64942871E+02  3.67349355E+01 -2.43387206E-01  1.03136236E+01
  50   50   50     Y    39  --   1.64566674E+02  5.06154642E+01 -1.99487553E+00  1.02927448E+01
  51   51   51     Y    39  --   1.46692783E+02  3.71992763E+01 -9.70601538E-02  9.83297535E+00
  52   52   52     Y    39  --   1.61229151E+02  3.87005660E+01 -5.22941611E-01  1.02175304E+01
  53   53   53     Y    39  --   1.77008253E+02  4.29575300E+01 -4.01598909E+00  1.05069585E+01
  54   54   54     Y    39  --   3.34057403E+02  3.84901508E+01 -1.55510115E-02  1.13118936E+01
  55   55   55     Y    39  --   2.60637345E+02  3.76017863E+01  6.21879925E-01  1.09434890E+01
  56   56   56     Y    39  --   2.24253251E+02  3.73515128E+01 -7.29341108E-02  1.05338050E+01
  57   57   57     Y    39  --   3.60515290E+02  3.86806088E+01 -1.58304567E-01  1.17523033E+01
  58   58   58     Y    39  --   1.89854876E+02  3.71306583E+01 -1.40691364E-01  1.06364042E+01
  59   59   59     Y    39  --   1.79405112E+02  3.96437890E+01 -1.45427653E+00  1.05086718E+01
  60   60   60     Y    39  --   1.47694358E+02  3.68200085E+01 -3.57717358E-01  9.84991514E+00
  61    --   --    ??   --  --   1.65541070E+01  2.58283524E-01  1.95186414E-02  2.58319806E-01
  62    --   --    ??   --  --   1.31419009E+01  2.09394007E-01  1.57547414E-01  2.09422965E-01
  63    --   --    ??   --  --   1.57756785E+01  2.62022054E-01 -6.55760305E-02  2.61964071E-01
  64    --   --    ??   --  --   1.29836273E+01  2.17796177E-01  1.56782828E-01  2.17793597E-01
  65    --   --    ??   --  --   1.50087639E+01  2.50698804E-01 -3.95801599E-01  2.50730341E-01
  66    --   --    ??   --  --   1.50916917E+01  2.51485466E-01 -4.40944392E-02  2.51512890E-01
  67    --   --    ??   --  --   1.51808627E+01  2.52261685E-01 -3.11430019E-01  2.52224879E-01
  68    --   --    ??   --  --   1.51878815E+01  2.51166435E-01 -2.13193703E-01  2.51135835E-01
  69    --   --    ??   --  --   1.50053166E+01  2.47417377E-01 -3.70053425E-01  2.47376270E-01
  70    --   --    ??   --  --   1.52563119E+01  2.51670169E-01 -4.04495947E-01  2.51639476E-01
  71    --   --    ??   --  --   1.52207276E+01  2.50739915E-01  2.63125811E-01  2.50713406E-01
  72    --   --    ??   --  --   1.49719679E+01  2.46487258E-01  1.57968844E-01  2.46459127E-01
  73    --   --    ??   --  --   1.57077441E+01  2.59198462E-01 -2.89203703E-01  2.59146472E-01
  74    --   --    ??   --  --   1.57179388E+01  2.59120869E-01 -1.96003972E-01  2.59076770E-01
  75    --   --    ??   --  --   1.36898829E+01  2.24876526E-01 -1.47478326E-01  2.24872689E-01
  76    --   --    ??   --  --   1.39755252E+01  2.29115747E-01 -2.87960601E-01  2.29142033E-01
  77    --   --    ??   --  --   1.38882157E+01  2.27767496E-01 -7.42583644E-01  2.27761465E-01
  78    --   --    ??   --  --   1.27629337E+01  2.08206862E-01 -2.08955467E-01  2.08215277E-01
  79    --   --    ??   --  --   1.15602125E+01  1.89597289E-01  6.44690662E-02  1.89615250E-01
  80    --   --    ??   --  --   1.25217895E+01  2.05269795E-01  7.46375302E-02  2.05298336E-01
------------------------------------------------------------------------------------------------
  Sum                            1.28546741E+04  2.12757713E+03 -2.01492989E-11  5.55000000E+02
```

critic2 took 33.4 s, reading the grids included, with 16 threads (AMD EPYC).

The basins hold 555.000 of the cell's 555 valence electrons, and fill 1904.87 of its 1904.87 Å³. An atom's charge is the valence count that the calculation gives it, less the electrons N in its basin. Its radius is that of a sphere of the basin's volume.

| Site | Atoms | Fractional position | Valence | N | Charge (e) | Volume (Å³) | Radius (Å) |
| --- | --- | --- | --- | --- | --- | --- | --- |
| Sr1 | 1 | 0.277 0.603 0.639 | 10 | 9.059 | +0.941 | 28.01 | 1.88 |
| Sr2 | 1 | 0.239 0.222 0.564 | 10 | 9.392 | +0.608 | 35.76 | 2.04 |
| Sr3 | 1 | 0.818 0.159 0.491 | 10 | 9.452 | +0.548 | 36.61 | 2.06 |
| Sr4 | 1 | 0.105 0.441 0.425 | 10 | 9.134 | +0.866 | 29.14 | 1.91 |
| Sr5 | 1 | 0.938 0.943 0.638 | 10 | 9.074 | +0.926 | 28.39 | 1.89 |
| Sr6 | 1 | 0.874 0.541 0.566 | 10 | 9.268 | +0.732 | 33.42 | 2.00 |
| Sr7 | 1 | 0.505 0.503 0.486 | 10 | 9.580 | +0.420 | 39.24 | 2.11 |
| Sr8 | 1 | 0.555 0.890 0.562 | 10 | 9.243 | +0.757 | 32.35 | 1.98 |
| Sr9 | 1 | 0.158 0.837 0.487 | 10 | 9.369 | +0.631 | 35.88 | 2.05 |
| Y1 | 1 | 0.891 0.226 0.130 | 11 | 10.281 | +0.719 | 24.29 | 1.80 |
| Y2 | 1 | 0.833 0.166 0.002 | 11 | 9.836 | +1.164 | 21.95 | 1.74 |
| Y3 | 1 | 0.223 0.222 0.053 | 11 | 10.285 | +0.715 | 24.26 | 1.80 |
| Y4 | 1 | 0.109 0.443 0.952 | 11 | 10.284 | +0.716 | 24.33 | 1.80 |
| Y5 | 1 | 0.053 0.383 0.825 | 11 | 9.816 | +1.184 | 21.58 | 1.73 |
| Y6 | 1 | 0.440 0.443 0.874 | 11 | 10.230 | +0.770 | 23.98 | 1.79 |
| Y7 | 1 | 0.334 0.667 0.771 | 11 | 10.426 | +0.574 | 26.38 | 1.85 |
| Y8 | 1 | 0.998 0.335 0.694 | 11 | 10.734 | +0.266 | 35.05 | 2.03 |
| Y9 | 1 | 0.063 0.059 0.354 | 11 | 10.696 | +0.304 | 35.44 | 2.04 |
| Y10 | 1 | 0.337 0.334 0.311 | 11 | 10.502 | +0.498 | 28.47 | 1.89 |
| Y11 | 1 | 0.000 0.001 0.231 | 11 | 10.265 | +0.735 | 24.02 | 1.79 |
| Y12 | 1 | 0.280 0.283 0.181 | 11 | 9.835 | +1.165 | 21.81 | 1.73 |
| Y13 | 1 | 0.556 0.563 0.130 | 11 | 10.236 | +0.764 | 23.91 | 1.79 |
| Y14 | 1 | 0.499 0.500 0.002 | 11 | 9.835 | +1.165 | 21.96 | 1.74 |
| Y15 | 1 | 0.888 0.557 0.053 | 11 | 10.293 | +0.707 | 24.31 | 1.80 |
| Y16 | 1 | 0.777 0.775 0.951 | 11 | 10.312 | +0.688 | 24.52 | 1.80 |
| Y17 | 1 | 0.717 0.718 0.825 | 11 | 9.814 | +1.186 | 21.54 | 1.73 |
| Y18 | 1 | 0.109 0.774 0.873 | 11 | 10.235 | +0.765 | 23.97 | 1.79 |
| Y19 | 1 | 0.004 0.999 0.771 | 11 | 10.419 | +0.581 | 26.36 | 1.85 |
| Y20 | 1 | 0.671 0.663 0.694 | 11 | 10.779 | +0.221 | 35.71 | 2.04 |
| Y21 | 1 | 0.722 0.400 0.354 | 11 | 10.637 | +0.363 | 34.77 | 2.02 |
| Y22 | 1 | 0.765 0.790 0.417 | 11 | 11.772 | -0.772 | 53.71 | 2.34 |
| Y23 | 1 | 0.999 0.673 0.311 | 11 | 10.507 | +0.493 | 28.47 | 1.89 |
| Y24 | 1 | 0.665 0.336 0.231 | 11 | 10.279 | +0.721 | 24.12 | 1.79 |
| Y25 | 1 | 0.948 0.615 0.181 | 11 | 9.834 | +1.166 | 21.79 | 1.73 |
| Y26 | 1 | 0.228 0.891 0.130 | 11 | 10.239 | +0.761 | 23.92 | 1.79 |
| Y27 | 1 | 0.166 0.833 0.002 | 11 | 9.833 | +1.167 | 21.96 | 1.74 |
| Y28 | 1 | 0.558 0.892 0.052 | 11 | 10.314 | +0.686 | 24.44 | 1.80 |
| Y29 | 1 | 0.443 0.111 0.951 | 11 | 10.293 | +0.707 | 24.39 | 1.80 |
| Y30 | 1 | 0.384 0.049 0.825 | 11 | 9.833 | +1.167 | 21.74 | 1.73 |
| Y31 | 1 | 0.776 0.106 0.873 | 11 | 10.217 | +0.783 | 23.89 | 1.79 |
| Y32 | 1 | 0.667 0.333 0.772 | 11 | 10.507 | +0.493 | 26.23 | 1.84 |
| Y33 | 1 | 0.604 0.268 0.651 | 11 | 11.312 | -0.312 | 49.50 | 2.28 |
| Y34 | 1 | 0.342 0.005 0.693 | 11 | 10.944 | +0.056 | 38.62 | 2.10 |
| Y35 | 1 | 0.404 0.742 0.354 | 11 | 10.534 | +0.466 | 33.23 | 1.99 |
| Y36 | 1 | 0.451 0.101 0.418 | 11 | 11.752 | -0.752 | 53.42 | 2.34 |
| Y37 | 1 | 0.670 0.008 0.310 | 11 | 10.636 | +0.364 | 28.13 | 1.89 |
| Y38 | 1 | 0.331 0.667 0.234 | 11 | 10.509 | +0.491 | 26.59 | 1.85 |
| Y39 | 1 | 0.612 0.948 0.180 | 11 | 9.850 | +1.150 | 21.89 | 1.74 |
| Al1 | 1 | 0.222 0.557 0.091 | 3 | 5.128 | -2.128 | 38.57 | 2.10 |
| Al2 | 1 | 0.108 0.108 0.913 | 3 | 5.152 | -2.152 | 38.70 | 2.10 |
| Al3 | 1 | 0.326 0.327 0.739 | 3 | 5.162 | -2.162 | 39.83 | 2.12 |
| Al4 | 1 | 0.004 0.340 0.268 | 3 | 5.206 | -2.206 | 39.79 | 2.12 |
| Al5 | 1 | 0.892 0.891 0.091 | 3 | 5.126 | -2.126 | 38.62 | 2.10 |
| Al6 | 1 | 0.774 0.440 0.913 | 3 | 5.141 | -2.141 | 38.83 | 2.10 |
| Al7 | 1 | 0.992 0.658 0.740 | 3 | 5.093 | -2.093 | 40.70 | 2.13 |
| Al8 | 1 | 0.672 0.675 0.266 | 3 | 5.155 | -2.155 | 38.27 | 2.09 |
| Al9 | 1 | 0.557 0.227 0.091 | 3 | 5.128 | -2.128 | 38.63 | 2.10 |
| Al10 | 1 | 0.442 0.776 0.914 | 3 | 5.153 | -2.153 | 38.67 | 2.10 |
| Al11 | 1 | 0.663 0.991 0.740 | 3 | 5.153 | -2.153 | 39.70 | 2.12 |
| Al12 | 1 | 0.339 0.008 0.266 | 3 | 5.164 | -2.164 | 38.25 | 2.09 |

The density also has 20 maxima away from the nuclei, whose 4.75 electrons a cell belong to no atom here. The largest holds 0.26.

For an error bar the charges were found again in r²SCAN with lighter settings: 500 eV, a 3×3×1 mesh, a grid of 120×120×384 points and no rVV10.

```
* Integrated atomic properties
# Integrable properties 1 to 4
# Id   cp   ncp   Name  Z   mult     Volume            Pop             Lap          electrons
  1    1    1      Al   13  --   2.60198945E+02  1.52280997E+01  6.07544240E-01  5.12694225E+00
  2    2    2      Al   13  --   2.60941977E+02  1.57095564E+01  8.29149381E-01  5.14976872E+00
  3    3    3      Al   13  --   2.68188103E+02  1.55966381E+01  3.50657479E-01  5.15458229E+00
  4    4    4      Al   13  --   2.68047053E+02  1.51024577E+01  2.74674975E-01  5.20182891E+00
  5    5    5      Al   13  --   2.60482167E+02  1.62710835E+01  3.62176934E+00  5.12462207E+00
  6    6    6      Al   13  --   2.61871580E+02  1.52456697E+01  8.50030276E-01  5.13863529E+00
  7    7    7      Al   13  --   2.74386853E+02  1.58320046E+01  2.15144611E-01  5.09110332E+00
  8    8    8      Al   13  --   2.57880531E+02  1.52072306E+01  8.34263961E-01  5.15124336E+00
  9    9    9      Al   13  --   2.60518529E+02  1.54904050E+01  4.95366738E+00  5.12581895E+00
  10   10   10     Al   13  --   2.60753406E+02  1.59797724E+01  2.40898172E+00  5.15050812E+00
  11   11   11     Al   13  --   2.67229615E+02  1.52025715E+01  2.10195074E-01  5.14395496E+00
  12   12   12     Al   13  --   2.57707794E+02  1.52355425E+01  2.01034512E+00  5.15997924E+00
  13   13   13     Sr   38  --   1.88702168E+02  3.56235650E+01  7.53266582E-01  9.05581431E+00
  14   14   14     Sr   38  --   2.42864093E+02  3.57912203E+01  4.24993971E-02  9.40231109E+00
  15   15   15     Sr   38  --   2.46903816E+02  3.62783693E+01 -6.49751098E-02  9.44896674E+00
  16   16   16     Sr   38  --   1.96179786E+02  3.59008618E+01  1.47890763E-01  9.13112619E+00
  17   17   17     Sr   38  --   1.91086943E+02  3.59708762E+01 -1.75232092E-01  9.07034049E+00
  18   18   18     Sr   38  --   2.24779209E+02  3.66627140E+01 -2.10611344E-01  9.26194004E+00
  19   19   19     Sr   38  --   2.65878397E+02  3.59951668E+01  1.60610851E-01  9.58695579E+00
  20   20   20     Sr   38  --   2.18953480E+02  3.57425179E+01 -3.17449443E-01  9.24805311E+00
  21   21   21     Sr   38  --   2.39872629E+02  3.60214506E+01  1.22255427E-02  9.35234136E+00
  22   22   22     Y    39  --   1.64744099E+02  4.23430539E+01  2.73060494E-03  1.02944752E+01
  23   23   23     Y    39  --   1.49091353E+02  5.55867527E+01  1.21973618E-01  9.85072175E+00
  24   24   24     Y    39  --   1.64463260E+02  3.67047999E+01 -2.19491606E-01  1.02965393E+01
  25   25   25     Y    39  --   1.64669180E+02  3.71174923E+01 -7.56013823E-01  1.02920332E+01
  26   26   26     Y    39  --   1.46521324E+02  3.67123563E+01 -6.80020657E-02  9.82828827E+00
  27   27   27     Y    39  --   1.62697254E+02  3.69212301E+01 -8.28536895E-01  1.02445565E+01
  28   28   28     Y    39  --   1.78650582E+02  5.91621418E+01 -3.04191075E+00  1.04380652E+01
  29   29   29     Y    39  --   2.36986649E+02  3.72002282E+01  4.67609602E-03  1.07409850E+01
  30   30   30     Y    39  --   2.36970426E+02  3.73708028E+01  2.25673346E-01  1.06586322E+01
  31   31   31     Y    39  --   1.92202624E+02  3.69318068E+01 -1.32740299E-01  1.05029265E+01
  32   32   32     Y    39  --   1.63385752E+02  4.61764569E+01 -2.42672325E+00  1.02855035E+01
  33   33   33     Y    39  --   1.48158493E+02  3.63682792E+01  1.18175450E-02  9.84913400E+00
  34   34   34     Y    39  --   1.62050529E+02  3.67059482E+01 -2.58868818E-01  1.02472776E+01
  35   35   35     Y    39  --   1.49127292E+02  4.91627401E+01  3.16848431E-01  9.84928380E+00
  36   36   36     Y    39  --   1.64710386E+02  3.66733195E+01 -1.11592802E-01  1.03029768E+01
  37   37   37     Y    39  --   1.65667064E+02  3.73416161E+01 -9.97488084E-01  1.03139158E+01
  38   38   38     Y    39  --   1.46205642E+02  3.85585788E+01  1.13842257E-01  9.82566240E+00
  39   39   39     Y    39  --   1.62640429E+02  3.73788182E+01 -1.28501630E+00  1.02485076E+01
  40   40   40     Y    39  --   1.78437577E+02  3.71175894E+01  2.53821769E-02  1.04296045E+01
  41   41   41     Y    39  --   2.41194176E+02  3.71282222E+01  1.01294257E-04  1.07841850E+01
  42   42   42     Y    39  --   2.35992798E+02  3.93163265E+01  3.10074713E-01  1.06502039E+01
  43   43   43     Y    39  --   3.64639268E+02  3.98435229E+01  4.63313413E-01  1.18006281E+01
  44   44   44     Y    39  --   1.92419154E+02  3.76012173E+01 -2.88860510E-01  1.05110503E+01
  45   45   45     Y    39  --   1.64127640E+02  3.73327557E+01 -5.60738616E-01  1.03006585E+01
  46   46   46     Y    39  --   1.47962532E+02  3.65267495E+01  8.85433200E-02  9.84690943E+00
  47   47   47     Y    39  --   1.62159088E+02  3.88445378E+01 -9.05553324E-01  1.02499988E+01
  48   48   48     Y    39  --   1.49014122E+02  5.29552383E+01  1.79303736E-01  9.84586734E+00
  49   49   49     Y    39  --   1.65431056E+02  6.00583485E+01 -5.22261224E+00  1.03209398E+01
  50   50   50     Y    39  --   1.64880926E+02  3.69440972E+01 -3.46933495E-01  1.02972386E+01
  51   51   51     Y    39  --   1.47575384E+02  4.74251938E+01  1.92966774E-01  9.84519984E+00
  52   52   52     Y    39  --   1.62223853E+02  3.71008962E+01 -5.70792146E-01  1.02333480E+01
  53   53   53     Y    39  --   1.77109262E+02  4.00448960E+01 -2.23646905E-01  1.05105137E+01
  54   54   54     Y    39  --   3.35873469E+02  3.80243135E+01 -3.93218511E-02  1.13305822E+01
  55   55   55     Y    39  --   2.61722482E+02  3.79534338E+01  1.54326501E-01  1.09556827E+01
  56   56   56     Y    39  --   2.23227043E+02  3.72993868E+01  1.01715574E-01  1.05262547E+01
  57   57   57     Y    39  --   3.62498738E+02  3.87760854E+01  2.30767254E-02  1.17796722E+01
  58   58   58     Y    39  --   1.88871303E+02  3.80127167E+01 -7.52650887E-01  1.06224373E+01
  59   59   59     Y    39  --   1.79317207E+02  3.82592489E+01 -5.17278664E-01  1.05097087E+01
  60   60   60     Y    39  --   1.48670063E+02  3.64139940E+01 -1.64616893E+00  9.86400381E+00
  61    --   --    ??   --  --   1.51893488E+01  2.38378183E-01  8.83155862E-02  2.38349574E-01
  62    --   --    ??   --  --   1.46328493E+01  2.32835144E-01 -1.40594794E-02  2.32817774E-01
  63    --   --    ??   --  --   1.42017538E+01  2.37237667E-01  8.59784265E-02  2.37319862E-01
  64    --   --    ??   --  --   1.21191286E+01  2.04178345E-01  9.40954372E-02  2.04169288E-01
  65    --   --    ??   --  --   1.37405500E+01  2.30747878E-01  2.52139740E-01  2.30638581E-01
  66    --   --    ??   --  --   1.38118114E+01  2.31295850E-01  4.97968846E-02  2.31198488E-01
  67    --   --    ??   --  --   1.38528951E+01  2.31445929E-01  5.84850197E-02  2.31425787E-01
  68    --   --    ??   --  --   1.39589930E+01  2.32121722E-01  4.67019475E-01  2.32102156E-01
  69    --   --    ??   --  --   1.39812094E+01  2.32014498E-01  7.34884588E-01  2.31997939E-01
  70    --   --    ??   --  --   1.37891589E+01  2.28504982E-01 -9.94183893E-01  2.28607543E-01
  71    --   --    ??   --  --   1.43858446E+01  2.38683931E-01  6.23007463E-01  2.38725374E-01
  72    --   --    ??   --  --   1.39845960E+01  2.31527145E-01  2.55613620E-02  2.31634559E-01
  73    --   --    ??   --  --   1.37309864E+01  2.27215237E-01  1.81218253E-02  2.27317771E-01
  74    --   --    ??   --  --   1.44100806E+01  2.38821945E-01  1.22699883E-01  2.38868954E-01
  75    --   --    ??   --  --   1.27869820E+01  2.10850814E-01  5.99831696E-02  2.10808184E-01
  76    --   --    ??   --  --   1.27528039E+01  2.10079049E-01  1.20980528E-01  2.09969777E-01
  77    --   --    ??   --  --   1.28798544E+01  2.11999620E-01 -1.12019710E-01  2.11964870E-01
  78    --   --    ??   --  --   1.21177328E+01  1.98558192E-01 -1.18395805E-01  1.98673285E-01
  79    --   --    ??   --  --   1.10137735E+01  1.81178520E-01 -2.04109116E-02  1.81240258E-01
  80    --   --    ??   --  --   1.16171980E+01  1.91084415E-01 -1.92072167E-01  1.91163461E-01
------------------------------------------------------------------------------------------------
  Sum                            1.28546741E+04  2.09192172E+03 -2.69010647E-11  5.55000002E+02
```

critic2 took 23.2 s, reading the grids included, with 16 threads (AMD EPYC).

The error bar is the size of the change in each element's mean. It covers the settings, but neither the functional nor the choice of how to divide space.

| Element | First run (e) | Lighter settings (e) | ± |
| --- | --- | --- | --- |
| Sr | +0.714 | +0.716 | 0.001 |
| Y | +0.618 | +0.608 | 0.009 |
| Al | -2.147 | -2.143 | 0.003 |

Hirshfeld's rule divides space otherwise. It shares the density at each point among the atoms in proportion to their free, neutral densities, and usually gives smaller charges. Here it was applied to the smooth valence density of the first run.

```
* Integrated atomic properties
# Integrable properties 1 to 4
# Id   cp   ncp   Name  Z   mult     Volume            Pop             Lap          electrons
  1    1    1      Al   13  --   1.43144744E+02  1.34462592E+01 -2.57958710E-01  3.14343334E+00
  2    2    2      Al   13  --   1.43010847E+02  1.29848365E+01 -2.64851724E-01  3.14672313E+00
  3    3    3      Al   13  --   1.46149706E+02  1.32090677E+01 -2.71022219E-01  3.16476604E+00
  4    4    4      Al   13  --   1.44310005E+02  1.29865838E+01 -2.70316601E-01  3.15303997E+00
  5    5    5      Al   13  --   1.43419825E+02  1.29861693E+01 -2.65526901E-01  3.14255242E+00
  6    6    6      Al   13  --   1.43653289E+02  1.29945258E+01 -2.68477241E-01  3.14518566E+00
  7    7    7      Al   13  --   1.49561752E+02  1.32472532E+01 -2.81372899E-01  3.16087004E+00
  8    8    8      Al   13  --   1.42043955E+02  1.32389573E+01 -2.56141523E-01  3.15000568E+00
  9    9    9      Al   13  --   1.43407064E+02  1.31520819E+01 -2.62891678E-01  3.14278294E+00
  10   10   10     Al   13  --   1.42901551E+02  1.30452174E+01 -2.64416574E-01  3.14696297E+00
  11   11   11     Al   13  --   1.46112018E+02  1.30195440E+01 -2.74622032E-01  3.16516797E+00
  12   12   12     Al   13  --   1.41750611E+02  1.31045807E+01 -2.56292002E-01  3.15157588E+00
  13   13   13     Sr   38  --   2.75194267E+02  3.72210388E+01  1.18623762E-01  9.95920960E+00
  14   14   14     Sr   38  --   3.05574670E+02  3.66273660E+01  5.86455214E-02  9.97119871E+00
  15   15   15     Sr   38  --   3.02975243E+02  3.89763083E+01  5.45652120E-02  9.97424777E+00
  16   16   16     Sr   38  --   2.82554331E+02  3.68588163E+01  8.21916426E-02  9.99034243E+00
  17   17   17     Sr   38  --   2.75673154E+02  3.82547178E+01  1.16377666E-01  9.95718211E+00
  18   18   18     Sr   38  --   3.06488462E+02  3.72600231E+01  5.21430090E-02  9.96988266E+00
  19   19   19     Sr   38  --   3.03116502E+02  3.66475347E+01  5.31662739E-02  9.97388414E+00
  20   20   20     Sr   38  --   2.99591056E+02  4.88415352E+01  6.20125384E-02  9.98037114E+00
  21   21   21     Sr   38  --   3.08551508E+02  3.65589066E+01  4.88084250E-02  9.96727836E+00
  22   22   22     Y    39  --   2.05232866E+02  3.74727398E+01  7.26344311E-02  1.09799154E+01
  23   23   23     Y    39  --   2.11490125E+02  6.45426744E+01  1.25203473E-01  1.08942793E+01
  24   24   24     Y    39  --   2.04722953E+02  6.24347267E+01  4.77467491E-02  1.09813109E+01
  25   25   25     Y    39  --   2.05158677E+02  3.75984684E+01  7.28358400E-02  1.09797921E+01
  26   26   26     Y    39  --   2.09992852E+02  3.86420660E+01  1.35778662E-01  1.08991848E+01
  27   27   27     Y    39  --   2.05673516E+02  3.81333849E+01  7.34683093E-02  1.09733165E+01
  28   28   28     Y    39  --   2.09966989E+02  4.20203839E+01  5.53252182E-02  1.09882638E+01
  29   29   29     Y    39  --   2.33419527E+02  3.77533095E+01  2.85775017E-02  1.09731875E+01
  30   30   30     Y    39  --   2.42586439E+02  3.79068438E+01  3.33818537E-02  1.09438889E+01
  31   31   31     Y    39  --   2.18257213E+02  3.78493890E+01  4.55192264E-02  1.09925496E+01
  32   32   32     Y    39  --   2.04346911E+02  5.55694076E+01  5.38637851E-02  1.09826925E+01
  33   33   33     Y    39  --   2.10586169E+02  3.76787388E+01  1.38277394E-01  1.08993203E+01
  34   34   34     Y    39  --   2.04979488E+02  3.82975824E+01  7.06625528E-02  1.09765870E+01
  35   35   35     Y    39  --   2.11626646E+02  4.96716131E+01  1.33917446E-01  1.08938067E+01
  36   36   36     Y    39  --   2.04630959E+02  4.60797005E+01  5.92381028E-02  1.09818300E+01
  37   37   37     Y    39  --   2.04978773E+02  3.86985933E+01  6.76257697E-02  1.09817439E+01
  38   38   38     Y    39  --   2.09828646E+02  3.76300581E+01  1.36947641E-01  1.08998747E+01
  39   39   39     Y    39  --   2.05436031E+02  3.77252389E+01  7.16923070E-02  1.09747252E+01
  40   40   40     Y    39  --   2.10050087E+02  3.76676523E+01  6.15031638E-02  1.09865329E+01
  41   41   41     Y    39  --   2.33291880E+02  3.74650430E+01  2.99897148E-02  1.09740858E+01
  42   42   42     Y    39  --   2.42591755E+02  3.76413809E+01  3.25944025E-02  1.09428810E+01
  43   43   43     Y    39  --   2.68201298E+02  3.93996932E+01 -6.17133327E-02  1.09947792E+01
  44   44   44     Y    39  --   2.18054576E+02  4.03450762E+01  4.42117897E-02  1.09935161E+01
  45   45   45     Y    39  --   2.04327495E+02  3.80792408E+01  6.76428679E-02  1.09839566E+01
  46   46   46     Y    39  --   2.10554966E+02  3.73540819E+01  1.37706572E-01  1.08999424E+01
  47   47   47     Y    39  --   2.04951410E+02  3.76238862E+01  7.51187503E-02  1.09770041E+01
  48   48   48     Y    39  --   2.11692490E+02  6.46443162E+01  1.24500895E-01  1.08931028E+01
  49   49   49     Y    39  --   2.04485868E+02  3.74195510E+01  6.92575115E-02  1.09839772E+01
  50   50   50     Y    39  --   2.05068784E+02  5.13176927E+01  5.90955349E-02  1.09805699E+01
  51   51   51     Y    39  --   2.09759100E+02  3.82846927E+01  1.38516369E-01  1.08968500E+01
  52   52   52     Y    39  --   2.05693210E+02  3.94689008E+01  7.41599148E-02  1.09712429E+01
  53   53   53     Y    39  --   2.05101926E+02  4.34644243E+01  5.19759844E-02  1.09992251E+01
  54   54   54     Y    39  --   2.61808981E+02  3.81280109E+01 -2.41995576E-03  1.09395915E+01
  55   55   55     Y    39  --   2.34346116E+02  3.76533972E+01  7.09398198E-03  1.09811270E+01
  56   56   56     Y    39  --   2.39442220E+02  3.77804233E+01  3.06975242E-02  1.09519011E+01
  57   57   57     Y    39  --   2.68754379E+02  3.79205863E+01 -6.26131454E-02  1.09918842E+01
  58   58   58     Y    39  --   2.09321691E+02  3.75228277E+01  5.12049847E-02  1.10159836E+01
  59   59   59     Y    39  --   2.04946598E+02  4.01388668E+01  6.07633071E-02  1.09891980E+01
  60   60   60     Y    39  --   2.10129922E+02  3.78911457E+01  1.35372954E-01  1.08997170E+01
------------------------------------------------------------------------------------------------
  Sum                            1.28546741E+04  2.12757713E+03 -2.72837156E-09  5.55000000E+02
```

critic2 took 49.6 s, reading the grids included, with 16 threads (AMD EPYC).

| Element | Valence | Mean N | Hirshfeld charge (e) | Bader charge (e) |
| --- | --- | --- | --- | --- |
| Sr | 10 | 9.972 | +0.028 | +0.714 |
| Y | 11 | 10.960 | +0.040 | +0.618 |
| Al | 3 | 3.151 | -0.151 | -2.147 |

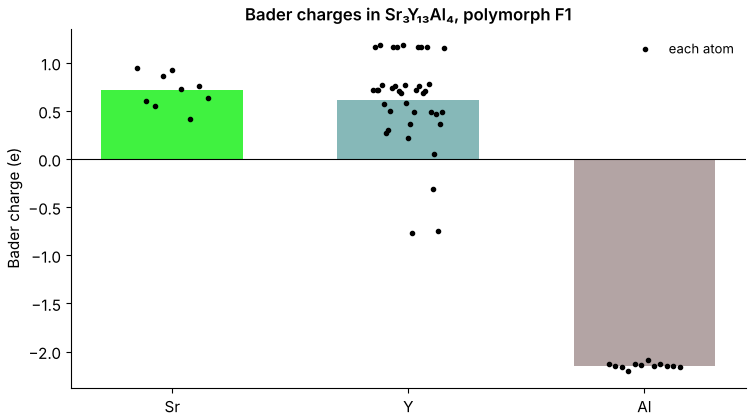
Ordering F1-6 (P1). The Bader charge of each atom (dots) and each element's mean (bars).

Neighbours are pairs with no third atom in the sphere that they span, and within 1.2 times either atom's nearest distance, with each distance scaled by the two covalent radii. A contact with under a fifth of the density of the densest one between the same elements is left out, as is one whose line dips twice. Along each pair's straight line the density of all electrons was interpolated, and its least value found. That lies close to the bond critical point of an unbent bond. It is low where closed shells touch, and higher where electrons are shared. Its place divides the distance into two radii.

| Pair | Distance (Å) | In the cell | Least density (e/Å³) | First radius (Å) | Second radius (Å) |
| --- | --- | --- | --- | --- | --- |
| Y34–Al3 | 3.074 | 1 | 0.158 | 1.51 | 1.57 |
| Y19–Al11 | 3.076 | 1 | 0.151 | 1.51 | 1.57 |
| Y8–Al7 | 3.077 | 1 | 0.158 | 1.51 | 1.57 |
| Y34–Al11 | 3.077 | 1 | 0.158 | 1.51 | 1.57 |
| Y20–Al7 | 3.078 | 1 | 0.158 | 1.51 | 1.57 |
| Y7–Al3 | 3.080 | 1 | 0.151 | 1.51 | 1.57 |
| Y7–Al7 | 3.080 | 1 | 0.152 | 1.51 | 1.57 |
| Y19–Al7 | 3.080 | 1 | 0.152 | 1.51 | 1.57 |
| Y15–Al1 | 3.082 | 1 | 0.151 | 1.51 | 1.57 |
| Y3–Al1 | 3.085 | 1 | 0.150 | 1.51 | 1.57 |
| Y32–Al11 | 3.087 | 1 | 0.149 | 1.51 | 1.57 |
| Y3–Al9 | 3.089 | 1 | 0.150 | 1.51 | 1.58 |
| Y16–Al10 | 3.089 | 1 | 0.150 | 1.51 | 1.58 |
| Y1–Al9 | 3.090 | 1 | 0.150 | 1.51 | 1.58 |
| Y15–Al5 | 3.090 | 1 | 0.150 | 1.51 | 1.58 |
| Y1–Al5 | 3.091 | 1 | 0.149 | 1.51 | 1.58 |
| Y29–Al10 | 3.091 | 1 | 0.150 | 1.51 | 1.58 |
| Y32–Al3 | 3.091 | 1 | 0.149 | 1.51 | 1.58 |
| Y38–Al12 | 3.091 | 1 | 0.149 | 1.51 | 1.58 |
| Y29–Al2 | 3.092 | 1 | 0.149 | 1.52 | 1.58 |
| Y38–Al8 | 3.094 | 1 | 0.148 | 1.52 | 1.58 |
| Y10–Al12 | 3.095 | 1 | 0.149 | 1.52 | 1.58 |
| Y11–Al12 | 3.095 | 1 | 0.148 | 1.52 | 1.58 |
| Y4–Al2 | 3.096 | 1 | 0.149 | 1.52 | 1.58 |
| Y16–Al6 | 3.096 | 1 | 0.149 | 1.52 | 1.58 |
| Y23–Al8 | 3.096 | 1 | 0.149 | 1.52 | 1.58 |
| Y31–Al2 | 3.096 | 1 | 0.149 | 1.52 | 1.58 |
| Y6–Al10 | 3.097 | 1 | 0.148 | 1.52 | 1.58 |
| Y24–Al8 | 3.097 | 1 | 0.148 | 1.52 | 1.58 |
| Y28–Al9 | 3.097 | 1 | 0.149 | 1.52 | 1.58 |
| Y28–Al5 | 3.098 | 1 | 0.148 | 1.52 | 1.58 |
| Y4–Al6 | 3.099 | 1 | 0.148 | 1.52 | 1.58 |
| Y13–Al1 | 3.099 | 1 | 0.148 | 1.52 | 1.58 |
| Y26–Al1 | 3.099 | 1 | 0.148 | 1.52 | 1.58 |
| Y6–Al6 | 3.100 | 1 | 0.148 | 1.52 | 1.58 |
| Y18–Al2 | 3.102 | 1 | 0.148 | 1.52 | 1.58 |
| Y31–Al6 | 3.102 | 1 | 0.148 | 1.52 | 1.58 |
| Y18–Al10 | 3.103 | 1 | 0.148 | 1.52 | 1.58 |
| Y26–Al5 | 3.105 | 1 | 0.147 | 1.52 | 1.58 |
| Y13–Al9 | 3.106 | 1 | 0.147 | 1.52 | 1.58 |
| Y8–Al3 | 3.111 | 1 | 0.151 | 1.52 | 1.59 |
| Y24–Al4 | 3.112 | 1 | 0.146 | 1.52 | 1.59 |
| Y11–Al4 | 3.115 | 1 | 0.146 | 1.53 | 1.59 |
| Y20–Al11 | 3.119 | 1 | 0.150 | 1.53 | 1.59 |
| Y23–Al4 | 3.123 | 1 | 0.145 | 1.53 | 1.59 |
| Y10–Al4 | 3.125 | 1 | 0.145 | 1.53 | 1.59 |
| Y37–Al12 | 3.128 | 1 | 0.143 | 1.53 | 1.60 |
| Y37–Al8 | 3.132 | 1 | 0.143 | 1.53 | 1.60 |
| Y17–Al11 | 3.144 | 1 | 0.141 | 1.51 | 1.63 |
| Y5–Al3 | 3.151 | 1 | 0.140 | 1.51 | 1.64 |
| Y17–Al7 | 3.155 | 1 | 0.139 | 1.51 | 1.64 |
| Y5–Al7 | 3.160 | 1 | 0.138 | 1.52 | 1.64 |
| Y12–Al12 | 3.166 | 1 | 0.138 | 1.52 | 1.65 |
| Y25–Al8 | 3.169 | 1 | 0.138 | 1.52 | 1.65 |
| Y39–Al12 | 3.170 | 1 | 0.136 | 1.52 | 1.65 |
| Y39–Al8 | 3.175 | 1 | 0.135 | 1.52 | 1.65 |
| Y35–Al12 | 3.185 | 1 | 0.144 | 1.53 | 1.66 |
| Y30–Al11 | 3.188 | 1 | 0.135 | 1.53 | 1.66 |
| Y35–Al8 | 3.188 | 1 | 0.143 | 1.53 | 1.66 |
| Y30–Al3 | 3.190 | 1 | 0.135 | 1.53 | 1.66 |
| Y9–Al12 | 3.200 | 1 | 0.141 | 1.54 | 1.66 |
| Y12–Al4 | 3.202 | 1 | 0.133 | 1.54 | 1.67 |
| Y25–Al4 | 3.203 | 1 | 0.133 | 1.54 | 1.67 |
| Y9–Al4 | 3.204 | 1 | 0.140 | 1.54 | 1.67 |
| Y21–Al8 | 3.204 | 1 | 0.140 | 1.54 | 1.67 |
| Y21–Al4 | 3.209 | 1 | 0.140 | 1.54 | 1.67 |
| Y30–Al10 | 3.216 | 1 | 0.135 | 1.54 | 1.67 |
| Y30–Al2 | 3.217 | 1 | 0.135 | 1.54 | 1.67 |
| Y5–Al2 | 3.222 | 1 | 0.133 | 1.55 | 1.68 |
| Y17–Al10 | 3.222 | 1 | 0.134 | 1.51 | 1.71 |
| Y27–Al10 | 3.224 | 1 | 0.132 | 1.52 | 1.71 |
| Y2–Al2 | 3.226 | 1 | 0.132 | 1.52 | 1.71 |
| Y2–Al6 | 3.226 | 1 | 0.132 | 1.52 | 1.71 |
| Y14–Al9 | 3.226 | 1 | 0.132 | 1.52 | 1.71 |
| Y14–Al10 | 3.227 | 1 | 0.132 | 1.52 | 1.71 |
| Y14–Al1 | 3.227 | 1 | 0.132 | 1.52 | 1.71 |
| Y27–Al5 | 3.227 | 1 | 0.132 | 1.52 | 1.71 |
| Y27–Al2 | 3.227 | 1 | 0.131 | 1.52 | 1.71 |
| Y27–Al1 | 3.229 | 1 | 0.131 | 1.52 | 1.71 |
| Y14–Al6 | 3.231 | 1 | 0.132 | 1.52 | 1.71 |
| Y33–Al3 | 3.235 | 1 | 0.147 | 1.55 | 1.68 |
| Y2–Al9 | 3.238 | 1 | 0.131 | 1.52 | 1.72 |
| Y2–Al5 | 3.238 | 1 | 0.131 | 1.52 | 1.72 |
| Y5–Al6 | 3.239 | 1 | 0.131 | 1.52 | 1.72 |
| Y25–Al1 | 3.239 | 1 | 0.130 | 1.52 | 1.72 |
| Y12–Al9 | 3.240 | 1 | 0.130 | 1.52 | 1.72 |
| Y12–Al1 | 3.240 | 1 | 0.130 | 1.52 | 1.72 |
| Y33–Al11 | 3.240 | 1 | 0.147 | 1.56 | 1.68 |
| Y25–Al5 | 3.241 | 1 | 0.130 | 1.52 | 1.72 |
| Y17–Al6 | 3.242 | 1 | 0.131 | 1.52 | 1.72 |
| Y39–Al5 | 3.242 | 1 | 0.130 | 1.52 | 1.72 |
| Y39–Al9 | 3.243 | 1 | 0.129 | 1.52 | 1.72 |
| Y16–Y28 | 3.313 | 1 | 0.098 | 1.66 | 1.66 |
| Y28–Y29 | 3.318 | 1 | 0.098 | 1.66 | 1.66 |
| Y15–Y4 | 3.322 | 1 | 0.098 | 1.66 | 1.66 |
| Y3–Y4 | 3.323 | 1 | 0.098 | 1.66 | 1.66 |
| Y15–Y16 | 3.324 | 1 | 0.099 | 1.66 | 1.66 |
| Y29–Y3 | 3.330 | 1 | 0.098 | 1.67 | 1.67 |
| Y11–Y26 | 3.332 | 1 | 0.097 | 1.67 | 1.67 |
| Y13–Y24 | 3.332 | 1 | 0.097 | 1.67 | 1.67 |
| Y1–Y24 | 3.336 | 1 | 0.098 | 1.67 | 1.67 |
| Y1–Y11 | 3.337 | 1 | 0.098 | 1.67 | 1.67 |
| Y1–Y15 | 3.340 | 1 | 0.097 | 1.67 | 1.67 |
| Y1–Y3 | 3.344 | 1 | 0.097 | 1.67 | 1.67 |
| Y31–Y32 | 3.344 | 1 | 0.096 | 1.67 | 1.67 |
| Y32–Y6 | 3.346 | 1 | 0.096 | 1.67 | 1.67 |
| Y18–Y7 | 3.349 | 1 | 0.098 | 1.67 | 1.67 |
| Y18–Y19 | 3.350 | 1 | 0.098 | 1.68 | 1.68 |
| Y13–Y15 | 3.351 | 1 | 0.097 | 1.68 | 1.68 |
| Y26–Y3 | 3.354 | 1 | 0.097 | 1.68 | 1.68 |
| Y26–Y28 | 3.354 | 1 | 0.100 | 1.68 | 1.68 |
| Y6–Y7 | 3.357 | 1 | 0.098 | 1.68 | 1.68 |
| Y13–Y28 | 3.357 | 1 | 0.100 | 1.68 | 1.68 |
| Y23–Y38 | 3.358 | 1 | 0.097 | 1.68 | 1.68 |
| Y32–Y8 | 3.358 | 1 | 0.101 | 1.68 | 1.68 |
| Y13–Y38 | 3.359 | 1 | 0.098 | 1.68 | 1.68 |
| Y19–Y31 | 3.359 | 1 | 0.097 | 1.68 | 1.68 |
| Y26–Y38 | 3.359 | 1 | 0.099 | 1.68 | 1.68 |
| Y24–Y37 | 3.361 | 1 | 0.097 | 1.68 | 1.68 |
| Y20–Y32 | 3.364 | 1 | 0.101 | 1.68 | 1.68 |
| Y11–Y37 | 3.365 | 1 | 0.096 | 1.68 | 1.68 |
| Y29–Y6 | 3.365 | 1 | 0.096 | 1.68 | 1.68 |
| Y10–Y38 | 3.366 | 1 | 0.096 | 1.68 | 1.68 |
| Y10–Y24 | 3.368 | 1 | 0.099 | 1.68 | 1.68 |
| Y16–Y18 | 3.368 | 1 | 0.097 | 1.68 | 1.68 |
| Y16–Y31 | 3.369 | 1 | 0.098 | 1.68 | 1.68 |
| Y11–Y23 | 3.370 | 1 | 0.099 | 1.69 | 1.69 |
| Y29–Y31 | 3.370 | 1 | 0.096 | 1.69 | 1.69 |
| Y4–Y6 | 3.373 | 1 | 0.098 | 1.69 | 1.69 |
| Y18–Y4 | 3.378 | 1 | 0.098 | 1.69 | 1.69 |
| Y33–Y34 | 3.382 | 1 | 0.094 | 1.69 | 1.69 |
| Y19–Y8 | 3.385 | 1 | 0.099 | 1.69 | 1.69 |
| Y20–Y7 | 3.385 | 1 | 0.100 | 1.69 | 1.69 |
| Y22–Y37 | 3.403 | 1 | 0.105 | 1.70 | 1.70 |
| Y32–Y33 | 3.412 | 1 | 0.100 | 1.74 | 1.67 |
| Y34–Y7 | 3.415 | 1 | 0.099 | 1.71 | 1.71 |
| Y19–Y34 | 3.417 | 1 | 0.098 | 1.71 | 1.71 |
| Y36–Y37 | 3.417 | 1 | 0.105 | 1.71 | 1.71 |
| Y35–Y37 | 3.442 | 1 | 0.102 | 1.69 | 1.76 |
| Y11–Y9 | 3.448 | 1 | 0.103 | 1.76 | 1.69 |
| Y21–Y24 | 3.450 | 1 | 0.103 | 1.69 | 1.76 |
| Y35–Y38 | 3.456 | 1 | 0.098 | 1.69 | 1.76 |
| Y22–Y23 | 3.490 | 1 | 0.094 | 1.75 | 1.75 |
| Y10–Y36 | 3.507 | 1 | 0.094 | 1.75 | 1.75 |
| Y10–Y9 | 3.534 | 1 | 0.091 | 1.77 | 1.77 |
| Y29–Y30 | 3.536 | 1 | 0.095 | 1.80 | 1.73 |
| Y21–Y23 | 3.538 | 1 | 0.091 | 1.77 | 1.77 |
| Y16–Y17 | 3.544 | 1 | 0.095 | 1.81 | 1.74 |
| Y22–Y36 | 3.544 | 1 | 0.098 | 1.77 | 1.77 |
| Y4–Y5 | 3.554 | 1 | 0.094 | 1.81 | 1.74 |
| Y28–Y39 | 3.558 | 1 | 0.096 | 1.81 | 1.74 |
| Y1–Y2 | 3.565 | 1 | 0.093 | 1.82 | 1.75 |
| Y15–Y25 | 3.567 | 1 | 0.094 | 1.82 | 1.75 |
| Y12–Y3 | 3.569 | 1 | 0.094 | 1.75 | 1.82 |
| Y18–Y30 | 3.572 | 1 | 0.093 | 1.82 | 1.75 |
| Y13–Y14 | 3.580 | 1 | 0.092 | 1.83 | 1.75 |
| Y2–Y28 | 3.581 | 1 | 0.094 | 1.75 | 1.83 |
| Y26–Y27 | 3.581 | 1 | 0.092 | 1.83 | 1.75 |
| Y17–Y6 | 3.587 | 1 | 0.092 | 1.76 | 1.83 |
| Y31–Y5 | 3.593 | 1 | 0.092 | 1.83 | 1.76 |
| Y14–Y6 | 3.599 | 1 | 0.092 | 1.76 | 1.84 |
| Y2–Y4 | 3.601 | 1 | 0.093 | 1.76 | 1.84 |
| Y18–Y27 | 3.601 | 1 | 0.092 | 1.84 | 1.76 |
| Y2–Y31 | 3.606 | 1 | 0.092 | 1.77 | 1.84 |
| Y14–Y16 | 3.610 | 1 | 0.093 | 1.77 | 1.84 |
| Y23–Y25 | 3.615 | 1 | 0.096 | 1.88 | 1.74 |
| Y14–Y3 | 3.616 | 1 | 0.094 | 1.77 | 1.84 |
| Y10–Y12 | 3.617 | 1 | 0.096 | 1.84 | 1.77 |
| Y12–Y13 | 3.617 | 1 | 0.093 | 1.77 | 1.84 |
| Y15–Y27 | 3.619 | 1 | 0.094 | 1.85 | 1.77 |
| Y25–Y26 | 3.619 | 1 | 0.094 | 1.77 | 1.85 |
| Y1–Y39 | 3.626 | 1 | 0.094 | 1.85 | 1.78 |
| Y27–Y29 | 3.626 | 1 | 0.093 | 1.78 | 1.85 |
| Y5–Y8 | 3.627 | 1 | 0.097 | 1.78 | 1.85 |
| Y37–Y39 | 3.631 | 1 | 0.093 | 1.85 | 1.78 |
| Y17–Y20 | 3.632 | 1 | 0.097 | 1.78 | 1.85 |
| Y30–Y34 | 3.646 | 1 | 0.094 | 1.79 | 1.86 |
| Y24–Y25 | 3.658 | 1 | 0.091 | 1.87 | 1.79 |
| Y10–Y21 | 3.663 | 1 | 0.097 | 1.79 | 1.87 |
| Y11–Y12 | 3.663 | 1 | 0.091 | 1.87 | 1.79 |
| Y23–Y9 | 3.667 | 1 | 0.097 | 1.80 | 1.87 |
| Y35–Y36 | 3.677 | 1 | 0.100 | 1.80 | 1.88 |
| Y38–Y39 | 3.681 | 1 | 0.094 | 1.88 | 1.80 |
| Y22–Y35 | 3.687 | 1 | 0.102 | 1.88 | 1.81 |
| Y21–Y37 | 3.696 | 1 | 0.096 | 1.88 | 1.81 |
| Y37–Y9 | 3.702 | 1 | 0.097 | 1.81 | 1.89 |
| Y5–Y7 | 3.707 | 1 | 0.093 | 1.82 | 1.89 |
| Y30–Y32 | 3.709 | 1 | 0.090 | 1.82 | 1.89 |
| Y11–Y25 | 3.713 | 1 | 0.094 | 1.86 | 1.86 |
| Y26–Y39 | 3.713 | 1 | 0.093 | 1.86 | 1.86 |
| Y20–Y8 | 3.715 | 1 | 0.103 | 1.86 | 1.86 |
| Y12–Y24 | 3.716 | 1 | 0.094 | 1.86 | 1.86 |
| Y13–Y39 | 3.716 | 1 | 0.093 | 1.86 | 1.86 |
| Y17–Y19 | 3.717 | 1 | 0.093 | 1.82 | 1.90 |
| Y19–Y30 | 3.717 | 1 | 0.095 | 1.86 | 1.86 |
| Y13–Y26 | 3.721 | 1 | 0.110 | 1.86 | 1.86 |
| Y17–Y31 | 3.726 | 1 | 0.092 | 1.86 | 1.86 |
| Y5–Y6 | 3.727 | 1 | 0.092 | 1.86 | 1.86 |
| Y25–Y38 | 3.728 | 1 | 0.094 | 1.86 | 1.86 |
| Y12–Y38 | 3.731 | 1 | 0.094 | 1.87 | 1.87 |
| Y30–Y7 | 3.731 | 1 | 0.095 | 1.87 | 1.87 |
| Y33–Y8 | 3.733 | 1 | 0.103 | 1.94 | 1.79 |
| Y35–Y9 | 3.736 | 1 | 0.075 | 1.87 | 1.87 |
| Y20–Y33 | 3.739 | 1 | 0.101 | 1.79 | 1.94 |
| Y10–Y37 | 3.742 | 1 | 0.106 | 1.87 | 1.87 |
| Y19–Y5 | 3.742 | 1 | 0.094 | 1.87 | 1.87 |
| Y17–Y7 | 3.743 | 1 | 0.094 | 1.87 | 1.87 |
| Y17–Y32 | 3.745 | 1 | 0.093 | 1.87 | 1.87 |
| Y11–Y39 | 3.746 | 1 | 0.093 | 1.87 | 1.87 |
| Y18–Y5 | 3.747 | 1 | 0.092 | 1.87 | 1.87 |
| Y19–Y7 | 3.747 | 1 | 0.111 | 1.87 | 1.87 |
| Y24–Y39 | 3.749 | 1 | 0.093 | 1.87 | 1.87 |
| Y21–Y35 | 3.751 | 1 | 0.075 | 1.88 | 1.88 |
| Y32–Y5 | 3.751 | 1 | 0.094 | 1.88 | 1.88 |
| Y17–Y18 | 3.754 | 1 | 0.092 | 1.88 | 1.88 |
| Y18–Y6 | 3.756 | 1 | 0.107 | 1.88 | 1.88 |
| Y30–Y31 | 3.756 | 1 | 0.093 | 1.88 | 1.88 |
| Y14–Y29 | 3.760 | 1 | 0.094 | 1.88 | 1.88 |
| Y27–Y3 | 3.761 | 1 | 0.094 | 1.88 | 1.88 |
| Y27–Y4 | 3.761 | 1 | 0.094 | 1.88 | 1.88 |
| Y14–Y15 | 3.762 | 1 | 0.094 | 1.88 | 1.88 |
| Y16–Y27 | 3.762 | 1 | 0.094 | 1.88 | 1.88 |
| Y2–Y29 | 3.763 | 1 | 0.094 | 1.88 | 1.88 |
| Y14–Y4 | 3.763 | 1 | 0.094 | 1.88 | 1.88 |
| Y23–Y37 | 3.763 | 1 | 0.106 | 1.88 | 1.88 |
| Y1–Y12 | 3.764 | 1 | 0.093 | 1.88 | 1.88 |
| Y1–Y25 | 3.764 | 1 | 0.093 | 1.88 | 1.88 |
| Y2–Y3 | 3.765 | 1 | 0.095 | 1.88 | 1.88 |
| Y17–Y30 | 3.765 | 1 | 0.073 | 1.88 | 1.88 |
| Y30–Y5 | 3.765 | 1 | 0.073 | 1.88 | 1.88 |
| Y12–Y25 | 3.766 | 1 | 0.073 | 1.88 | 1.88 |
| Y30–Y6 | 3.766 | 1 | 0.093 | 1.88 | 1.88 |
| Y15–Y2 | 3.768 | 1 | 0.095 | 1.88 | 1.88 |
| Y16–Y4 | 3.768 | 1 | 0.109 | 1.88 | 1.88 |
| Y11–Y38 | 3.769 | 1 | 0.108 | 1.88 | 1.88 |
| Y16–Y2 | 3.770 | 1 | 0.094 | 1.89 | 1.89 |
| Y14–Y27 | 3.771 | 1 | 0.070 | 1.89 | 1.89 |
| Y18–Y31 | 3.771 | 1 | 0.107 | 1.89 | 1.89 |
| Y28–Y3 | 3.771 | 1 | 0.109 | 1.89 | 1.89 |
| Y24–Y38 | 3.772 | 1 | 0.108 | 1.89 | 1.89 |
| Y12–Y26 | 3.773 | 1 | 0.092 | 1.89 | 1.89 |
| Y13–Y25 | 3.773 | 1 | 0.092 | 1.89 | 1.89 |
| Y14–Y28 | 3.773 | 1 | 0.094 | 1.89 | 1.89 |
| Y27–Y28 | 3.773 | 1 | 0.094 | 1.89 | 1.89 |
| Y15–Y28 | 3.776 | 1 | 0.109 | 1.89 | 1.89 |
| Y29–Y4 | 3.776 | 1 | 0.109 | 1.89 | 1.89 |
| Y2–Y27 | 3.780 | 1 | 0.070 | 1.89 | 1.89 |
| Y12–Y39 | 3.785 | 1 | 0.074 | 1.89 | 1.89 |
| Y32–Y7 | 3.789 | 1 | 0.109 | 1.89 | 1.89 |
| Y14–Y2 | 3.790 | 1 | 0.070 | 1.90 | 1.90 |
| Y25–Y39 | 3.790 | 1 | 0.074 | 1.90 | 1.90 |
| Y15–Y3 | 3.795 | 1 | 0.110 | 1.90 | 1.90 |
| Y16–Y29 | 3.797 | 1 | 0.109 | 1.90 | 1.90 |
| Y22–Y9 | 3.799 | 1 | 0.089 | 1.98 | 1.82 |
| Y20–Y34 | 3.801 | 1 | 0.094 | 1.90 | 1.90 |
| Y11–Y24 | 3.802 | 1 | 0.106 | 1.90 | 1.90 |
| Y19–Y32 | 3.805 | 1 | 0.109 | 1.90 | 1.90 |
| Y1–Y26 | 3.810 | 1 | 0.109 | 1.91 | 1.91 |
| Y1–Y13 | 3.810 | 1 | 0.109 | 1.91 | 1.91 |
| Y17–Y5 | 3.810 | 1 | 0.072 | 1.91 | 1.91 |
| Y31–Y6 | 3.815 | 1 | 0.107 | 1.91 | 1.91 |
| Y21–Y36 | 3.823 | 1 | 0.088 | 1.84 | 1.99 |
| Y34–Y8 | 3.828 | 1 | 0.095 | 1.91 | 1.91 |
| Y23–Y35 | 3.832 | 1 | 0.091 | 1.88 | 1.95 |
| Y10–Y23 | 3.837 | 1 | 0.098 | 1.92 | 1.92 |
| Y10–Y35 | 3.844 | 1 | 0.091 | 1.88 | 1.96 |
| Y21–Y9 | 3.860 | 1 | 0.071 | 1.93 | 1.93 |
| Y36–Y9 | 3.894 | 1 | 0.092 | 1.99 | 1.91 |
| Y21–Y22 | 3.899 | 1 | 0.092 | 1.91 | 1.99 |
| Sr1–Al3 | 3.451 | 1 | 0.094 | 1.62 | 1.83 |
| Sr5–Al11 | 3.452 | 1 | 0.094 | 1.62 | 1.83 |
| Sr1–Al7 | 3.512 | 1 | 0.088 | 1.62 | 1.90 |
| Sr5–Al7 | 3.526 | 1 | 0.087 | 1.62 | 1.90 |
| Sr1–Y8 | 3.607 | 1 | 0.060 | 1.77 | 1.84 |
| Sr5–Y20 | 3.616 | 1 | 0.060 | 1.77 | 1.84 |
| Sr4–Y10 | 3.627 | 1 | 0.067 | 1.78 | 1.85 |
| Sr4–Y23 | 3.630 | 1 | 0.067 | 1.78 | 1.85 |
| Sr1–Y7 | 3.692 | 1 | 0.066 | 1.77 | 1.92 |
| Sr5–Y19 | 3.699 | 1 | 0.066 | 1.78 | 1.92 |
| Sr7–Y22 | 3.739 | 1 | 0.058 | 1.83 | 1.91 |
| Sr5–Y33 | 3.748 | 1 | 0.051 | 1.84 | 1.91 |
| Sr1–Y33 | 3.770 | 1 | 0.051 | 1.85 | 1.92 |
| Sr9–Y36 | 3.796 | 1 | 0.055 | 1.82 | 1.97 |
| Sr5–Y8 | 3.843 | 1 | 0.071 | 1.81 | 2.04 |
| Sr1–Y20 | 3.853 | 1 | 0.071 | 1.81 | 2.04 |
| Sr6–Y20 | 3.870 | 1 | 0.066 | 1.82 | 2.05 |
| Sr3–Y36 | 3.891 | 1 | 0.063 | 1.83 | 2.06 |
| Sr6–Y8 | 3.895 | 1 | 0.065 | 1.83 | 2.06 |
| Sr4–Y36 | 3.899 | 1 | 0.062 | 1.83 | 2.07 |
| Sr2–Y34 | 3.901 | 1 | 0.065 | 1.83 | 2.07 |
| Sr6–Y33 | 3.901 | 1 | 0.057 | 1.83 | 2.07 |
| Sr3–Y22 | 3.903 | 1 | 0.064 | 1.83 | 2.07 |
| Sr4–Y22 | 3.908 | 1 | 0.063 | 1.80 | 2.11 |
| Sr1–Y34 | 3.913 | 1 | 0.071 | 1.80 | 2.11 |
| Sr5–Y34 | 3.923 | 1 | 0.070 | 1.80 | 2.12 |
| Sr8–Y34 | 3.943 | 1 | 0.064 | 1.81 | 2.13 |
| Sr4–Y9 | 3.945 | 1 | 0.067 | 1.81 | 2.13 |
| Sr4–Y21 | 3.947 | 1 | 0.066 | 1.82 | 2.13 |
| Sr7–Y21 | 3.975 | 1 | 0.062 | 1.83 | 2.15 |
| Sr9–Y9 | 4.013 | 1 | 0.062 | 1.85 | 2.17 |
| Sr9–Y22 | 4.023 | 1 | 0.057 | 1.85 | 2.17 |
| Sr8–Y20 | 4.024 | 1 | 0.063 | 1.81 | 2.21 |
| Sr2–Y8 | 4.033 | 1 | 0.063 | 1.81 | 2.22 |
| Sr7–Y35 | 4.037 | 1 | 0.063 | 1.86 | 2.18 |
| Sr4–Y35 | 4.045 | 1 | 0.059 | 1.86 | 2.18 |
| Sr9–Y35 | 4.071 | 1 | 0.062 | 1.83 | 2.24 |
| Sr7–Y36 | 4.077 | 1 | 0.059 | 1.88 | 2.20 |
| Sr2–Y33 | 4.088 | 1 | 0.062 | 1.84 | 2.25 |
| Sr3–Y21 | 4.142 | 1 | 0.058 | 1.86 | 2.28 |
| Sr3–Y9 | 4.162 | 1 | 0.057 | 1.87 | 2.29 |
| Sr8–Y33 | 4.212 | 1 | 0.062 | 1.81 | 2.40 |
| Sr8–Y36 | 4.240 | 1 | 0.063 | 1.82 | 2.42 |
| Sr8–Y22 | 4.244 | 1 | 0.062 | 1.82 | 2.42 |
| Sr2–Y36 | 4.309 | 1 | 0.058 | 1.90 | 2.41 |
| Sr6–Y22 | 4.477 | 1 | 0.055 | 1.93 | 2.55 |
| Sr2–Sr8 | 3.673 | 1 | 0.049 | 1.84 | 1.84 |
| Sr3–Sr8 | 3.694 | 1 | 0.046 | 1.85 | 1.85 |
| Sr3–Sr7 | 3.734 | 1 | 0.050 | 1.87 | 1.87 |
| Sr3–Sr9 | 3.756 | 1 | 0.049 | 1.88 | 1.88 |
| Sr6–Sr8 | 3.793 | 1 | 0.047 | 1.90 | 1.90 |
| Sr3–Sr4 | 3.823 | 1 | 0.045 | 1.91 | 1.91 |
| Sr2–Sr7 | 3.838 | 1 | 0.043 | 1.92 | 1.92 |
| Sr1–Sr5 | 3.852 | 1 | 0.038 | 1.93 | 1.93 |
| Sr7–Sr9 | 3.861 | 1 | 0.047 | 1.93 | 1.93 |
| Sr2–Sr6 | 3.894 | 1 | 0.048 | 1.95 | 1.95 |
| Sr1–Sr8 | 3.917 | 1 | 0.046 | 1.96 | 1.96 |
| Sr4–Sr9 | 3.948 | 1 | 0.044 | 1.97 | 1.97 |
| Sr6–Sr7 | 3.973 | 1 | 0.044 | 1.99 | 1.99 |
| Sr2–Sr5 | 3.981 | 1 | 0.045 | 1.99 | 1.99 |
| Sr1–Sr2 | 3.986 | 1 | 0.048 | 1.99 | 1.99 |
| Sr4–Sr7 | 3.987 | 1 | 0.046 | 1.99 | 1.99 |
| Sr3–Sr6 | 4.030 | 1 | 0.044 | 2.02 | 2.02 |
| Sr6–Sr9 | 4.033 | 1 | 0.041 | 2.02 | 2.02 |
| Sr7–Sr8 | 4.060 | 1 | 0.044 | 2.03 | 2.03 |
| Sr5–Sr8 | 4.061 | 1 | 0.050 | 2.07 | 1.99 |
| Sr2–Sr9 | 4.124 | 1 | 0.046 | 2.06 | 2.06 |
| Sr8–Sr9 | 4.124 | 1 | 0.045 | 2.06 | 2.06 |
| Sr5–Sr6 | 4.163 | 1 | 0.051 | 2.08 | 2.08 |
| Sr1–Sr6 | 4.168 | 1 | 0.050 | 2.08 | 2.08 |
| Sr2–Sr4 | 4.210 | 1 | 0.049 | 2.10 | 2.10 |
| Sr4–Sr6 | 4.215 | 1 | 0.048 | 2.11 | 2.11 |
| Sr2–Sr3 | 4.307 | 1 | 0.045 | 2.07 | 2.24 |
| Sr3–Sr5 | 4.382 | 1 | 0.044 | 2.32 | 2.06 |
| Sr5–Sr9 | 4.432 | 1 | 0.044 | 2.08 | 2.35 |
| Sr1–Sr7 | 4.476 | 1 | 0.044 | 2.06 | 2.42 |

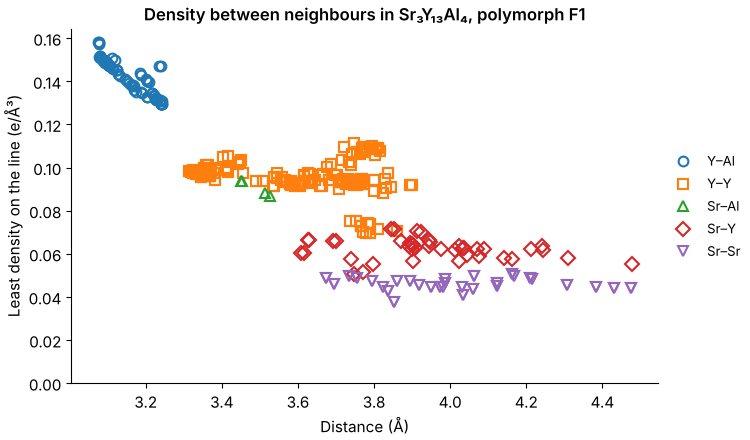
Ordering F1-6 (P1). The least electron density on the straight line between each pair of neighbours, against their distance.

This is the density in e/Å³ along the densest contact of each pair of elements, against the share of the way from the first atom to the second.

| Share | Y–Al, 3.08 Å | Y–Y, 3.75 Å | Sr–Al, 3.45 Å | Sr–Y, 3.85 Å | Sr–Sr, 4.16 Å |
| --- | --- | --- | --- | --- | --- |
| 0.15 | 6.63 | 4.07 | 4.53 | 3.47 | 2.93 |
| 0.20 | 3.31 | 1.89 | 2.28 | 1.64 | 1.26 |
| 0.25 | 1.71 | 0.752 | 1.09 | 0.673 | 0.467 |
| 0.30 | 0.802 | 0.309 | 0.474 | 0.266 | 0.175 |
| 0.35 | 0.385 | 0.165 | 0.214 | 0.124 | 0.0832 |
| 0.40 | 0.221 | 0.123 | 0.12 | 0.0815 | 0.0576 |
| 0.45 | 0.167 | 0.113 | 0.0947 | 0.072 | 0.0515 |
| 0.50 | 0.159 | 0.111 | 0.0974 | 0.0722 | 0.0506 |
| 0.55 | 0.169 | 0.113 | 0.113 | 0.0763 | 0.0513 |
| 0.60 | 0.186 | 0.123 | 0.135 | 0.0874 | 0.0568 |
| 0.65 | 0.207 | 0.165 | 0.162 | 0.124 | 0.0807 |
| 0.70 | 0.235 | 0.309 | 0.192 | 0.25 | 0.169 |
| 0.75 | 0.321 | 0.752 | 0.239 | 0.647 | 0.456 |
| 0.80 | 0.813 | 1.89 | 0.46 | 1.72 | 1.25 |
| 0.85 | 3.63 | 4.07 | 2.03 | 3.86 | 2.92 |

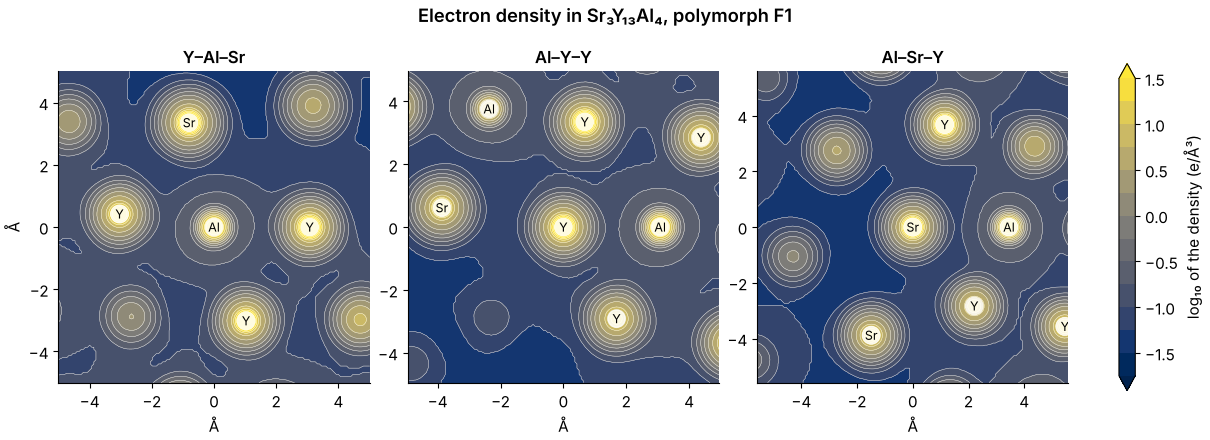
Ordering F1-6 (P1). The density of all electrons in planes through Y–Al–Sr, Al–Y–Y and Al–Sr–Y, with contours a quarter of a decade apart. Atoms within 0.35 Å of a plane are labelled.

The electron localisation function, ELF, is near 1 where electrons pair, 0.5 in a uniform gas, and near 0 between closed shells. It was found from the smooth valence orbitals on a grid of 54×54×160 points, so it is only qualitative near a nucleus, and means nothing inside the cores. These are its values along the same lines.

| Share | Y–Al | Y–Y | Sr–Al | Sr–Y | Sr–Sr |
| --- | --- | --- | --- | --- | --- |
| 0.25 | 0.64 | 0.49 | 0.84 | 0.74 | 0.66 |
| 0.30 | 0.50 | 0.24 | 0.62 | 0.36 | 0.24 |
| 0.35 | 0.28 | 0.11 | 0.23 | 0.10 | 0.07 |
| 0.40 | 0.13 | 0.16 | 0.08 | 0.08 | 0.09 |
| 0.45 | 0.14 | 0.32 | 0.10 | 0.18 | 0.22 |
| 0.50 | 0.28 | 0.39 | 0.26 | 0.28 | 0.32 |
| 0.55 | 0.49 | 0.32 | 0.49 | 0.23 | 0.22 |
| 0.60 | 0.62 | 0.17 | 0.64 | 0.11 | 0.09 |
| 0.65 | 0.66 | 0.11 | 0.69 | 0.08 | 0.07 |
| 0.70 | 0.63 | 0.24 | 0.69 | 0.21 | 0.22 |
| 0.75 | 0.51 | 0.49 | 0.61 | 0.49 | 0.65 |

| Pair | Mean ELF where the density is least |
| --- | --- |
| Y–Al | 0.21 |
| Y–Y | 0.23 |
| Sr–Al | 0.13 |
| Sr–Y | 0.20 |
| Sr–Sr | 0.18 |

Only the outer shell of Al counts in this ELF, which raises it beside that element even where a bond is ionic. A high value there doesn't show covalent bonding.

Its maxima above 0.6 that lie over 0.45 Å from every nucleus mark bonding pairs, lone pairs, or the closed outer shell of an anion or a cation. One this close to a heavy atom can lie inside its core. In a void with almost no density the function is unreliable. This is the highest beside each site.

| Nearest site | ELF | Fractional position | Distance (Å) | Next nearest | Its distance (Å) |
| --- | --- | --- | --- | --- | --- |
| Sr4 | 0.89 | 0.056 0.389 0.438 | 0.69 | Sr3 | 3.13 |
| Sr7 | 0.89 | 0.481 0.519 0.462 | 0.68 | Y35 | 3.40 |
| Sr3 | 0.89 | 0.852 0.130 0.469 | 0.68 | Sr9 | 3.44 |
| Sr8 | 0.89 | 0.519 0.833 0.550 | 0.70 | Sr7 | 3.40 |
| Sr6 | 0.89 | 0.907 0.611 0.562 | 0.69 | Sr9 | 3.44 |
| Sr9 | 0.89 | 0.167 0.833 0.512 | 0.68 | Sr8 | 3.73 |
| Sr2 | 0.89 | 0.167 0.204 0.556 | 0.70 | Sr6 | 3.59 |
| Sr1 | 0.89 | 0.333 0.593 0.619 | 0.69 | Sr8 | 3.48 |
| Sr5 | 0.89 | 0.926 0.000 0.619 | 0.69 | Y33 | 3.46 |
| Y33 | 0.84 | 0.741 0.407 0.694 | 2.18 | Y20 | 2.19 |
| Y3 | 0.84 | 0.981 0.315 0.038 | 2.17 | Y15 | 2.18 |
| Y5 | 0.84 | 0.907 0.241 0.788 | 2.16 | Y32 | 2.17 |
| Y22 | 0.84 | 0.574 0.907 0.381 | 2.08 | Y36 | 2.12 |
| Y17 | 0.84 | 0.574 0.574 0.788 | 2.16 | Y32 | 2.18 |
| Y15 | 0.84 | 0.648 0.648 0.038 | 2.16 | Y14 | 2.18 |
| Y2 | 0.84 | 0.685 0.019 0.969 | 2.15 | Y29 | 2.19 |
| Y19 | 0.83 | 0.241 0.907 0.788 | 2.14 | Y30 | 2.15 |
| Y14 | 0.83 | 0.352 0.352 0.969 | 2.15 | Y29 | 2.18 |
| Y35 | 0.83 | 0.259 0.593 0.319 | 2.17 | Y10 | 2.24 |
| Y9 | 0.83 | 0.926 0.926 0.312 | 2.13 | Y23 | 2.17 |
| Y27 | 0.83 | 0.019 0.685 0.969 | 2.15 | Y16 | 2.18 |
| Y24 | 0.83 | 0.426 0.426 0.219 | 2.13 | Y38 | 2.17 |
| Y38 | 0.83 | 0.093 0.759 0.219 | 2.15 | Y11 | 2.16 |
| Y21 | 0.83 | 0.593 0.259 0.312 | 2.13 | Y37 | 2.17 |
| Y1 | 0.83 | 0.130 0.130 0.144 | 2.15 | Y26 | 2.15 |
| Y39 | 0.83 | 0.759 0.093 0.212 | 2.12 | Y11 | 2.19 |
| Y30 | 0.82 | 0.519 0.185 0.869 | 2.17 | Y31 | 2.23 |
| Y6 | 0.82 | 0.537 0.204 0.856 | 2.18 | Y31 | 2.18 |
| Al11 | 0.82 | 0.685 0.019 0.788 | 1.35 | Y32 | 2.66 |
| Al12 | 0.82 | 0.315 0.981 0.219 | 1.34 | Y39 | 2.65 |
| Al8 | 0.81 | 0.778 0.778 0.250 | 1.34 | Y23 | 2.62 |
| Al3 | 0.81 | 0.352 0.352 0.788 | 1.36 | Y5 | 2.64 |
| Al7 | 0.81 | 0.019 0.685 0.788 | 1.35 | Y19 | 2.65 |
| Y31 | 0.81 | 0.870 0.870 0.856 | 2.14 | Y18 | 2.17 |
| Al4 | 0.81 | 0.093 0.444 0.250 | 1.27 | Y25 | 2.57 |
| Al1 | 0.80 | 0.315 0.667 0.075 | 1.30 | Y26 | 2.51 |
| Y23 | 0.80 | 0.093 0.759 0.394 | 2.60 | Y9 | 2.68 |
| Al6 | 0.80 | 0.796 0.463 0.956 | 1.21 | Y16 | 2.63 |
| Al10 | 0.80 | 0.463 0.796 0.962 | 1.36 | Y16 | 2.64 |
| Al2 | 0.80 | 0.130 0.130 0.956 | 1.20 | Y4 | 2.64 |
| Al9 | 0.80 | 0.463 0.130 0.106 | 1.23 | Y28 | 2.59 |
| Al5 | 0.80 | 0.796 0.796 0.106 | 1.23 | Y15 | 2.58 |
| Y7 | 0.80 | 0.407 0.741 0.694 | 2.17 | Y34 | 2.25 |
| Y10 | 0.79 | 0.426 0.426 0.394 | 2.60 | Y21 | 2.65 |
| Y36 | 0.74 | 0.241 0.204 0.381 | 2.18 | Y9 | 2.24 |
| Y25 | 0.74 | 0.907 0.667 0.175 | 0.55 | Al5 | 2.83 |
| Y12 | 0.73 | 0.333 0.241 0.175 | 0.57 | Al9 | 2.82 |
| Y34 | 0.69 | 0.463 0.093 0.619 | 2.26 | Y33 | 2.26 |
| Y20 | 0.64 | 0.759 0.759 0.619 | 2.21 | Sr5 | 2.40 |
| Y8 | 0.62 | 0.093 0.426 0.612 | 2.37 | Sr6 | 2.40 |

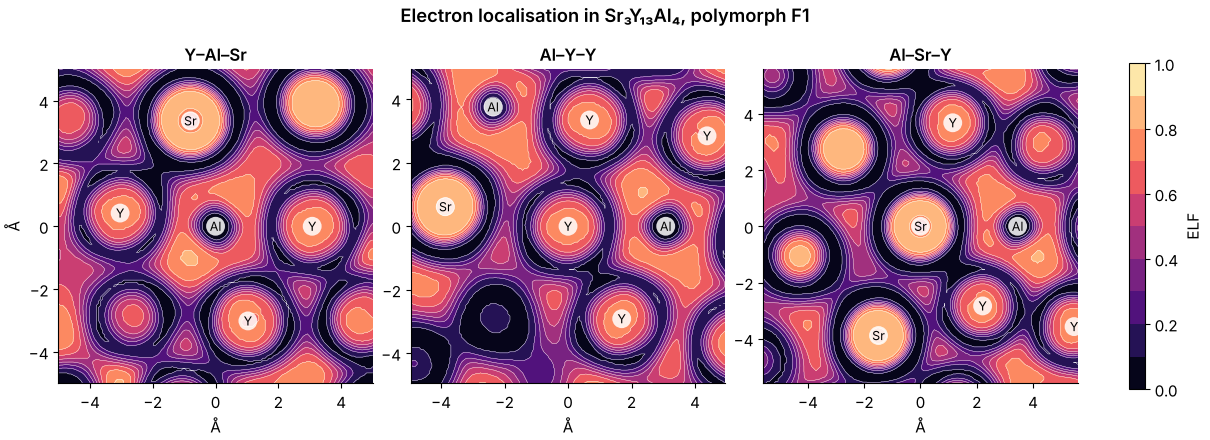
Ordering F1-6 (P1). The electron localisation function of the valence electrons in planes through Y–Al–Sr, Al–Y–Y and Al–Sr–Y. Atoms within 0.35 Å of a plane are labelled, and values inside their cores mean nothing. Any specks or ragged edges where the density is low are numerical noise.

VASP averages an electron's electrostatic energy in the smooth density over a small sphere round each nucleus. Between atoms of one element, a lower energy tends to bind the core electrons more tightly. It isn't a core level, which also feels exchange and correlation, and the true shape of the atom's own shells inside its sphere. So calculated core levels can split by more or less. These are VASP's values in eV, with the atoms in order of atomic number.

```
 average (electrostatic) potential at core
       1 -79.2621       2 -79.2498       3 -79.2304       4 -79.2876       5 -79.2589
       6 -79.2507       7 -79.2396       8 -79.2772       9 -79.2581      10 -79.2453
      11 -79.2209      12 -79.2710      13 -63.1745      14 -63.5695      15 -63.6276
      16 -63.2472      17 -63.1752      18 -63.5653      19 -63.6058      20 -63.5122
      21 -63.6191      22 -41.2538      23 -41.5642      24 -41.2551      25 -41.2597
      26 -41.5092      27 -41.2782      28 -41.2388      29 -41.5907      30 -41.8154
      31 -41.3888      32 -41.2615      33 -41.5127      34 -41.2617      35 -41.5612
      36 -41.2529      37 -41.2485      38 -41.5003      39 -41.2686      40 -41.2511
      41 -41.5796      42 -41.8160      43 -41.9866      44 -41.3850      45 -41.2545
      46 -41.5086      47 -41.2591      48 -41.5643      49 -41.2398      50 -41.2524
      51 -41.5305      52 -41.2911      53 -41.1825      54 -42.0241      55 -41.5600
      56 -41.7362      57 -41.9949      58 -41.2070      59 -41.2170      60 -41.4929
```

| Site | Energy at the core (eV) | Below the element's mean (eV) | Madelung potential of the Bader charges (V) |
| --- | --- | --- | --- |
| Sr1 | -63.175 | -0.28 | -0.96 |
| Sr2 | -63.569 | +0.11 | +6.93 |
| Sr3 | -63.628 | +0.17 | +6.38 |
| Sr4 | -63.247 | -0.21 | +1.64 |
| Sr5 | -63.175 | -0.28 | -0.88 |
| Sr6 | -63.565 | +0.11 | +6.43 |
| Sr7 | -63.606 | +0.15 | +6.98 |
| Sr8 | -63.512 | +0.06 | +5.55 |
| Sr9 | -63.619 | +0.16 | +6.45 |
| Y1 | -41.254 | -0.19 | -6.75 |
| Y2 | -41.564 | +0.12 | -10.12 |
| Y3 | -41.255 | -0.19 | -5.58 |
| Y4 | -41.260 | -0.19 | -5.34 |
| Y5 | -41.509 | +0.06 | -12.29 |
| Y6 | -41.278 | -0.17 | -6.84 |
| Y7 | -41.239 | -0.21 | -6.84 |
| Y8 | -41.591 | +0.15 | -2.62 |
| Y9 | -41.815 | +0.37 | -4.26 |
| Y10 | -41.389 | -0.06 | -7.33 |
| Y11 | -41.261 | -0.18 | -9.38 |
| Y12 | -41.513 | +0.07 | -12.88 |
| Y13 | -41.262 | -0.18 | -7.13 |
| Y14 | -41.561 | +0.12 | -10.15 |
| Y15 | -41.253 | -0.19 | -5.55 |
| Y16 | -41.248 | -0.20 | -5.23 |
| Y17 | -41.500 | +0.06 | -12.36 |
| Y18 | -41.269 | -0.18 | -6.60 |
| Y19 | -41.251 | -0.19 | -6.89 |
| Y20 | -41.580 | +0.13 | -2.35 |
| Y21 | -41.816 | +0.37 | -4.62 |
| Y22 | -41.987 | +0.54 | +8.14 |
| Y23 | -41.385 | -0.06 | -7.30 |
| Y24 | -41.255 | -0.19 | -9.26 |
| Y25 | -41.509 | +0.06 | -12.87 |
| Y26 | -41.259 | -0.19 | -7.10 |
| Y27 | -41.564 | +0.12 | -10.16 |
| Y28 | -41.240 | -0.21 | -5.37 |
| Y29 | -41.252 | -0.19 | -5.41 |
| Y30 | -41.531 | +0.09 | -12.47 |
| Y31 | -41.291 | -0.15 | -6.97 |
| Y32 | -41.182 | -0.26 | -7.32 |
| Y33 | -42.024 | +0.58 | +2.90 |
| Y34 | -41.560 | +0.12 | -1.83 |
| Y35 | -41.736 | +0.29 | -5.58 |
| Y36 | -41.995 | +0.55 | +8.04 |
| Y37 | -41.207 | -0.24 | -8.05 |
| Y38 | -41.217 | -0.23 | -7.77 |
| Y39 | -41.493 | +0.05 | -12.98 |
| Al1 | -79.262 | +0.01 | +12.38 |
| Al2 | -79.250 | 0.00 | +12.88 |
| Al3 | -79.230 | -0.02 | +10.07 |
| Al4 | -79.288 | +0.03 | +9.23 |
| Al5 | -79.259 | 0.00 | +12.36 |
| Al6 | -79.251 | 0.00 | +12.76 |
| Al7 | -79.240 | -0.01 | +11.12 |
| Al8 | -79.277 | +0.02 | +8.37 |
| Al9 | -79.258 | 0.00 | +12.37 |
| Al10 | -79.245 | -0.01 | +12.85 |
| Al11 | -79.221 | -0.03 | +9.97 |
| Al12 | -79.271 | +0.02 | +8.39 |

The Madelung potentials are Ewald sums over point charges at the other nuclei. A higher one binds electrons more tightly, but it leaves out the atom's own charge and the shapes of its neighbours, so it need not follow small shifts. Their energy, E = ½ Σ qV, is -4.11 eV per atom with the Bader charges.

### Means over the orderings

The weights are scaled to add to one: 0.949 and 0.051. The spread is the weighted standard deviation.

| Element | Bader charge (e) | Spread between orderings (e) | Volume (Å³) |
| --- | --- | --- | --- |
| Sr | +0.607 | 0.025 | 35.29 |
| Y | +0.642 | 0.006 | 27.66 |
| Al | -2.170 | 0.005 | 39.09 |

| Pair | Distance (Å) | Least density (e/Å³) | Orderings that have it |
| --- | --- | --- | --- |
| Y–Al | 3.158 | 0.141 | F1-1 (C2/m) and F1-6 (P1) |
| Y–Y | 3.614 | 0.095 | F1-1 (C2/m) and F1-6 (P1) |
| Sr–Y | 3.993 | 0.062 | F1-1 (C2/m) and F1-6 (P1) |
| Sr–Sr | 4.019 | 0.047 | F1-1 (C2/m) and F1-6 (P1) |
| Sr–Al | 3.485 | 0.091 | F1-6 (P1) |

Maxima of the density away from the nuclei hold 0.074 electrons per atom, which are counted for no atom.

## Elastic constants of Sr3Y13Al4, polymorph F1

The elastic tensor says how hard the crystal is to deform in each way, and so whether it is mechanically stable, how stiff a polycrystal or a film of it would be, and how fast sound travels in it. It is found here by straining the cell a little, relaxing the atoms and reading the stress.

This polymorph has several orderings, and the values are for one of them: F1-1, 20 atoms in C2/m, standing for 95% of the weight at 300 K.

### The set-up

The calculations are in VASP, with the projector augmented-wave method, plane waves up to 600 eV and r²SCAN+rVV10. The cell has 20 atoms, and its k-mesh is 11×7×2, centred on Γ. Since it is treated as a metal, as this cell has no gap at rest in this functional without spin polarisation, the levels are filled by linear tetrahedra, without Blöchl's correction and ignoring SIGMA, and the strains are twice the usual ones. Both lessen the swing of the shear constants with the mesh. There is no spin polarisation or spin–orbit coupling. Every distorted cell keeps that mesh and the same Fourier grids, of which the finer is 80×144×540, so that the errors of the grids cancel between cells. VASP calculates one fixed geometry at a time, which is called a point, and a quasi-Newton optimiser outside it moves the atoms between points, with a first guess at the curvatures that it corrects as it goes. The first point of a run starts from rough orbitals in PBE.

These settings move the minimum a little, so the cell was relaxed again, from where an earlier relaxation had ended, and then the atoms alone. The points' volumes were 634.96, 647.74, 634.83, 634.87, 634.87, 634.87 and 634.87 Å³. The second is a deliberate change, which tests the stress against the energy. A soft crystal's stress depends strongly on where its atoms sit, so the limit on forces is 3 meV/Å, or 6 after eight points. VASP's input for the last of these points was:

```
ENCUT = 600
PREC = Normal
LASPH = True
GGA_COMPAT = False
LMAXMIX = 6
LREAL = False
ISIF = 2
ALGO = Normal
EDIFF = 1e-06
NELM = 100
NELMIN = 5
NBANDS = 111
ISMEAR = -4
SIGMA = 0.03
NGXF = 80
NGYF = 144
NGZF = 540
NGX = 24
NGY = 48
NGZ = 180
AMIX = 0.4
AMIX_MAG = 0.6
BMIX_MAG = 0.3
AMIN = 0.1
METAGGA = R2SCAN
LUSE_VDW = True
IVDW_NL = 2
BPARAM = 11.95
CPARAM = 0.0093
```

At the first point the electrons settled in these cycles, whose columns are the step, the energy in eV, its change, the change of the band energy, the number of evaluations, and the residuals of the orbitals and of the density:

```
DAV:   1    -0.985009914225E+03   -0.98501E+03   -0.48398E+03 31456   0.116E+02    0.112E+02
DAV:   2    -0.250447226347E+04   -0.15195E+04   -0.43650E+04 28112   0.169E+02    0.317E+02
DAV:   3    -0.671200321660E+03    0.18333E+04   -0.31240E+03 25280   0.142E+02    0.267E+02
DAV:   4    -0.746581977790E+03   -0.75382E+02   -0.78868E+02 25488   0.495E+01    0.110E+02
DAV:   5    -0.356569367651E+03    0.39001E+03   -0.45339E+03 28312   0.491E+01    0.881E+01
DAV:   6    -0.374156141902E+03   -0.17587E+02   -0.10320E+03 23928   0.501E+01    0.739E+01
DAV:   7    -0.370971828447E+03    0.31843E+01   -0.99722E+01 24016   0.140E+01    0.668E+01
DAV:   8    -0.367153521264E+03    0.38183E+01   -0.12492E+01 24464   0.624E+00    0.623E+01
DAV:   9    -0.366469703360E+03    0.68382E+00   -0.86705E-01 24728   0.175E+00    0.630E+01
DAV:  10    -0.368083899500E+03   -0.16142E+01   -0.20130E-01 23432   0.845E-01    0.644E+01
DAV:  11    -0.356274700434E+03    0.11809E+02   -0.65985E+00 22904   0.435E+00    0.501E+01
DAV:  12    -0.350961947680E+03    0.53128E+01   -0.80977E+00 24424   0.430E+00    0.395E+01
DAV:  13    -0.349849276821E+03    0.11127E+01   -0.32681E+00 23440   0.294E+00    0.410E+01
DAV:  14    -0.348956435879E+03    0.89284E+00   -0.19542E+00 24056   0.285E+00    0.358E+01
DAV:  15    -0.349074760989E+03   -0.11833E+00   -0.61192E-01 22656   0.182E+00    0.363E+01
DAV:  16    -0.349088227684E+03   -0.13467E-01   -0.70218E-02 23232   0.666E-01    0.367E+01
DAV:  17    -0.349319010114E+03   -0.23078E+00   -0.47027E-01 23456   0.123E+00    0.363E+01
DAV:  18    -0.349001063433E+03    0.31795E+00   -0.88185E-01 22920   0.172E+00    0.354E+01
DAV:  19    -0.349010661114E+03   -0.95977E-02   -0.12345E-01 23104   0.758E-01    0.349E+01
DAV:  20    -0.348991435775E+03    0.19225E-01   -0.21547E-02 23792   0.341E-01    0.349E+01
DAV:  21    -0.348974276629E+03    0.17159E-01   -0.10505E-02 22984   0.239E-01    0.346E+01
DAV:  22    -0.348952619319E+03    0.21657E-01   -0.10619E-01 25032   0.551E-01    0.344E+01
DAV:  23    -0.348956174613E+03   -0.35553E-02   -0.95048E-03 23416   0.261E-01    0.341E+01
DAV:  24    -0.348956022980E+03    0.15163E-03   -0.13723E-03 22520   0.672E-02    0.341E+01
DAV:  25    -0.348971802643E+03   -0.15780E-01   -0.31185E-02 22136   0.287E-01    0.340E+01
DAV:  26    -0.348978609298E+03   -0.68067E-02   -0.20245E-02 22752   0.352E-01    0.332E+01
DAV:  27    -0.348985039017E+03   -0.64297E-02   -0.26353E-02 23040   0.444E-01    0.327E+01
DAV:  28    -0.348988517850E+03   -0.34788E-02   -0.13758E-02 23168   0.331E-01    0.322E+01
DAV:  29    -0.348983052182E+03    0.54657E-02   -0.25251E-03 23608   0.123E-01    0.320E+01
DAV:  30    -0.348978501605E+03    0.45506E-02   -0.12481E-03 26720   0.632E-02    0.319E+01
DAV:  31    -0.348973926812E+03    0.45748E-02   -0.10669E-03 23864   0.616E-02    0.317E+01
DAV:  32    -0.348970689132E+03    0.32377E-02   -0.67174E-04 23184   0.494E-02    0.316E+01
DAV:  33    -0.348971029085E+03   -0.33995E-03   -0.55038E-05 24672   0.186E-02    0.316E+01
DAV:  34    -0.348971045949E+03   -0.16864E-04   -0.36859E-06 14832   0.461E-03    0.316E+01
DAV:  35    -0.348965665729E+03    0.53802E-02   -0.15412E-03 20936   0.705E-02    0.313E+01
DAV:  36    -0.348954090026E+03    0.11576E-01   -0.85127E-03 21640   0.172E-01    0.301E+01
DAV:  37    -0.348946821296E+03    0.72687E-02   -0.92488E-03 23872   0.185E-01    0.290E+01
DAV:  38    -0.348945751058E+03    0.10702E-02   -0.27977E-03 23824   0.164E-01    0.282E+01
DAV:  39    -0.348942710188E+03    0.30409E-02   -0.76583E-03 22896   0.247E-01    0.256E+01
DAV:  40    -0.348926957963E+03    0.15752E-01   -0.29637E-02 22048   0.470E-01    0.194E+01
DAV:  41    -0.348926791897E+03    0.16607E-03   -0.38842E-02 22064   0.377E-01    0.150E+01
DAV:  42    -0.348919606897E+03    0.71850E-02   -0.22950E-02 20752   0.460E-01    0.855E+00
DAV:  43    -0.348924840515E+03   -0.52336E-02   -0.13578E-02 23184   0.269E-01    0.547E+00
DAV:  44    -0.348920396558E+03    0.44440E-02   -0.62320E-03 20408   0.226E-01    0.237E+00
DAV:  45    -0.348920194311E+03    0.20225E-03   -0.20040E-03 23800   0.130E-01    0.180E+00
DAV:  46    -0.348914973279E+03    0.52210E-02   -0.80418E-03 21288   0.208E-01    0.762E-01
DAV:  47    -0.348912292625E+03    0.26807E-02   -0.28478E-02 23272   0.331E-01    0.171E+00
DAV:  48    -0.348912463192E+03   -0.17057E-03   -0.18622E-03 22544   0.121E-01    0.118E+00
DAV:  49    -0.348912170208E+03    0.29298E-03   -0.60239E-04 22048   0.605E-02    0.858E-01
DAV:  50    -0.348912147216E+03    0.22992E-04   -0.43733E-04 22896   0.571E-02    0.432E-01
DAV:  51    -0.348912049300E+03    0.97916E-04   -0.25792E-04 23448   0.404E-02    0.219E-01
DAV:  52    -0.348912039957E+03    0.93437E-05   -0.18280E-04 23776   0.307E-02    0.733E-02
DAV:  53    -0.348912039073E+03    0.88312E-06   -0.32041E-05 20304   0.174E-02    0.628E-02
DAV:  54    -0.348912038361E+03    0.71256E-06   -0.67715E-06 19104   0.657E-03
```

For each point the next listing has VASP's last cycle, its energy in eV and its stress, and then the largest force. The stress is in kbar, in the order xx, yy, zz, xy, yz, zx, and is positive in compression. Below, stresses are multiplied by −0.1, to be in GPa and positive in tension, and are put in the order xx, yy, zz, yz, xz, xy.

```
point 1
DAV:  54    -0.348912038361E+03    0.71256E-06   -0.67715E-06 19104   0.657E-03
   1 F= -.34891204E+03 E0= -.34891204E+03  d E =0.000000E+00
  in kB       1.46585    -3.80129     2.28997    -0.00000     0.00000     0.18650
  largest force 53.6 meV/Å
point 2
DAV:  18    -0.348883795895E+03    0.36578E-06   -0.28586E-06 12760   0.448E-03
   1 F= -.34888380E+03 E0= -.34888380E+03  d E =0.000000E+00
  in kB      -5.54418   -10.57175    -4.47015    -0.00000     0.00000     0.24870
  largest force 53.4 meV/Å
point 3
DAV:  16    -0.348922893563E+03   -0.82589E-06   -0.18100E-06 13416   0.380E-03
   1 F= -.34892289E+03 E0= -.34892289E+03  d E =0.000000E+00
  in kB      -0.48549     0.74276    -0.47450    -0.00000    -0.00000     0.05308
  largest force 20.5 meV/Å
point 4
DAV:  10    -0.348923502386E+03   -0.84121E-06   -0.49365E-06 17096   0.580E-03
   1 F= -.34892350E+03 E0= -.34892350E+03  d E =0.000000E+00
  in kB      -0.04562    -0.09800    -0.04820     0.00000     0.00000     0.01072
  largest force 2.8 meV/Å
point 5
DAV:   6    -0.348923501964E+03   -0.12386E-06   -0.39225E-07 11800   0.202E-03
   1 F= -.34892350E+03 E0= -.34892350E+03  d E =0.000000E+00
  in kB      -0.05205    -0.10264    -0.06063    -0.00000     0.00000     0.01250
  largest force 3.2 meV/Å
point 6
DAV:   6    -0.348923507436E+03    0.61835E-07   -0.51480E-06 14200   0.525E-03
   1 F= -.34892351E+03 E0= -.34892351E+03  d E =0.000000E+00
  in kB      -0.04842    -0.10256    -0.05722    -0.00000     0.00000     0.01181
  largest force 0.8 meV/Å
point 7
DAV:   5    -0.348923507913E+03    0.40510E-06   -0.10347E-06 12720   0.225E-03
   1 F= -.34892351E+03 E0= -.34892351E+03  d E =0.000000E+00
  in kB      -0.05330    -0.10740    -0.06678    -0.00000     0.00000     0.01311
  largest force 1.4 meV/Å
```

The last point's cell, and its atoms' positions in Å and forces in eV/Å, follow. The atoms are in the order 4 Al, 3 Sr and 13 Y.

```
  volume of cell :      634.87
      direct lattice vectors                 reciprocal lattice vectors
    -0.000000000 -3.789780140 -0.000000000    -0.079539388 -0.263867550 -0.008391862
    -6.286343941  1.894890070  0.001424211    -0.159078777  0.000000000 -0.016783725
     2.811618212  0.000000000-26.648958334    -0.000008502  0.000000000 -0.037525816

 POSITION                                       TOTAL-FORCE (eV/Angst)
 -----------------------------------------------------------------------------------
     -3.76251     -1.89489    -10.94630         0.000035      0.000000      0.000324
      0.28779      0.00000    -15.70123        -0.000035     -0.000000     -0.000324
     -1.95675     -0.00000    -20.39924        -0.000044     -0.000000     -0.000096
     -1.51797     -1.89489     -6.24829         0.000044      0.000000      0.000096
     -0.19010     -0.00000    -24.66530         0.000148      0.000000     -0.000360
     -0.00000     -1.89489     -0.00000         0.000000     -0.000000      0.000000
     -3.28462     -1.89489     -1.98223        -0.000148      0.000000      0.000360
      0.30165     -1.89489     -9.91790        -0.000080     -0.000000      0.000769
      1.40581     -1.89489    -13.32448         0.000000     -0.000000      0.000000
     -1.54790     -0.00000    -11.97292        -0.000779     -0.000000     -0.000053
     -1.92683     -1.89489    -14.67461         0.000779      0.000000      0.000053
     -0.84207     -1.89489    -18.06796         0.000334     -0.000000     -0.000651
     -3.77637     -0.00000    -16.72963         0.000080      0.000000     -0.000769
     -4.21614     -1.89489    -19.45178        -0.000486     -0.000000     -0.000177
     -3.08674     -1.89489    -22.71563        -0.000103     -0.000000      0.000448
      0.24377     -1.89489    -21.50342        -0.000077     -0.000000     -0.001349
     -0.38799      0.00000     -3.93190         0.000103     -0.000000     -0.000448
     -3.71849     -0.00000     -5.14411         0.000077      0.000000      0.001349
      0.74142     -0.00000     -7.19575         0.000486      0.000000      0.000177
     -2.63266     -0.00000     -8.57958        -0.000334     -0.000000      0.000651
 -----------------------------------------------------------------------------------
    total drift:                               -0.000000     -0.000000     -0.000000
```

This is the unstrained structure of polymorph F1. Reduced by its symmetry, with the conventional cell in Å and degrees and one atom of each site, it is:

```
C2/m; a 12.573, b 3.790, c 26.797, α 90.0, β 96.0, γ 90.0
Sr 4i 0.778 0.000 0.074
Sr 2b 0.500 0.000 0.000
Y 4i 0.941 0.500 0.628
Y 2d 0.500 0.000 0.500
Y 4i 0.776 0.000 0.551
Y 4i 0.781 0.500 0.322
Y 4i 0.501 0.500 0.270
Y 4i 0.564 0.500 0.148
Y 4i 0.839 0.500 0.193
Al 4i 0.609 0.500 0.589
Al 4i 0.673 0.000 0.234
Sr has 12 neighbours at 3.71–4.40 Å; Y has 11 to 14 neighbours at 3.09–3.97 Å; Al has 8 neighbours at 3.09–3.24 Å.
```

Tensors and directions refer to the frame that has x along a and y along b. In it the conventional cell's vectors, in Å, are:

```
a = 12.5727 0.0000 -0.0028
b = 0.0000 3.7898 0.0000
c = -2.8116 0.0000 26.6490
```

### The strained cells

Hooke's law in Voigt's notation is σ = C ε, where the indices 1 to 6 stand for xx, yy, zz, yz, xz and xy, and a shear is the engineering strain, twice the tensor's entry. The symmetry of this cell leaves 13 independent constants. Each strain gives six stresses, and 4 strains fix them all. Each is taken with both signs, and half the difference of the two stresses is used, which cancels the stress at rest and the term of second order. In each run the first point has the atoms carried along by the strain, and the later ones relax them at a fixed cell. The last geometry is calculated again, from its own orbitals, since the stress settles later than the energy. The forces' change between such repeats is their noise, and can take them a little over the limit.

Strain 1 is ε₃ = 2%, ε₄ = 3%.

```
point 1
DAV:  55    -0.348808562082E+03    0.51921E-06   -0.62627E-06 20672   0.660E-03
   1 F= -.34880856E+03 E0= -.34880856E+03  d E =0.000000E+00
  in kB      -4.05180    -4.91293   -13.26840     0.79431   -10.11385    -1.05210
  largest force 126.3 meV/Å
point 2
DAV:  17    -0.348853196663E+03    0.92891E-06   -0.80967E-06 14840   0.710E-03
   1 F= -.34885320E+03 E0= -.34885320E+03  d E =0.000000E+00
  in kB      -3.49226    -3.83249   -10.47033     1.10319    -6.35817    -1.03667
  largest force 33.6 meV/Å
point 3
DAV:  16    -0.348863871369E+03    0.79950E-06   -0.25680E-06 12536   0.541E-03
   1 F= -.34886387E+03 E0= -.34886387E+03  d E =0.000000E+00
  in kB      -3.65323    -3.65351    -9.82589     1.27135    -3.16252    -1.04215
  largest force 11.2 meV/Å
point 4
DAV:  10    -0.348864089010E+03   -0.24398E-06   -0.31115E-06 13768   0.509E-03
   1 F= -.34886409E+03 E0= -.34886409E+03  d E =0.000000E+00
  in kB      -3.64495    -3.61227    -9.71543     1.26391    -3.05320    -1.05634
  largest force 2.3 meV/Å
point 5
DAV:  14    -0.348864095548E+03    0.53889E-07   -0.58232E-08 10584   0.688E-04
   1 F= -.34886410E+03 E0= -.34886410E+03  d E =0.000000E+00
  in kB      -3.65704    -3.61822    -9.72017     1.26294    -2.92588    -1.05788
  largest force 1.5 meV/Å
point 6
DAV:  14    -0.348864095544E+03   -0.10514E-08   -0.37663E-09 10440   0.883E-05
   1 F= -.34886410E+03 E0= -.34886410E+03  d E =0.000000E+00
  in kB      -3.65715    -3.61833    -9.72067     1.26298    -2.92589    -1.05815
  largest force 1.3 meV/Å
```

The last point's cell, positions and forces are:

```
  volume of cell :      647.42
      direct lattice vectors                 reciprocal lattice vectors
     0.000000000 -3.789780100 -0.056846700    -0.079539392 -0.263802335 -0.004347870
    -6.286343900  1.894911500  0.029876000    -0.159078778  0.000246874 -0.016458263
     2.811618200 -0.399734400-27.181937500    -0.000008501  0.000551972 -0.036798133

 POSITION                                       TOTAL-FORCE (eV/Angst)
 -----------------------------------------------------------------------------------
     -3.76249     -2.11571    -11.21314        -0.000054      0.000145      0.000037
      0.28776     -0.17889    -15.99577         0.000054     -0.000145     -0.000037
     -1.95830     -0.13638    -20.73506        -0.000159      0.000440      0.000237
     -1.51642     -2.15823     -6.47384         0.000159     -0.000440     -0.000237
     -0.20430     -0.12848    -25.09858         0.000691     -0.001134      0.000078
      0.00000     -1.89489     -0.02842         0.000000      0.000000      0.000000
     -3.27043     -2.16613     -2.11032        -0.000691      0.001134     -0.000078
      0.30270     -2.12463    -10.17362         0.000335     -0.000092     -0.000530
      1.40581     -2.09476    -13.61939         0.000000      0.000000      0.000000
     -1.55025     -0.21107    -12.22468        -0.000109     -0.000344      0.000073
     -1.92447     -2.08354    -14.98423         0.000109      0.000344     -0.000073
     -0.84381     -2.05186    -18.41252         0.000436      0.000024      0.000806
     -3.77742     -0.16997    -17.03529        -0.000335      0.000092      0.000530
     -4.22324     -2.03732    -19.81869        -0.000244      0.000260      0.000713
     -3.09170     -2.02207    -23.10820         0.000248     -0.000405     -0.000793
      0.23146     -2.01960    -21.89660        -0.000174      0.000146      0.000396
     -0.38303     -0.27253     -4.10071        -0.000248      0.000405      0.000793
     -3.70618     -0.27500     -5.31231         0.000174     -0.000146     -0.000396
      0.74851     -0.25729     -7.39021         0.000244     -0.000260     -0.000713
     -2.63091     -0.24274     -8.79638        -0.000436     -0.000024     -0.000806
 -----------------------------------------------------------------------------------
    total drift:                                0.000000     -0.000000     -0.000000
```

Strain 1 reversed is ε₃ = −2%, ε₄ = −3%.

```
point 1
DAV:  57    -0.348794128645E+03    0.71944E-06   -0.45495E-06 18424   0.632E-03
   1 F= -.34879413E+03 E0= -.34879413E+03  d E =0.000000E+00
  in kB       4.62356     5.84247    15.34579    -0.29067    11.81328     1.48065
  largest force 155.5 meV/Å
point 2
DAV:  16    -0.348842233958E+03   -0.15640E-06   -0.12241E-06 11416   0.458E-03
   1 F= -.34884223E+03 E0= -.34884223E+03  d E =0.000000E+00
  in kB       3.68733     4.73888    12.28584    -0.94864     7.03284     1.15683
  largest force 21.5 meV/Å
point 3
DAV:  15    -0.348846934159E+03   -0.72922E-06   -0.29426E-06 15688   0.460E-03
   1 F= -.34884693E+03 E0= -.34884693E+03  d E =0.000000E+00
  in kB       3.56088     4.64621    12.47242    -1.13499     4.86988     1.11331
  largest force 8.1 meV/Å
point 4
DAV:  11    -0.348846901387E+03   -0.62415E-06   -0.21420E-06 11096   0.522E-03
   1 F= -.34884690E+03 E0= -.34884690E+03  d E =0.000000E+00
  in kB       3.54932     4.65060    12.31792    -1.09536     5.08379     1.11778
  largest force 4.2 meV/Å
point 5
DAV:  14    -0.348846970878E+03    0.98735E-07   -0.49106E-07 10416   0.203E-03
   1 F= -.34884697E+03 E0= -.34884697E+03  d E =0.000000E+00
  in kB       3.54791     4.65978    12.36486    -1.11060     4.94284     1.11810
  largest force 2.1 meV/Å
point 6
DAV:  14    -0.348846991985E+03   -0.12260E-07   -0.33872E-08 10368   0.438E-04
   1 F= -.34884699E+03 E0= -.34884699E+03  d E =0.000000E+00
  in kB       3.56251     4.68238    12.43496    -1.11801     4.88044     1.11796
  largest force 0.6 meV/Å
point 7
DAV:  14    -0.348846991991E+03   -0.10004E-08   -0.30420E-09 10168   0.847E-05
   1 F= -.34884699E+03 E0= -.34884699E+03  d E =0.000000E+00
  in kB       3.56230     4.68234    12.43482    -1.11802     4.88029     1.11794
  largest force 0.7 meV/Å
```

The last point's cell, positions and forces are:

```
  volume of cell :      622.03
      direct lattice vectors                 reciprocal lattice vectors
    -0.000000000 -3.789780100  0.056846700    -0.079539389 -0.264056625 -0.012604808
    -6.286343900  1.894868700 -0.027027600    -0.159078778 -0.000256953 -0.017130183
     2.811618200  0.399734400-26.115979100    -0.000008502 -0.000574507 -0.038300442

 POSITION                                       TOTAL-FORCE (eV/Angst)
 -----------------------------------------------------------------------------------
     -3.75993     -1.68200    -10.68572        -0.000021      0.000135     -0.000051
      0.28520      0.18683    -15.40044         0.000021     -0.000135      0.000051
     -1.96121      0.16013    -20.04314        -0.000021     -0.000191      0.000000
     -1.51352     -1.65530     -6.04302         0.000021      0.000191     -0.000000
     -0.19894      0.17139    -24.20113        -0.000171     -0.000626     -0.000086
      0.00000     -1.89489      0.02842         0.000000      0.000000     -0.000000
     -3.27579     -1.66656     -1.88503         0.000171      0.000626      0.000086
      0.30361     -1.67738     -9.67108        -0.000127      0.000100      0.000052
      1.40581     -1.69502    -13.02957         0.000000      0.000000     -0.000000
     -1.54214      0.20768    -11.72418         0.000199      0.000009     -0.000097
     -1.93258     -1.70286    -14.36198        -0.000199     -0.000009      0.000097
     -0.84475     -1.72152    -17.71035         0.000022      0.000002     -0.000188
     -3.77833      0.18220    -16.41508         0.000127     -0.000100     -0.000052
     -4.21868      2.05747    -19.12345         0.000013     -0.000188      0.000046
     -3.09272     -1.73688    -22.29564         0.000139     -0.000365     -0.000311
      0.24992     -1.74348    -21.09090        -0.000048      0.000185     -0.000206
     -0.38200      0.24170     -3.79052        -0.000139      0.000365      0.000311
     -3.72465      0.24830     -4.99526         0.000048     -0.000185      0.000206
      0.74396     -3.55265     -6.96271        -0.000013      0.000188     -0.000046
     -2.62997      0.22634     -8.37581        -0.000022     -0.000002      0.000188
 -----------------------------------------------------------------------------------
    total drift:                                0.000000      0.000000     -0.000000
```

Strain 2 is ε₅ = 3%, ε₆ = 3%.

```
point 1
DAV:  51    -0.348793164658E+03    0.49430E-06   -0.69303E-07 11384   0.338E-03
   1 F= -.34879316E+03 E0= -.34879316E+03  d E =0.000000E+00
  in kB       3.81704     0.93535    -1.66022   -12.20811     0.98347    -9.79500
  largest force 83.9 meV/Å
point 2
DAV:  16    -0.348805359270E+03   -0.96938E-06   -0.73384E-06 12856   0.594E-03
   1 F= -.34880536E+03 E0= -.34880536E+03  d E =0.000000E+00
  in kB       1.95847     1.25196    -1.69383   -11.96986     1.26691    -7.72390
  largest force 14.5 meV/Å
point 3
DAV:  14    -0.348805660624E+03   -0.13414E-06   -0.18338E-06 11696   0.360E-03
   1 F= -.34880566E+03 E0= -.34880566E+03  d E =0.000000E+00
  in kB       2.07117     1.14135    -1.75739   -11.99107     1.22912    -7.90786
  largest force 2.5 meV/Å
point 4
DAV:  10    -0.348805669456E+03   -0.21735E-06   -0.15725E-06 10960   0.378E-03
   1 F= -.34880567E+03 E0= -.34880567E+03  d E =0.000000E+00
  in kB       2.03700     1.14162    -1.79254   -11.98851     1.23446    -7.88113
  largest force 0.9 meV/Å
point 5
DAV:  14    -0.348805669711E+03    0.54206E-09   -0.21840E-09 10232   0.867E-05
   1 F= -.34880567E+03 E0= -.34880567E+03  d E =0.000000E+00
  in kB       2.03366     1.13992    -1.80250   -11.98865     1.23468    -7.88036
  largest force 0.6 meV/Å
```

The last point's cell, positions and forces are:

```
  volume of cell :      634.58
      direct lattice vectors                 reciprocal lattice vectors
    -0.056846700 -3.789780100  0.000000000    -0.075489468 -0.262735211 -0.007259521
    -6.257899200  1.800594900 -0.092871000    -0.158898526  0.002383478 -0.014400247
     2.411883800  0.042174300-26.606784000     0.000554635 -0.000008320 -0.037534135

 POSITION                                       TOTAL-FORCE (eV/Angst)
 -----------------------------------------------------------------------------------
     -3.97911     -1.95318    -11.00051         0.000131     -0.000018      0.000032
      0.07625      0.00617    -15.69915        -0.000131      0.000018     -0.000032
     -2.19501     -0.02238    -20.42054         0.000019     -0.000049      0.000112
     -1.70785     -1.92463     -6.27911        -0.000019      0.000049     -0.000112
     -0.53061      0.00490    -24.67306        -0.000081     -0.000028      0.000025
     -0.02842     -1.89489      0.00000        -0.000000      0.000000     -0.000000
     -3.37225     -1.95191     -2.02660         0.000081      0.000028     -0.000025
      0.08288     -1.89485     -9.90891         0.000203      0.000017     -0.000238
      1.17752     -1.87380    -13.30339        -0.000000      0.000000     -0.000000
     -1.73506     -0.02416    -11.99838        -0.000042      0.000003     -0.000181
     -2.16780     -1.92285    -14.70127         0.000042     -0.000003      0.000181
     -1.09636     -1.90447    -18.08065        -0.000549     -0.000099      0.000197
     -3.98575     -0.05216    -16.79075        -0.000203     -0.000017      0.000238
     -4.49136     -1.95456    -19.51705        -0.000095     -0.000002      0.000141
     -3.37120     -1.92093    -22.75682        -0.000066      0.000075      0.000196
     -0.02470     -1.87983    -21.51465        -0.000227      0.000000      0.000141
     -0.53167     -0.02609     -3.94283         0.000066     -0.000075     -0.000196
     -3.87816     -0.06718     -5.18500         0.000227     -0.000000     -0.000141
      0.58850      0.00755     -7.18261         0.000095      0.000002     -0.000141
     -2.80650     -0.04254     -8.61901         0.000549      0.000099     -0.000197
 -----------------------------------------------------------------------------------
    total drift:                                0.000000     -0.000000      0.000000
```

Strain 2 reversed is ε₅ = −3%, ε₆ = −3%.

```
point 1
DAV:  67    -0.348799064662E+03    0.73994E-06   -0.13450E-06 12720   0.433E-03
   1 F= -.34879906E+03 E0= -.34879906E+03  d E =0.000000E+00
  in kB      -2.13515    -0.24868     2.12603    11.31638    -0.11068     9.38910
  largest force 82.1 meV/Å
point 2
DAV:  15    -0.348811249806E+03   -0.12982E-06   -0.86137E-07 12896   0.288E-03
   1 F= -.34881125E+03 E0= -.34881125E+03  d E =0.000000E+00
  in kB      -0.49931    -0.78113     1.51918    11.19171    -1.35056     7.38466
  largest force 14.3 meV/Å
point 3
DAV:  10    -0.348811343069E+03    0.37129E-06   -0.62966E-06 18416   0.835E-03
   1 F= -.34881134E+03 E0= -.34881134E+03  d E =0.000000E+00
  in kB      -0.57809    -0.81765     1.52995    11.19737    -1.26580     7.51048
  largest force 2.2 meV/Å
point 4
DAV:  10    -0.348811373231E+03    0.39464E-06   -0.39100E-06 11864   0.416E-03
   1 F= -.34881137E+03 E0= -.34881137E+03  d E =0.000000E+00
  in kB      -0.55519    -0.83412     1.51740    11.19585    -1.30464     7.46564
  largest force 1.4 meV/Å
point 5
DAV:  14    -0.348811373645E+03   -0.11856E-07   -0.65983E-09 10344   0.162E-04
   1 F= -.34881137E+03 E0= -.34881137E+03  d E =0.000000E+00
  in kB      -0.55774    -0.83797     1.51778    11.19576    -1.30518     7.46484
  largest force 1.3 meV/Å
```

The last point's cell, positions and forces are:

```
  volume of cell :      634.58
      direct lattice vectors                 reciprocal lattice vectors
     0.056846700 -3.789780100 -0.000000000    -0.083660932 -0.265122467 -0.009646777
    -6.314788600  1.989185300  0.095719400    -0.159402265 -0.002391034 -0.019174759
     3.211352600 -0.042174300-26.691132600    -0.000571646 -0.000008575 -0.037534391

 POSITION                                       TOTAL-FORCE (eV/Angst)
 -----------------------------------------------------------------------------------
     -3.54800     -1.83271    -10.88940         0.000078     -0.000008      0.000098
      0.50141     -0.01006    -15.70601        -0.000078      0.000008     -0.000098
     -1.71586      0.01066    -20.37650         0.000295      0.000271     -0.000019
     -1.33073     -1.85343     -6.21891        -0.000295     -0.000271      0.000019
      0.15115     -0.01332    -24.66771         0.000035     -0.000152     -0.000588
      0.02842     -1.89489     -0.00000        -0.000000     -0.000000     -0.000000
     -3.19774     -1.82945     -1.92770        -0.000035      0.000152      0.000588
      0.51638     -1.88896     -9.92344        -0.000240      0.000447      0.000410
      1.63410     -1.91598    -13.34557        -0.000000     -0.000000     -0.000000
     -1.36162      0.02555    -11.94730         0.000599     -0.000176      0.000125
     -1.68497     -1.86832    -14.64811        -0.000599      0.000176     -0.000125
     -0.58578     -1.89426    -18.05728         0.000044     -0.000045     -0.001250
     -3.56297      0.04619    -16.67198         0.000240     -0.000447     -0.000410
      2.31265     -0.04322    -19.48743        -0.000767      0.000198     -0.000991
     -2.79775     -1.88595    -22.67552        -0.000901     -0.000468     -0.000480
      0.51265     -1.92434    -21.50628        -0.001077     -0.000222      0.000481
     -0.24884      0.04318     -3.91989         0.000901      0.000468      0.000480
     -3.55923      0.08157     -5.08913         0.001077      0.000222     -0.000481
     -5.35924     -1.79955     -7.10798         0.000767     -0.000198      0.000991
     -2.46081      0.05149     -8.53813        -0.000044      0.000045      0.001250
 -----------------------------------------------------------------------------------
    total drift:                               -0.000000     -0.000000     -0.000000
```

Strain 3 is ε₁ = 2%.

```
point 1
DAV:  60    -0.348861350108E+03    0.50918E-06   -0.56059E-06 16376   0.753E-03
   1 F= -.34886135E+03 E0= -.34886135E+03  d E =0.000000E+00
  in kB     -15.61615    -5.31722    -4.06320     0.00000    -0.00000     1.86235
  largest force 68.7 meV/Å
point 2
DAV:  13    -0.348867000743E+03    0.88418E-06   -0.88228E-06 20224   0.105E-02
   1 F= -.34886700E+03 E0= -.34886700E+03  d E =0.000000E+00
  in kB     -14.11811    -5.46160    -3.32333     0.00000    -0.00000     0.73121
  largest force 8.2 meV/Å
point 3
DAV:  11    -0.348867048813E+03   -0.15507E-06   -0.52328E-07 10640   0.209E-03
   1 F= -.34886705E+03 E0= -.34886705E+03  d E =0.000000E+00
  in kB     -14.23668    -5.49545    -3.41854     0.00000    -0.00000     0.78353
  largest force 1.3 meV/Å
point 4
DAV:   5    -0.348867048888E+03   -0.35274E-07   -0.22555E-07 10704   0.132E-03
   1 F= -.34886705E+03 E0= -.34886705E+03  d E =0.000000E+00
  in kB     -14.23950    -5.49764    -3.42531     0.00000    -0.00000     0.78483
  largest force 1.9 meV/Å
```

The last point's cell, positions and forces are:

```
  volume of cell :      647.56
      direct lattice vectors                 reciprocal lattice vectors
    -0.000000015 -3.789780100 -0.000000002    -0.077979794 -0.263867552 -0.008391863
    -6.412070793  1.894890075  0.001424201    -0.155959585  0.000000001 -0.016783725
     2.867850600 -0.000000000-26.648958300    -0.000008335  0.000000000 -0.037525816

 POSITION                                       TOTAL-FORCE (eV/Angst)
 -----------------------------------------------------------------------------------
     -3.82658     -1.89489    -10.95017        -0.000122      0.000000      0.000205
      0.28236      0.00000    -15.69737         0.000122     -0.000000     -0.000205
     -2.03557      0.00000    -20.38623        -0.000180      0.000000     -0.000194
     -1.50865     -1.89489     -6.26130         0.000180     -0.000000      0.000194
     -0.21284      0.00000    -24.66341        -0.000332      0.000000     -0.000417
     -0.00000     -1.89489     -0.00000        -0.000000      0.000000      0.000000
     -3.33138     -1.89489     -1.98413         0.000332     -0.000000      0.000417
      0.33385     -1.89489     -9.93002        -0.000502      0.000000      0.000911
      1.43393     -1.89489    -13.32448        -0.000000      0.000000      0.000000
     -1.58229      0.00000    -11.97057         0.000756     -0.000000      0.000512
     -1.96193     -1.89489    -14.67696        -0.000756      0.000000     -0.000512
     -0.88204     -1.89489    -18.06026         0.000389     -0.000000     -0.001815
     -3.87807      0.00000    -16.71751         0.000502     -0.000000     -0.000911
      2.08855      0.00000    -19.44606        -0.000404      0.000000     -0.000639
     -3.18613     -1.89489    -22.70076        -0.000780      0.000000     -0.000122
      0.19827     -1.89489    -21.48373        -0.000107      0.000000     -0.000547
     -0.35809      0.00000     -3.94677         0.000780     -0.000000      0.000122
     -3.74249      0.00000     -5.16381         0.000107     -0.000000      0.000547
     -5.63277     -1.89489     -7.20147         0.000404     -0.000000      0.000639
     -2.66218      0.00000     -8.58727        -0.000389      0.000000      0.001815
 -----------------------------------------------------------------------------------
    total drift:                                0.000000      0.000000      0.000000
```

Strain 3 reversed is ε₁ = −2%.

```
point 1
DAV:  45    -0.348856975712E+03   -0.65213E-06   -0.17698E-06 11080   0.311E-03
   1 F= -.34885698E+03 E0= -.34885698E+03  d E =0.000000E+00
  in kB      16.75010     5.87146     4.41336    -0.00000     0.00000    -2.07617
  largest force 79.0 meV/Å
point 2
DAV:  45    -0.348856975679E+03   -0.60490E-06   -0.17250E-06 11080   0.310E-03
   1 F= -.34885698E+03 E0= -.34885698E+03  d E =0.000000E+00
  in kB      16.75072     5.87197     4.41410    -0.00000     0.00000    -2.07619
  largest force 79.0 meV/Å
point 3
DAV:  13    -0.348863251728E+03   -0.98310E-06   -0.38685E-06 16992   0.741E-03
   1 F= -.34886325E+03 E0= -.34886325E+03  d E =0.000000E+00
  in kB      15.10973     5.81250     3.77131    -0.00000     0.00000    -0.91107
  largest force 10.4 meV/Å
point 4
DAV:   8    -0.348863297496E+03    0.54639E-06   -0.86897E-06 18064   0.811E-03
   1 F= -.34886330E+03 E0= -.34886330E+03  d E =0.000000E+00
  in kB      15.11966     5.82378     3.76605    -0.00000     0.00000    -0.95821
  largest force 2.2 meV/Å
point 5
DAV:   6    -0.348863297560E+03    0.34428E-06   -0.56006E-06 14248   0.418E-03
   1 F= -.34886330E+03 E0= -.34886330E+03  d E =0.000000E+00
  in kB      15.12128     5.82340     3.76893    -0.00000     0.00000    -0.96078
  largest force 2.0 meV/Å
```

The last point's cell, positions and forces are:

```
  volume of cell :      622.17
      direct lattice vectors                 reciprocal lattice vectors
    -0.000000015 -3.789780100 -0.000000002    -0.081162643 -0.263867552 -0.008391863
    -6.160616992  1.894890075  0.001424201    -0.162325284  0.000000001 -0.016783725
     2.755385800 -0.000000000-26.648958300    -0.000008675  0.000000000 -0.037525816

 POSITION                                       TOTAL-FORCE (eV/Angst)
 -----------------------------------------------------------------------------------
     -3.69891     -1.89489    -10.94205        -0.000181      0.000000     -0.000069
      0.29368      0.00000    -15.70548         0.000181     -0.000000      0.000069
     -1.87917      0.00000    -20.41206         0.000429     -0.000000      0.000009
     -1.52606     -1.89489     -6.23548        -0.000429      0.000000     -0.000009
     -0.16634      0.00000    -24.66836        -0.000096      0.000000      0.000006
     -0.00000     -1.89489     -0.00000        -0.000000     -0.000000     -0.000000
     -3.23889     -1.89489     -1.97917         0.000096     -0.000000     -0.000006
      0.26870     -1.89489     -9.90589         0.000702     -0.000000     -0.000481
      1.37769     -1.89489    -13.32448        -0.000000     -0.000000      0.000000
     -1.51321      0.00000    -11.97472        -0.000120      0.000000     -0.000299
     -1.89202     -1.89489    -14.67281         0.000120     -0.000000      0.000299
     -0.80231     -1.89489    -18.07644         0.000831     -0.000000      0.000625
     -3.67393      0.00000    -16.74164        -0.000702      0.000000      0.000481
     -4.11074     -1.89489    -19.45945         0.000659     -0.000000      0.000486
     -2.98684     -1.89489    -22.73026         0.001991     -0.000000     -0.000188
      0.28912     -1.89489    -21.52413        -0.000676      0.000000      0.001095
     -0.41839      0.00000     -3.91727        -0.001991      0.000000      0.000188
     -3.69435      0.00000     -5.12341         0.000676     -0.000000     -0.001095
      0.70551      0.00000     -7.18809        -0.000659      0.000000     -0.000486
     -2.60293      0.00000     -8.57110        -0.000831      0.000000     -0.000625
 -----------------------------------------------------------------------------------
    total drift:                                0.000000     -0.000000     -0.000000
```

Strain 4 is ε₂ = 2%.

```
point 1
DAV:  54    -0.348868019080E+03   -0.79152E-07   -0.21937E-06 13600   0.407E-03
   1 F= -.34886802E+03 E0= -.34886802E+03  d E =0.000000E+00
  in kB      -5.48373   -13.82693    -5.25624    -0.00000    -0.00000     0.39847
  largest force 36.2 meV/Å
point 2
DAV:  13    -0.348871223868E+03   -0.13847E-06   -0.45193E-06 14928   0.518E-03
   1 F= -.34887122E+03 E0= -.34887122E+03  d E =0.000000E+00
  in kB      -5.49102   -12.95709    -3.96526    -0.00000    -0.00000     0.66460
  largest force 5.6 meV/Å
point 3
DAV:   9    -0.348871252348E+03    0.13764E-06   -0.58427E-06 14184   0.537E-03
   1 F= -.34887125E+03 E0= -.34887125E+03  d E =0.000000E+00
  in kB      -5.53243   -13.03685    -4.11075    -0.00000    -0.00000     0.64448
  largest force 0.8 meV/Å
point 4
DAV:   7    -0.348871252824E+03   -0.17910E-06   -0.75962E-07 11584   0.264E-03
   1 F= -.34887125E+03 E0= -.34887125E+03  d E =0.000000E+00
  in kB      -5.52795   -13.03244    -4.10903    -0.00000    -0.00000     0.64293
  largest force 0.7 meV/Å
```

The last point's cell, positions and forces are:

```
  volume of cell :      647.56
      direct lattice vectors                 reciprocal lattice vectors
    -0.000000015 -3.865575700 -0.000000002    -0.079539390 -0.258693679 -0.008391863
    -6.286343892  1.932787875  0.001424201    -0.159078778  0.000000001 -0.016783725
     2.811618200 -0.000000000-26.648958300    -0.000008502  0.000000000 -0.037525816

 POSITION                                       TOTAL-FORCE (eV/Angst)
 -----------------------------------------------------------------------------------
     -3.76406     -1.93279    -10.95176        -0.000121      0.000000     -0.000158
      0.28933      0.00000    -15.69577         0.000121     -0.000000      0.000158
     -1.94923      0.00000    -20.38734        -0.000160      0.000000     -0.000085
     -1.52550     -1.93279     -6.26019         0.000160     -0.000000      0.000085
     -0.18259      0.00000    -24.63593         0.000063     -0.000000      0.000282
     -0.00000     -1.93279     -0.00000         0.000000      0.000000     -0.000000
     -3.29213     -1.93279     -2.01160        -0.000063      0.000000     -0.000282
      0.29801     -1.93279     -9.92989        -0.000152      0.000000      0.000103
      1.40581     -1.93279    -13.32448         0.000000      0.000000     -0.000000
     -1.54936      0.00000    -11.97570        -0.000038     -0.000000      0.000384
     -1.92536     -1.93279    -14.67183         0.000038      0.000000     -0.000384
     -0.83793     -1.93279    -18.05901        -0.000180      0.000000      0.000065
     -3.77273      0.00000    -16.71765         0.000152     -0.000000     -0.000103
     -4.20324     -1.93279    -19.42746         0.000700     -0.000000      0.000041
     -3.07381     -1.93279    -22.69145         0.000320     -0.000000      0.000184
      0.26272     -1.93279    -21.47314         0.000567     -0.000000      0.000087
     -0.40092      0.00000     -3.95608        -0.000320      0.000000     -0.000184
     -3.73744      0.00000     -5.17439        -0.000567      0.000000     -0.000087
      0.72852      0.00000     -7.22007        -0.000700      0.000000     -0.000041
     -2.63679      0.00000     -8.58852         0.000180     -0.000000     -0.000065
 -----------------------------------------------------------------------------------
    total drift:                               -0.000000     -0.000000     -0.000000
```

Strain 4 reversed is ε₂ = −2%.

```
point 1
DAV:  59    -0.348863321097E+03    0.26105E-06   -0.21556E-06 15848   0.360E-03
   1 F= -.34886332E+03 E0= -.34886332E+03  d E =0.000000E+00
  in kB       5.71766    15.21966     5.53569     0.00000     0.00000    -0.42035
  largest force 42.6 meV/Å
point 2
DAV:  70    -0.348863294587E+03   -0.43480E-06   -0.86749E-06 20200   0.102E-02
   1 F= -.34886329E+03 E0= -.34886329E+03  d E =0.000000E+00
  in kB       5.83927    15.32515     5.41354     0.00000     0.00000    -0.41028
  largest force 41.5 meV/Å
point 3
DAV:  14    -0.348866728065E+03   -0.37224E-06   -0.29981E-06 13784   0.493E-03
   1 F= -.34886673E+03 E0= -.34886673E+03  d E =0.000000E+00
  in kB       5.80328    14.25393     4.10098     0.00000     0.00000    -0.76387
  largest force 7.9 meV/Å
point 4
DAV:  10    -0.348866802183E+03   -0.37311E-06   -0.34170E-06 14168   0.471E-03
   1 F= -.34886680E+03 E0= -.34886680E+03  d E =0.000000E+00
  in kB       5.83574    14.33951     4.28118     0.00000     0.00000    -0.71890
  largest force 0.6 meV/Å
point 5
DAV:  69    -0.348866802406E+03    0.63192E-06   -0.90029E-06 20240   0.726E-03
   1 F= -.34886680E+03 E0= -.34886680E+03  d E =0.000000E+00
  in kB       5.88970    14.39427     4.33489     0.00000     0.00000    -0.72148
  largest force 0.9 meV/Å
point 6
DAV:   5    -0.348866802851E+03   -0.54024E-06   -0.11558E-06 11472   0.302E-03
   1 F= -.34886680E+03 E0= -.34886680E+03  d E =0.000000E+00
  in kB       5.84411    14.34318     4.31003     0.00000     0.00000    -0.72118
  largest force 0.9 meV/Å
```

The last point's cell, positions and forces are:

```
  volume of cell :      622.17
      direct lattice vectors                 reciprocal lattice vectors
    -0.000000015 -3.713984500 -0.000000002    -0.079539390 -0.269252604 -0.008391863
    -6.286343893  1.856992275  0.001424201    -0.159078778  0.000000001 -0.016783725
     2.811618200  0.000000000-26.648958300    -0.000008502  0.000000000 -0.037525816

 POSITION                                       TOTAL-FORCE (eV/Angst)
 -----------------------------------------------------------------------------------
     -3.76128     -1.85699    -10.94157         0.000174     -0.000000      0.000088
      0.28655      0.00000    -15.70596        -0.000174      0.000000     -0.000088
     -1.96568      0.00000    -20.40864        -0.000043      0.000000      0.000149
     -1.50904     -1.85699     -6.23890         0.000043     -0.000000     -0.000149
     -0.19830      0.00000    -24.69497        -0.000142      0.000000     -0.000906
     -0.00000     -1.85699     -0.00000         0.000000     -0.000000      0.000000
     -3.27643     -1.85699     -1.95256         0.000142     -0.000000      0.000906
      0.30666     -1.85699     -9.90410        -0.000159      0.000000     -0.000198
      1.40581     -1.85699    -13.32448         0.000000     -0.000000      0.000000
     -1.54549      0.00000    -11.97012        -0.000006      0.000000     -0.000420
     -1.92924     -1.85699    -14.67741         0.000006     -0.000000      0.000420
     -0.84591     -1.85699    -18.07661         0.000233     -0.000000     -0.000138
     -3.78138      0.00000    -16.74344         0.000159     -0.000000      0.000198
      2.05456      0.00000    -19.47913        -0.000296      0.000000     -0.000074
     -3.10055     -1.85699    -22.73775        -0.000133      0.000000     -0.000645
      0.22212     -1.85699    -21.53414         0.000139     -0.000000      0.000634
     -0.37417      0.00000     -3.90978         0.000133     -0.000000      0.000645
     -3.69685      0.00000     -5.11339        -0.000139      0.000000     -0.000634
     -5.52929     -1.85699     -7.16840         0.000296     -0.000000      0.000074
     -2.62882      0.00000     -8.57093        -0.000233      0.000000      0.000138
 -----------------------------------------------------------------------------------
    total drift:                                0.000000     -0.000000     -0.000000
```

### From the stresses to their changes

With a finite basis, VASP's normal stresses carry an offset, which its energies don't, and which falls as one over the volume. It can be read from any strain that changes the volume, provided that both its cells settled and stayed in the same state. Between the two signs, Simpson's rule gives the work per volume as (σ₊ + 4σ₀ + σ₋)·ε/3, and the excess of that over the rise in energy per volume, divided by the change in relative volume, is the offset.

| strain | work (MPa) | rise in energy (MPa) | change in relative volume | offset (GPa) |
| --- | --- | --- | --- | --- |
| 1 | -3.59 | -4.32 | 0.040 | 0.018 |
| 3 | -0.45 | -0.95 | 0.040 | 0.013 |
| 4 | -0.59 | -1.12 | 0.040 | 0.013 |

Their median, 0.013 GPa, times the unstrained volume over the cell's own, is taken off every normal stress from here on. The values span 0.006 GPa. That leaves the unstrained cell with a stress of -0.008 -0.003 -0.007 0.000 -0.001 0.000 GPa.

Strain 1. Less the offset, the relaxed stress is 0.353 0.349 0.959 0.293 0.106 -0.126 GPa, and the opposite strain's -0.370 -0.482 -1.257 -0.488 -0.112 0.112. Half their difference is 0.361 0.415 1.108 0.390 0.109 -0.119 GPa. From the first points, with the atoms clamped, it is 0.434 0.538 1.431 1.096 0.127 -0.054 GPa. The atoms relaxed away from where the strain put them. Taking half the difference between the two signs, the root mean square and the largest shift of each element are, in mÅ: Al 126.0 and 169.5; Sr 183.3 and 224.5; Y 137.8 and 212.4.

Strain 2. Less the offset, the relaxed stress is -0.217 -0.127 0.167 -0.123 0.788 1.199 GPa, and the opposite strain's 0.042 0.070 -0.165 0.131 -0.746 -1.120. Half their difference is -0.130 -0.099 0.166 -0.127 0.767 1.159 GPa. From the first points, with the atoms clamped, it is -0.298 -0.059 0.189 -0.055 0.959 1.176 GPa. The atoms relaxed away from where the strain put them. Taking half the difference between the two signs, the root mean square and the largest shift of each element are, in mÅ: Al 50.8 and 68.0; Sr 25.7 and 31.5; Y 56.6 and 87.5.

Strain 3. Less the offset, the relaxed stress is 1.411 0.537 0.329 0.000 -0.078 0.000 GPa, and the opposite strain's -1.526 -0.596 -0.391 0.000 0.096 0.000. Half their difference is 1.468 0.566 0.360 0.000 -0.087 0.000 GPa. From the first points, with the atoms clamped, it is 1.619 0.560 0.424 0.000 -0.197 0.000 GPa. The atoms relaxed away from where the strain put them. Taking half the difference between the two signs, the root mean square and the largest shift of each element are, in mÅ: Al 30.3 and 41.1; Sr 16.0 and 19.6; Y 31.9 and 54.2.

Strain 4. Less the offset, the relaxed stress is 0.540 1.290 0.398 0.000 -0.064 0.000 GPa, and the opposite strain's -0.598 -1.448 -0.445 0.000 0.072 0.000. Half their difference is 0.569 1.369 0.421 0.000 -0.068 0.000 GPa. From the first points, with the atoms clamped, it is 0.560 1.453 0.540 0.000 -0.041 0.000 GPa. The atoms relaxed away from where the strain put them. Taking half the difference between the two signs, the root mean square and the largest shift of each element are, in mÅ: Al 10.2 and 13.5; Sr 24.9 and 30.5; Y 22.1 and 36.6.

### Checks

The energies give a second estimate of each strain's stiffness, ε·Cε/|ε|², which owes nothing to the stresses. It can be much noisier, since the number of plane waves changes in steps with the cell, and so is only a check against gross errors. The sag is the work done on a cell, by the trapezoid rule, less its rise in energy, as a mean over the two signs. It is near zero if the response is linear, and large if the atoms or electrons fell into another state.

| strain | stiffness from the stresses (GPa) | from the energies (GPa) | mean sag (meV/atom) | largest shift of an atom (mÅ) | largest stress that the fit misses (GPa) |
| --- | --- | --- | --- | --- | --- |
| 1 | 26.1 | 26.4 | -0.043 | 249.3 | 0.004 |
| 2 | 32.1 | 32.2 | -0.024 | 88.7 | 0.004 |
| 3 | 73.4 | 73.6 | -0.008 | 54.3 | 0.001 |
| 4 | 68.5 | 68.7 | -0.012 | 37.6 | 0.003 |

To test the strain's size, strain 2 was repeated at half of it.

For ε₅ = 1.5%, ε₆ = 1.5%, the points were:

```
point 1
DAV:  63    -0.348891222147E+03    0.38156E-06   -0.50077E-06 19744   0.797E-03
   1 F= -.34889122E+03 E0= -.34889122E+03  d E =0.000000E+00
  in kB       1.69095     0.36224    -0.92300    -6.01456     0.38147    -4.89117
  largest force 41.9 meV/Å
point 2
DAV:  15    -0.348894166645E+03    0.13720E-06   -0.14049E-06 12000   0.439E-03
   1 F= -.34889417E+03 E0= -.34889417E+03  d E =0.000000E+00
  in kB       0.78023     0.55885    -0.82238    -5.92966     0.57304    -3.85487
  largest force 6.1 meV/Å
point 3
DAV:  10    -0.348894221307E+03   -0.75570E-06   -0.23093E-06 11072   0.427E-03
   1 F= -.34889422E+03 E0= -.34889422E+03  d E =0.000000E+00
  in kB       0.80097     0.50870    -0.87915    -5.93572     0.56399    -3.93042
  largest force 1.4 meV/Å
point 4
DAV:   6    -0.348894221587E+03   -0.12129E-06   -0.54018E-07 10608   0.233E-03
   1 F= -.34889422E+03 E0= -.34889422E+03  d E =0.000000E+00
  in kB       0.80267     0.50795    -0.87186    -5.93582     0.56379    -3.93197
  largest force 1.5 meV/Å
```

For ε₅ = −1.5%, ε₆ = −1.5%, the points were:

```
point 1
DAV:  68    -0.348892020888E+03    0.80237E-06   -0.19450E-06 12272   0.513E-03
   1 F= -.34889202E+03 E0= -.34889202E+03  d E =0.000000E+00
  in kB      -1.28876    -0.29349     0.96139     5.77227    -0.16525     4.75975
  largest force 41.0 meV/Å
point 2
DAV:  14    -0.348895083387E+03   -0.62967E-06   -0.37082E-06 15624   0.554E-03
   1 F= -.34889508E+03 E0= -.34889508E+03  d E =0.000000E+00
  in kB      -0.46251    -0.58037     0.68818     5.69674    -0.69031     3.74696
  largest force 6.2 meV/Å
point 3
DAV:   9    -0.348895108338E+03   -0.34448E-07   -0.21338E-06 13400   0.437E-03
   1 F= -.34889511E+03 E0= -.34889511E+03  d E =0.000000E+00
  in kB      -0.49646    -0.54814     0.73637     5.70190    -0.64962     3.83369
  largest force 1.3 meV/Å
point 4
DAV:   5    -0.348895108980E+03   -0.22266E-06   -0.21540E-06 11392   0.346E-03
   1 F= -.34889511E+03 E0= -.34889511E+03  d E =0.000000E+00
  in kB      -0.50757    -0.55478     0.72992     5.70195    -0.64964     3.83860
  largest force 1.7 meV/Å
```

Less the offset, the relaxed stress is -0.094 -0.064 0.074 -0.056 0.393 0.594 GPa, and the opposite strain's 0.037 0.042 -0.086 0.065 -0.384 -0.570. Half their difference is -0.066 -0.053 0.080 -0.061 0.389 0.582 GPa. Doubled, that is -0.131 -0.106 0.160 -0.121 0.777 1.164 GPa, against the whole strain's -0.130 -0.099 0.166 -0.127 0.767 1.159. The difference has a part of 0.0049 GPa that is common to the three normal stresses, and at most 0.0098 GPa besides. The first is read as noise in the pressure, which any strain would have, and over a normal strain of 2% it is 0.24 GPa in a constant. The second holds noise as well as any curvature, and over the whole strain's smallest component, 3%, it is 0.33 GPa.

### The tensor

A least-squares fit of a tensor with the crystal's symmetry to all these stresses has 7 to spare. It leaves at most 0.20 GPa unexplained in a constant, and a standard deviation of 0.13 GPa. With the atoms relaxed it is, in GPa:

```
    73.4     28.4     18.0      0.0     -4.3      0.0
    28.4     68.5     20.9      0.0     -3.3      0.0
    18.0     20.9     55.4      0.0      5.5      0.0
     0.0      0.0      0.0     13.0      0.0     -4.1
    -4.3     -3.3      5.5      0.0     25.6      0.0
     0.0      0.0      0.0     -4.1      0.0     38.6
```

With the atoms clamped it is:

```
    80.9     28.0     21.5      0.0     -9.9      0.0
    28.0     72.6     26.9      0.0     -2.0      0.0
    21.5     26.9     71.5      0.0      6.3      0.0
     0.0      0.0      0.0     36.5      0.0     -1.8
    -9.9     -2.0      6.3      0.0     32.0      0.0
     0.0      0.0      0.0     -1.8      0.0     39.2
```

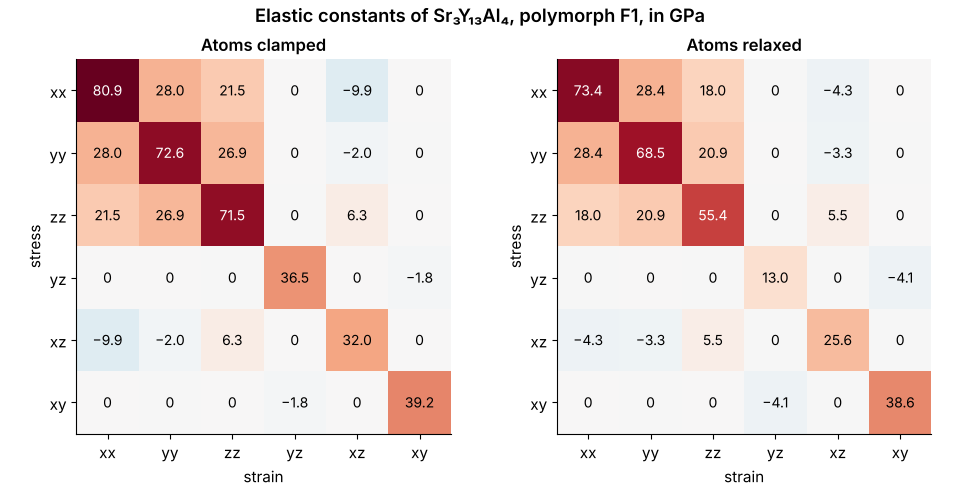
The elastic constants of polymorph F1 in GPa, with the atoms carried along by the strain (left) and after they relax (right). The atoms' own relaxation lowers the six diagonal constants by 1 to 64%.

The error bar of a constant is taken as the root of the summed squares of the fit's scatter and the change with the size of the strain, which is √(0.13² + 0.33²) = 0.35 GPa. A constant with an index of 1, 2 or 3 also has the noise in the pressure, which makes √(0.35² + 0.24²) = 0.43 GPa. It covers those alone, as far as the runs here test them. It leaves out the k-mesh, which wasn't tested, the cutoff, the Fourier grids, the limit on forces, the stress left in the unstrained cell, the functional's error and the effect of temperature.

A crystal is mechanically stable if every strain costs energy, which needs all six eigenvalues to be positive in Kelvin's form, where each shear's row and column is multiplied by √2. They are 24.7, 34.8, 42.7, 58.1, 78.6 and 112.8 GPa. It is mechanically stable, since the tensor's least eigenvalue is 24.7 GPa, for a strain in the proportions ε₄ = 1, ε₆ = 0.16. This tests uniform strains only. The atoms relax within each strained cell's own size and symmetry, so an unstable vibration need not show.

### A polycrystal's moduli

The compliance is the tensor's inverse. In 1/TPa it is:

```
   16.91    -5.77    -3.61     0.00     2.89     0.00
   -5.77    18.80    -5.49     0.00     2.65     0.00
   -3.61    -5.49    21.90     0.00    -6.04     0.00
    0.00     0.00     0.00    79.52     0.00     8.44
    2.89     2.65    -6.04     0.00    41.24     0.00
    0.00     0.00     0.00     8.44     0.00    26.78
```

Voigt's bound gives every grain the same strain. With A = C₁₁ + C₂₂ + C₃₃ = 197.3, B = C₁₂ + C₁₃ + C₂₃ = 67.3 and D = C₄₄ + C₅₅ + C₆₆ = 77.2 GPa, the bulk modulus is (A + 2B)/9 = 36.9 GPa and the shear modulus (A − B + 3D)/15 = 24.1 GPa. Reuss's bound gives every grain the same stress. The same sums of the compliance are A′ = 57.61, B′ = -14.86 and D′ = 147.53 per TPa, so the bulk modulus is 1/(A′ + 2B′) = 35.9 GPa and the shear modulus 15/(4A′ − 4B′ + 3D′) = 20.5 GPa.

Hill's means of the two bounds are K = 36.4 GPa and G = 22.3 GPa. Young's modulus is then 9KG/(3K + G) = 55.5 GPa, and Poisson's ratio (3K − 2G)/(6K + 2G) = 0.246. The universal index of anisotropy comes from the ratios of the bounds, as 5 × 24.108/20.478 + 36.880/35.868 − 6 = 0.91, where an isotropic solid has 0.

Pugh's ratio K/G is 1.63. The larger it is, the more easily the crystal shears for its resistance to compression.

### How it depends on direction

Written with four indices, C_ijkl is the entry of Voigt's matrix, and S_ijkl is that of the compliance above, halved for each of its two pairs of indices that is a shear. Along a unit vector n, Young's modulus is 1/(S_ijkl n_i n_j n_k n_l), and the linear compressibility, by which a pressure shortens that direction, is S_ijkk n_i n_j. The shear modulus and Poisson's ratio also depend on a second direction at right angles, so the table has their ranges. The squares of the three sound speeds are the eigenvalues of C_ijkl n_j n_l over the density. The directions are those of the conventional cell.

| direction | Young's modulus (GPa) | linear compressibility (1/TPa) | shear modulus (GPa) | Poisson's ratio | sound speeds (km/s) |
| --- | --- | --- | --- | --- | --- |
| [1 0 0] | 59.1 | 7.53 | 24.2 to 37.4 | 0.21 to 0.34 | 2.51, 3.11, 4.30 |
| [0 1 0] | 53.2 | 7.55 | 12.4 to 39.3 | 0.23 to 0.37 | 1.76, 3.14, 4.14 |
| [0 0 1] | 43.4 | 12.79 | 13.0 to 26.5 | 0.19 to 0.25 | 1.88, 2.60, 3.68 |
| [1 1 0] | 64.5 | 7.53 | 22.4 to 30.6 | 0.21 to 0.30 | 2.46, 2.84, 4.47 |
| [1 0 1] | 56.9 | 12.01 | 12.7 to 19.2 | 0.05 to 0.27 | 1.83, 2.19, 4.03 |
| [1 0 −1] | 43.4 | 11.70 | 16.9 to 27.0 | 0.20 to 0.29 | 2.40, 2.57, 3.81 |
| [0 1 1] | 42.7 | 12.69 | 13.2 to 26.9 | 0.16 to 0.29 | 1.89, 2.63, 3.67 |
| [1 1 1] | 55.0 | 11.94 | 13.1 to 19.4 | 0.05 to 0.29 | 1.87, 2.20, 4.01 |
| [1 1 −1] | 43.4 | 11.63 | 16.9 to 27.0 | 0.17 to 0.32 | 2.37, 2.57, 3.84 |

Over all directions, given as Cartesian unit vectors, Young's modulus runs from 36.4 GPa along (0.05, 0.68, 0.73) to 84.5 GPa along (0.73, 0.66, -0.17), and the linear compressibility runs from 7.52 per TPa along (1.00, 0.00, 0.05) to 12.81 per TPa along (-0.05, 0.00, 1.00). The shear modulus runs from 12.4 to 39.3 GPa, and Poisson's ratio from -0.03 to 0.57.

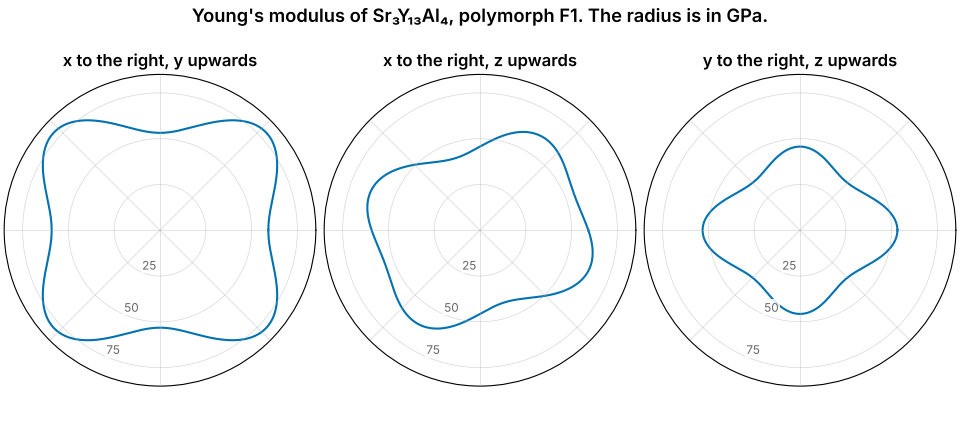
Young's modulus of polymorph F1 along each direction in the three Cartesian planes. An isotropic solid would give three equal circles. Over all directions, in these planes or not, it runs from 36.4 to 84.5 GPa.

### Sound and the Debye temperature

With the standard atomic masses, the cell's 1526.56 u in 634.87 Å³ make a density ρ of 3.993 g/cm³. In a polycrystal the longitudinal speed is √((K + 4G/3)/ρ) = 4.069 km/s and the transverse √(G/ρ) = 2.363 km/s. With these as v_l and v_t, Debye's mean speed is v = [(2/v_t³ + 1/v_l³)/3]^(−1/3) = 2.622 km/s. Averaging the single crystal's own 1/v³ over directions gives 2.578 km/s instead. With 20 atoms in the cell, Debye's wave number is k_D = (6π² N/V)^(1/3) = 1.2310 per Å, and the Debye temperature is ħ k_D v/k_B = 247 K. It governs the lattice's heat capacity at low temperatures, and ignores the optical branches.

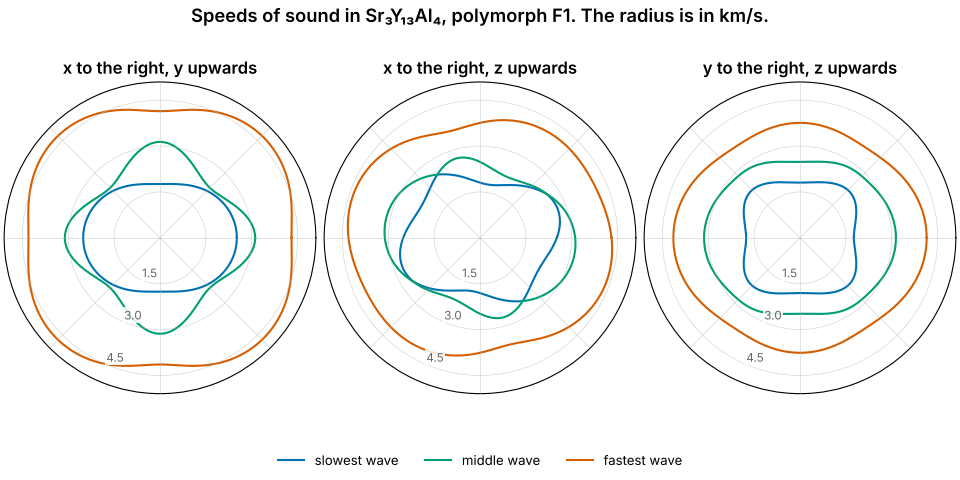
The phase speeds of the three sound waves of polymorph F1 along each direction in the three Cartesian planes. In these planes the slowest falls to 1.76 km/s, and the fastest reaches 4.72 km/s.

For error bars, the working above was repeated on 1,000 tensors. In each, every independent constant was shifted by a Gaussian draw with a standard deviation of 0.35 GPa. The noise in the pressure, 0.24 GPa, was drawn once for all the constants whose indices are both at most 3, and separately for each that has one such index. Half the range that holds the middle 68% of the results gives K = 36.4 ± 0.3 GPa, G = 22.3 ± 0.2 GPa, a Young's modulus of 55.5 ± 0.4 GPa, a Poisson's ratio of 0.246 ± 0.002, a longitudinal speed of 4.07 ± 0.01 km/s, a transverse speed of 2.36 ± 0.01 km/s and a Debye temperature of 247 ± 1 K. These leave out the uncertainty of Hill's mean itself, which the bounds put within ±0.5 GPa for K and ±1.8 GPa for G.

### Films

A film that is held to a substrate has an equal strain e in its plane and no stress on its faces. Its energy per volume is M e², where M is the plane's biaxial modulus, and its strain along the normal is proportional to e. The tensor gives these for the low-index planes:

| plane | biaxial modulus (GPa) | normal strain over e | energy at a misfit of 2% (meV/atom) |
| --- | --- | --- | --- |
| (1 0 0) | 66.7 | -0.67 | 5.3 |
| (0 1 0) | 64.7 | -0.72 | 5.1 |
| (0 0 1) | 83.0 | -0.75 | 6.6 |
| (1 1 0) | 68.7 | -0.65 | 5.4 |
| (1 0 1) | 71.1 | -0.65 | 5.6 |
| (1 0 −1) | 74.0 | -0.54 | 5.9 |
| (0 1 1) | 64.0 | -0.74 | 5.1 |
| (1 1 1) | 66.3 | -0.72 | 5.3 |
| (1 1 −1) | 70.1 | -0.63 | 5.6 |

### How far to trust it

These are the constants of a perfect crystal at 0 K without vibrations. Warming usually softens a crystal, and pores soften a polycrystal much more. No error bar here covers the functional's own error.

## Ideal strength of Sr3Y13Al4, polymorph F1

The ideal strength is the highest stress that a perfect crystal bears before it gives way. A real one fails at its flaws far sooner, but the ideal strength sets the limit, and shows which bonds go first and whether shear or tension is the easier way to fail.

This polymorph has several orderings, and the values are for one of them: F1-1, 20 atoms in C2/m, standing for 95% of the weight at 300 K.

The settings and the unstrained structure are those of the elastic constants: VASP with plane waves up to 600 eV and r²SCAN+rVV10, in a cell of 20 atoms with a 11×7×2 k-mesh. In this calculation the cell at rest has no gap, so every cell's levels are filled by linear tetrahedra, whether or not its distortion opens one. There is no spin polarisation or spin–orbit coupling. A load is applied in steps, each to the last one's relaxed cell. One strain is imposed, and the other five and the atoms relax until those stresses match the unstrained cell's, to forces under 10 meV/Å, or 20 after eight points. A relaxation starts from a guess in the open learned potential PET-OMat, where that stays near the start. That guess could break a bond too soon, so where the stress falls by over 3% straight after its highest, the step is done again without it. A load ends once its stress has fallen by about 2% from its highest, or after twelve steps, or at a step that doesn't settle. So only the first peak is found, which may be a slip or a change of structure rather than a fracture. The first pull is across the most widely spaced planes. The shear slides the most widely spaced planes along their shortest repeat, in one sense only. The cell keeps whatever symmetry the load leaves it, so a weaker way of failing that breaks that symmetry, or needs a larger cell, would be missed. The numbers of k-points and of points in the Fourier grids stay as they were, so along a stretch the k-mesh gets finer and the grids coarser.

For each point the listings have VASP's last cycle, its energy in eV and its stress, and then the largest force. The stress is in kbar, in the order xx, yy, zz, xy, yz, zx, and is positive in compression. In the tables it is multiplied by −0.1 and resolved on the load. It is the true stress, and the strain is the engineering one. Normal stresses first have the finite basis's offset taken off, which is 0.013 GPa, with tension positive, times the unstrained volume over the cell's own. The unstrained cell keeps a stress of -0.008 -0.003 -0.007 0.000 -0.001 0.000 GPa, with tension positive and in the order xx, yy, zz, yz, xz, xy. Indices are the conventional cell's, and Cartesian directions refer to the frame that has x along a and y along b. The unstrained cell's last point was:

```
DAV:   5    -0.348923507913E+03    0.40510E-06   -0.10347E-06 12720   0.225E-03
   1 F= -.34892351E+03 E0= -.34892351E+03  d E =0.000000E+00
  in kB      -0.05330    -0.10740    -0.06678    -0.00000     0.00000     0.01311
```

### The pull across (0 0 1)

In Cartesian axes the pull is along (0.00, 0.00, 1.00). Each step adds a strain of 3% to the last cell.

Step 1:

```
point 1
DAV:  23    -0.348845572267E+03    0.88305E-06   -0.85481E-07 11952   0.189E-03
   1 F= -.34884557E+03 E0= -.34884557E+03  d E =0.000000E+00
  in kB      -0.15828     0.58095   -12.50152     0.00000     0.00000    -0.08233
  largest force 31.4 meV/Å
point 2
DAV:  11    -0.348846592445E+03   -0.12795E-06   -0.30718E-06 12352   0.365E-03
   1 F= -.34884659E+03 E0= -.34884659E+03  d E =0.000000E+00
  in kB      -0.05776    -0.34735   -12.72794    -0.00000     0.00000     0.06967
  largest force 5.1 meV/Å
point 3
DAV:   9    -0.348846616306E+03   -0.35517E-06   -0.33097E-06 14008   0.429E-03
   1 F= -.34884662E+03 E0= -.34884662E+03  d E =0.000000E+00
  in kB      -0.03801    -0.09612   -12.72099    -0.00000     0.00000     0.02225
  largest force 1.5 meV/Å
```

The last point's cell, positions and forces are:

```
  volume of cell :      646.07
      direct lattice vectors                 reciprocal lattice vectors
    -0.000000015 -3.765227179 -0.000000002    -0.080014275 -0.265588224 -0.008445887
    -6.251513627  1.882613615  0.024902248    -0.160028547  0.000000001 -0.016891774
     2.898427077 -0.000000000-27.458990548    -0.000145128  0.000000000 -0.036433264

 POSITION                                       TOTAL-FORCE (eV/Angst)
 -----------------------------------------------------------------------------------
     -3.69967     -1.88261    -11.28468         0.000178     -0.000000     -0.000133
      0.34658      0.00000    -16.14941        -0.000178      0.000000      0.000133
     -1.86839      0.00000    -20.91597        -0.000374      0.000000     -0.000161
     -1.48469     -1.88261     -6.51812         0.000374     -0.000000      0.000161
     -0.10234      0.00000    -25.34472         0.000143     -0.000000      0.000052
     -0.00000     -1.88261     -0.00000        -0.000000     -0.000000      0.000000
     -3.25075     -1.88261     -2.08937        -0.000143      0.000000     -0.000052
      0.34093     -1.88261    -10.24615         0.000502     -0.000000     -0.000241
      1.44921     -1.88261    -13.72950        -0.000000     -0.000000      0.000000
     -1.49473      0.00000    -12.34194        -0.000725      0.000000     -0.000889
     -1.85835     -1.88261    -15.09215         0.000725     -0.000000      0.000889
     -0.77051     -1.88261    -18.55135         0.000753     -0.000000     -0.000187
     -3.69402      0.00000    -17.18794        -0.000502      0.000000      0.000241
     -4.13091     -1.88261    -19.96574        -0.000012     -0.000000      0.000262
     -2.99421     -1.88261    -23.27720        -0.000249      0.000000      0.001444
      0.30148     -1.88261    -22.07927        -0.001174      0.000000      0.000713
     -0.35888      0.00000     -4.15689         0.000249     -0.000000     -0.001444
     -3.65456      0.00000     -5.35482         0.001174     -0.000000     -0.000713
      0.77783      0.00000     -7.46835         0.000012      0.000000     -0.000262
     -2.58257      0.00000     -8.88274        -0.000753      0.000000      0.000187
 -----------------------------------------------------------------------------------
    total drift:                                0.000000     -0.000000      0.000000
```

Step 2:

```
point 1
DAV:  59    -0.348630471530E+03   -0.14557E-06   -0.48204E-06 18392   0.761E-03
   1 F= -.34863047E+03 E0= -.34863047E+03  d E =0.000000E+00
  in kB       0.25417     0.81186   -22.63234    -0.00000    -0.00000    -0.09330
  largest force 37.4 meV/Å
point 2
DAV:  75    -0.348630475219E+03    0.90197E-06   -0.11586E-06 11864   0.447E-03
   1 F= -.34863048E+03 E0= -.34863048E+03  d E =0.000000E+00
  in kB       0.31058     0.88936   -22.57385    -0.00000    -0.00000    -0.10402
  largest force 35.9 meV/Å
point 3
DAV:  60    -0.348630472828E+03   -0.95938E-06   -0.36539E-06 16416   0.664E-03
   1 F= -.34863047E+03 E0= -.34863047E+03  d E =0.000000E+00
  in kB       0.24577     0.79349   -22.63898    -0.00000    -0.00000    -0.09299
  largest force 37.6 meV/Å
point 4
DAV:  12    -0.348631673881E+03   -0.67033E-07   -0.58756E-06 16912   0.515E-03
   1 F= -.34863167E+03 E0= -.34863167E+03  d E =0.000000E+00
  in kB      -0.06655    -0.37467   -22.59291     0.00000    -0.00000     0.00668
  largest force 8.0 meV/Å
point 5
DAV:  10    -0.348631725258E+03   -0.76882E-06   -0.48513E-06 12384   0.465E-03
   1 F= -.34863173E+03 E0= -.34863173E+03  d E =0.000000E+00
  in kB      -0.06632    -0.12882   -22.60654     0.00000    -0.00000     0.02062
  largest force 1.9 meV/Å
```

The last point's cell, positions and forces are:

```
  volume of cell :      657.77
      direct lattice vectors                 reciprocal lattice vectors
     0.000000015 -3.747746399  0.000000002    -0.080599162 -0.266827019 -0.008461508
    -6.208359514  1.873873174  0.045923235    -0.161198326 -0.000000001 -0.016923016
     2.970189770  0.000000000-28.292216205    -0.000261653 -0.000000000 -0.035372880

 POSITION                                       TOTAL-FORCE (eV/Angst)
 -----------------------------------------------------------------------------------
     -3.63846     -1.87387    -11.64400        -0.000081     -0.000000      0.000033
      0.40029     -0.00000    -16.60230         0.000081      0.000000     -0.000033
     -1.77333     -0.00000    -21.42960        -0.000202     -0.000000     -0.000273
     -1.46483     -1.87387     -6.81669         0.000202      0.000000      0.000273
     -0.02240     -0.00000    -26.01423        -0.000073     -0.000000      0.000241
      0.00000     -1.87387      0.00000        -0.000000     -0.000000      0.000000
     -3.21577     -1.87387     -2.23206         0.000073      0.000000     -0.000241
      0.37256     -1.87387    -10.59118         0.000913      0.000000     -0.000412
      1.48509     -1.87387    -14.14611         0.000000     -0.000000      0.000000
     -1.44120     -0.00000    -12.72689        -0.000605     -0.000000     -0.000534
     -1.79697     -1.87387    -15.51940         0.000605      0.000000      0.000534
     -0.70021     -1.87387    -19.03482         0.001869      0.000000     -0.000237
     -3.61073     -0.00000    -17.65512        -0.000913     -0.000000      0.000412
     -4.04448     -1.87387    -20.47896         0.000053      0.000000      0.001151
     -2.90019     -1.87387    -23.82464         0.000221      0.000000      0.001189
      0.36110     -1.87387    -22.65538        -0.000489     -0.000000      0.000807
     -0.33798     -0.00000     -4.42166        -0.000221     -0.000000     -0.001189
     -3.59927     -0.00000     -5.59092         0.000489      0.000000     -0.000807
      0.80631     -0.00000     -7.76733        -0.000053     -0.000000     -0.001151
     -2.53796     -0.00000     -9.21147        -0.001869     -0.000000      0.000237
 -----------------------------------------------------------------------------------
    total drift:                                0.000000     -0.000000     -0.000000
```

Step 3:

```
point 1
DAV:  29    -0.348317030798E+03    0.57646E-05   -0.76154E-06 11624   0.791E-03
   1 F= -.34831703E+03 E0= -.34831703E+03  d E =0.000000E+00
  in kB       0.37640     0.11086   -28.04129     0.00000    -0.00000    -0.38523
  largest force 27.1 meV/Å
point 2
DAV:  29    -0.348317030797E+03    0.57662E-05   -0.76154E-06 11624   0.791E-03
   1 F= -.34831703E+03 E0= -.34831703E+03  d E =0.000000E+00
  in kB       0.37640     0.11086   -28.04129     0.00000    -0.00000    -0.38523
  largest force 27.1 meV/Å
point 3
DAV:  28    -0.348317035036E+03    0.14296E-05   -0.18728E-05 18915   0.121E-02
   1 F= -.34831704E+03 E0= -.34831704E+03  d E =0.000000E+00
  in kB       0.38629     0.11999   -28.03781     0.00000    -0.00000    -0.38734
  largest force 26.7 meV/Å
point 4
DAV:  13    -0.348317959467E+03   -0.18699E-07   -0.10913E-06 13095   0.332E-03
   1 F= -.34831796E+03 E0= -.34831796E+03  d E =0.000000E+00
  in kB      -0.16391    -0.17426   -28.16156     0.00000    -0.00000     0.04477
  largest force 6.9 meV/Å
```

The last point's cell, positions and forces are:

```
  volume of cell :      670.42
      direct lattice vectors                 reciprocal lattice vectors
     0.000000015 -3.739091205  0.000000002    -0.081289775 -0.267444667 -0.008473524
    -6.157815975  1.869545578  0.066970742    -0.162579551 -0.000000001 -0.016947048
     3.038604082  0.000000000-29.150498765    -0.000373512 -0.000000000 -0.034343665

 POSITION                                       TOTAL-FORCE (eV/Angst)
 -----------------------------------------------------------------------------------
     -3.57180     -1.86955    -12.02975        -0.001265     -0.000000     -0.000820
      0.45259     -0.00000    -17.05378         0.001265      0.000000      0.000820
     -1.67795     -0.00000    -21.92615        -0.000640     -0.000000      0.000059
     -1.44126     -1.86955     -7.15738         0.000640      0.000000     -0.000059
      0.05085     -0.00000    -26.63822         0.003415      0.000000      0.005271
      0.00000     -1.86955      0.00000        -0.000000     -0.000000     -0.000000
     -3.17006     -1.86955     -2.44531        -0.003415     -0.000000     -0.005271
      0.40396     -1.86955    -10.96500         0.004531      0.000000      0.001698
      1.51930     -1.86955    -14.57525        -0.000000     -0.000000      0.000000
     -1.38108     -0.00000    -13.13038        -0.002130     -0.000000     -0.001058
     -1.73813     -1.86955    -15.95315         0.002130      0.000000      0.001058
     -0.63110     -1.86955    -19.51082        -0.005123     -0.000000      0.002452
     -3.52318     -0.00000    -18.11853        -0.004531     -0.000000     -0.001698
     -3.95777     -1.86955    -20.96945         0.005599      0.000000      0.003965
     -2.80748     -1.86955    -24.33074        -0.001286     -0.000000     -0.000347
      0.42506     -1.86955    -23.20616         0.002018      0.000000     -0.003881
     -0.31173     -0.00000     -4.75278         0.001286      0.000000      0.000347
     -3.54427     -0.00000     -5.87737        -0.002018     -0.000000      0.003881
      0.83856      0.00000     -8.11408        -0.005599     -0.000000     -0.003965
     -2.48811     -0.00000     -9.57271         0.005123      0.000000     -0.002452
 -----------------------------------------------------------------------------------
    total drift:                               -0.000000      0.000000     -0.000000
```

Step 4:

```
point 1
DAV:  62    -0.347959298684E+03    0.72464E-06   -0.24987E-06 13256   0.598E-03
   1 F= -.34795930E+03 E0= -.34795930E+03  d E =0.000000E+00
  in kB       0.36673    -0.53330   -28.39973     0.00000    -0.00000    -0.12397
  largest force 17.6 meV/Å
point 2
DAV:  12    -0.347959632360E+03    0.40531E-07   -0.16415E-06 12464   0.443E-03
   1 F= -.34795963E+03 E0= -.34795963E+03  d E =0.000000E+00
  in kB      -0.19238    -0.01118   -28.46719     0.00000    -0.00000     0.01880
  largest force 12.9 meV/Å
point 3
DAV:  11    -0.347959852569E+03   -0.43280E-06   -0.22405E-06 13840   0.387E-03
   1 F= -.34795985E+03 E0= -.34795985E+03  d E =0.000000E+00
  in kB      -0.14393     0.09241   -28.60992     0.00000    -0.00000     0.03888
  largest force 7.5 meV/Å
point 4
DAV:  17    -0.347943388858E+03   -0.15392E-06   -0.43809E-06 14936   0.569E-03
   1 F= -.34794339E+03 E0= -.34794339E+03  d E =0.000000E+00
  in kB      -0.28186     0.47358   -32.78032     0.00000    -0.00000     0.31325
  largest force 75.3 meV/Å
point 5
DAV:  18    -0.347959760802E+03   -0.53547E-06   -0.13586E-06 14072   0.292E-03
   1 F= -.34795976E+03 E0= -.34795976E+03  d E =0.000000E+00
  in kB      -0.05924    -0.17305   -29.36540     0.00000    -0.00000     0.00689
  largest force 7.4 meV/Å
point 6
DAV:  11    -0.347959907383E+03    0.17085E-06   -0.10453E-06 11600   0.213E-03
   1 F= -.34795991E+03 E0= -.34795991E+03  d E =0.000000E+00
  in kB      -0.06386    -0.19013   -29.17871     0.00000    -0.00000     0.01329
  largest force 4.5 meV/Å
point 7
DAV:  15    -0.347957361129E+03   -0.27624E-06   -0.13364E-06 11488   0.364E-03
   1 F= -.34795736E+03 E0= -.34795736E+03  d E =0.000000E+00
  in kB      -0.10223     0.19568   -27.13667     0.00000    -0.00000    -0.02031
  largest force 24.6 meV/Å
point 8
DAV:  14    -0.347959854218E+03   -0.14048E-06   -0.14482E-06 13584   0.343E-03
   1 F= -.34795985E+03 E0= -.34795985E+03  d E =0.000000E+00
  in kB       0.01600    -0.05974   -28.54257     0.00000    -0.00000     0.01309
  largest force 3.3 meV/Å
```

The last point's cell, positions and forces are:

```
  volume of cell :      685.17
      direct lattice vectors                 reciprocal lattice vectors
    -0.000000000 -3.743087622  0.000000000    -0.082023314 -0.267159121 -0.008322588
    -6.103555164  1.871543811  0.076156806    -0.164046628  0.000000000 -0.016645176
     3.046883453 -0.000000000-30.028578232    -0.000416046  0.000000000 -0.033343825

 POSITION                                       TOTAL-FORCE (eV/Angst)
 -----------------------------------------------------------------------------------
     -3.52857     -1.87154    -12.45467         0.000142     -0.000000     -0.000017
      0.47190     -0.00000    -17.49775        -0.000142      0.000000      0.000017
     -1.62221     -0.00000    -22.37919        -0.000359      0.000000      0.000264
     -1.43446     -1.87154     -7.57324         0.000359     -0.000000     -0.000264
      0.08769      0.00000    -27.16037        -0.000148      0.000000      0.000177
      0.00000     -1.87154      0.00000        -0.000000      0.000000      0.000000
     -3.14436     -1.87154     -2.79205         0.000148     -0.000000     -0.000177
      0.40582     -1.87154    -11.38692        -0.000556      0.000000      0.001860
      1.52344     -1.87154    -15.01429        -0.000000      0.000000      0.000000
     -1.34946     -0.00000    -13.56331         0.000290      0.000000      0.000904
     -1.70721     -1.87154    -16.38911        -0.000290     -0.000000     -0.000904
     -0.60192     -1.87154    -19.95956         0.000206     -0.000000     -0.003303
     -3.46249     -0.00000    -18.56551         0.000556     -0.000000     -0.001860
     -3.90744     -1.87154    -21.42238        -0.000462     -0.000000     -0.002904
     -2.74741     -1.87154    -24.77687        -0.000329     -0.000000     -0.001535
      0.45898     -1.87154    -23.70318        -0.000187     -0.000000     -0.002316
     -0.30926     -0.00000     -5.17556         0.000329      0.000000      0.001535
     -3.51565     -0.00000     -6.24924         0.000187      0.000000      0.002316
      0.85077     -0.00000     -8.53004         0.000462      0.000000      0.002904
     -2.45475     -0.00000     -9.99286        -0.000206      0.000000      0.003303
 -----------------------------------------------------------------------------------
    total drift:                                0.000000      0.000000      0.000000
```

Step 5:

```
point 1
DAV:  96    -0.347597934231E+03    0.54254E-06   -0.27522E-06 14392   0.554E-03
   1 F= -.34759793E+03 E0= -.34759793E+03  d E =0.000000E+00
  in kB      -0.43527    -0.52286   -27.83869     0.00000    -0.00000     0.03895
  largest force 26.4 meV/Å
point 2
DAV:  14    -0.347599406641E+03   -0.68161E-06   -0.30151E-06 15040   0.510E-03
   1 F= -.34759941E+03 E0= -.34759941E+03  d E =0.000000E+00
  in kB       0.01693     0.00269   -27.84012     0.00000    -0.00000    -0.08055
  largest force 5.5 meV/Å
```

The last point's cell, positions and forces are:

```
  volume of cell :      701.49
      direct lattice vectors                 reciprocal lattice vectors
    -0.000000000 -3.749193778  0.000000000    -0.082651322 -0.266724010 -0.008064085
    -6.057051005  1.874596889  0.077290193    -0.165302645  0.000000000 -0.016128169
     3.017650223 -0.000000000-30.928840163    -0.000413086  0.000000000 -0.032372586

 POSITION                                       TOTAL-FORCE (eV/Angst)
 -----------------------------------------------------------------------------------
     -3.50860     -1.87460    -12.90010        -0.000948     -0.000000      0.001605
      0.46920      0.00000    -17.95145         0.000948     -0.000000     -0.001605
     -1.59166     -0.00000    -22.83070         0.001954      0.000000      0.000997
     -1.44774     -1.87460     -8.02085        -0.001954     -0.000000     -0.000997
      0.10099     -0.00000    -27.68081        -0.003433      0.000000     -0.000374
      0.00000     -1.87460      0.00000         0.000000     -0.000000     -0.000000
     -3.14039     -1.87460     -3.17074         0.003433     -0.000000      0.000374
      0.38878     -1.87460    -11.82684        -0.002300     -0.000000     -0.001134
      1.50883     -1.87460    -15.46442         0.000000     -0.000000     -0.000000
     -1.33949     -0.00000    -14.01226         0.000213     -0.000000     -0.000318
     -1.69991     -1.87460    -16.83929        -0.000213     -0.000000      0.000318
     -0.59428     -1.87460    -20.41538         0.001300      0.000000      0.002163
     -3.42818     -0.00000    -19.02471         0.002300      0.000000      0.001134
     -3.88824     -1.87460    -21.88721         0.002126     -0.000000     -0.002253
     -2.71507     -1.87460    -25.22344         0.004192      0.000000      0.003599
      0.46104     -1.87460    -24.20722        -0.001658     -0.000000     -0.000481
     -0.32433      0.00000     -5.62811        -0.004192     -0.000000     -0.003599
     -3.50044      0.00000     -6.64433         0.001658     -0.000000      0.000481
      0.84884     -0.00000     -8.96434        -0.002126     -0.000000      0.002253
     -2.44512     -0.00000    -10.43617        -0.001300     -0.000000     -0.002163
 -----------------------------------------------------------------------------------
    total drift:                               -0.000000      0.000000      0.000000
```

The table follows the longest of each kind of bond that the unstrained crystal has, which are the contacts within 1.2 times an atom's nearest distance and under 1 Å longer than the sum of the covalent radii. Together, the steps are:

| strain (%) | stress (GPa) | energy (meV/atom) | volume (Å³/atom) | space group | longest Al–Y (Å) | longest Sr–Sr (Å) | longest Sr–Y (Å) | longest Y–Y (Å) |
| --- | --- | --- | --- | --- | --- | --- | --- | --- |
| 0.00 | -0.007 | 0.00 | 31.743 | C2/m | 3.239 | 4.066 | 3.973 | 3.790 |
| 3.00 | 1.259 | 3.84 | 32.303 | C2/m | 3.258 | 4.125 | 4.023 | 3.765 |
| 6.09 | 2.248 | 14.59 | 32.889 | C2/m | 3.274 | 4.202 | 4.073 | 3.773 |
| 9.28 | 2.803 | 30.28 | 33.521 | C2/m | 3.283 | 4.328 | 4.122 | 3.843 |
| 12.56 | 2.842 | 48.18 | 34.258 | C2/m | 3.283 | 4.526 | 4.150 | 3.891 |
| 15.93 | 2.772 | 66.21 | 35.075 | C2/m | 3.283 | 4.751 | 4.181 | 3.936 |

In the relaxed steps the other five stresses stay within 0.012 GPa of the unstrained cell's. The first step's rise in stress over its strain is 42.2 GPa, where the elastic tensor, calculated separately, gives 45.7 for a very small one. The work of a step is the mean of stress times volume at its two ends, times its logarithmic strain, summed over the components. Up to step 4 that comes to 47.5 meV per atom, against a rise in energy of 48.2.

The highest stress is 2.84 GPa, at step 4, so the peak lies at a strain between 9.3 and 15.9%. If the curve bends downwards, no step rises by more than the one before it, so the peak is at most 2 × 2.803 − 2.248 = 3.36 GPa. The strength is then 2.84 to 3.36 GPa. At step 5 the bond that has stretched most in proportion, which need not be the longest, is Sr–Sr, from 4.07 Å at rest to 4.75.

### The pull along [0 1 0]

In Cartesian axes the pull is along (0.00, 1.00, 0.00). Each step adds a strain of 3% to the last cell. At step 4 the stress fell when the relaxation started from the guess, so that run is set aside, and from that step on the listings are of runs without one.

Step 1:

```
point 1
DAV:  56    -0.348834671107E+03   -0.71518E-06   -0.23104E-06 15064   0.460E-03
   1 F= -.34883467E+03 E0= -.34883467E+03  d E =0.000000E+00
  in kB       0.60985   -14.28086    -0.08434    -0.00000    -0.00000    -0.47036
  largest force 34.4 meV/Å
point 2
DAV:  11    -0.348835861486E+03    0.79740E-06   -0.64850E-06 18488   0.867E-03
   1 F= -.34883586E+03 E0= -.34883586E+03  d E =0.000000E+00
  in kB      -0.31295   -14.36240    -0.25918    -0.00000    -0.00000     0.04859
  largest force 10.5 meV/Å
point 3
DAV:  11    -0.348835888707E+03   -0.10124E-06   -0.68182E-07 10608   0.213E-03
   1 F= -.34883589E+03 E0= -.34883589E+03  d E =0.000000E+00
  in kB      -0.00543   -14.13078    -0.00792    -0.00000    -0.00000     0.01999
  largest force 2.1 meV/Å
```

The last point's cell, positions and forces are:

```
  volume of cell :      641.57
      direct lattice vectors                 reciprocal lattice vectors
    -0.000000016 -3.903473500 -0.000000002    -0.080275818 -0.256182090 -0.008307530
    -6.227345242  1.951736775 -0.011408233    -0.160551633  0.000000001 -0.016615061
     2.730831500 -0.000000000-26.388074498     0.000069411  0.000000000 -0.037888723

 POSITION                                       TOTAL-FORCE (eV/Angst)
 -----------------------------------------------------------------------------------
     -3.76110     -1.95174    -10.84835        -0.000425      0.000000     -0.000450
      0.26459      0.00000    -15.55113         0.000425     -0.000000      0.000450
     -1.93879      0.00000    -20.22426        -0.000088     -0.000000      0.001037
     -1.55772     -1.95174     -6.17522         0.000088      0.000000     -0.001037
     -0.21138      0.00000    -24.40755         0.000057     -0.000000     -0.000470
     -0.00000     -1.95174     -0.00000         0.000000     -0.000000     -0.000000
     -3.28513     -1.95174     -1.99193        -0.000057      0.000000      0.000470
      0.25374     -1.95174     -9.82415         0.002056     -0.000000     -0.000097
      1.36542     -1.95174    -13.19404         0.000000     -0.000000     -0.000000
     -1.55728      0.00000    -11.86215        -0.000598      0.000000      0.000191
     -1.93923     -1.95174    -14.53733         0.000598     -0.000000     -0.000191
     -0.84547     -1.95174    -17.90319         0.001413     -0.000000      0.001264
     -3.75025      0.00000    -16.57533        -0.002056      0.000000      0.000097
     -4.17500     -1.95174    -19.25825         0.000239     -0.000000      0.000770
     -3.05370     -1.95174    -22.50848         0.000509     -0.000000     -0.000045
      0.26858     -1.95174    -21.28639        -0.001840      0.000000     -0.000218
     -0.44281      0.00000     -3.89100        -0.000509      0.000000      0.000045
     -3.76510      0.00000     -5.11309         0.001840     -0.000000      0.000218
      0.67849      0.00000     -7.14124        -0.000239      0.000000     -0.000770
     -2.65105      0.00000     -8.49629        -0.001413      0.000000     -0.001264
 -----------------------------------------------------------------------------------
    total drift:                                0.000000      0.000000     -0.000000
```

Step 2:

```
point 1
DAV:  45    -0.348603097177E+03   -0.51411E-06   -0.64995E-06 18856   0.101E-02
   1 F= -.34860310E+03 E0= -.34860310E+03  d E =0.000000E+00
  in kB       0.30831   -24.45890    -1.03638    -0.00000    -0.00000    -0.93723
  largest force 34.7 meV/Å
point 2
DAV:  13    -0.348604840696E+03    0.46910E-06   -0.50875E-06 13376   0.478E-03
   1 F= -.34860484E+03 E0= -.34860484E+03  d E =0.000000E+00
  in kB      -0.30706   -24.08998    -0.16252    -0.00000    -0.00000     0.19521
  largest force 7.9 meV/Å
point 3
DAV:  10    -0.348604916268E+03   -0.24931E-06   -0.15159E-06 11264   0.373E-03
   1 F= -.34860492E+03 E0= -.34860492E+03  d E =0.000000E+00
  in kB      -0.06031   -23.93506    -0.06384    -0.00000    -0.00000     0.01941
  largest force 1.4 meV/Å
```

The last point's cell, positions and forces are:

```
  volume of cell :      646.56
      direct lattice vectors                 reciprocal lattice vectors
    -0.000000016 -4.020577700 -0.000000002    -0.081122901 -0.248720476 -0.008228614
    -6.161023423  2.010288875 -0.024294457    -0.162245801  0.000000001 -0.016457228
     2.646519822 -0.000000000-26.091072981     0.000151074  0.000000000 -0.038311961

 POSITION                                       TOTAL-FORCE (eV/Angst)
 -----------------------------------------------------------------------------------
     -3.75634     -2.01029    -10.73878        -0.000320      0.000000     -0.000190
      0.24184      0.00000    -15.37659         0.000320     -0.000000      0.000190
     -1.91907      0.00000    -20.01030        -0.000474      0.000000      0.000380
     -1.59544     -2.01029     -6.10507         0.000474     -0.000000     -0.000380
     -0.23191      0.00000    -24.11636         0.000272     -0.000000     -0.000122
     -0.00000     -2.01029     -0.00000         0.000000      0.000000      0.000000
     -3.28259     -2.01029     -1.99901        -0.000272      0.000000      0.000122
      0.20626     -2.01029     -9.71930         0.000242     -0.000000      0.000710
      1.32326     -2.01029    -13.04554         0.000000      0.000000      0.000000
     -1.56563      0.00000    -11.73817        -0.000506      0.000000      0.001069
     -1.94887     -2.01029    -14.37719         0.000506     -0.000000     -0.001069
     -0.84588     -2.01029    -17.70682         0.001319     -0.000000      0.000313
     -3.72076      0.00000    -16.39607        -0.000242      0.000000     -0.000710
     -4.13180     -2.01029    -19.03521         0.001147     -0.000000     -0.000853
     -3.01261     -2.01029    -22.26333         0.000030      0.000000     -0.000328
      0.29017     -2.01029    -21.03909         0.000368     -0.000000     -0.000919
     -0.50189      0.00000     -3.85203        -0.000030     -0.000000      0.000328
     -3.80467      0.00000     -5.07627        -0.000368      0.000000      0.000919
      0.61729      0.00000     -7.08016        -0.001147      0.000000      0.000853
     -2.66862      0.00000     -8.40855        -0.001319      0.000000     -0.000313
 -----------------------------------------------------------------------------------
    total drift:                               -0.000000      0.000000      0.000000
```

Step 3:

```
point 1
DAV:  63    -0.348285047138E+03   -0.22829E-06   -0.37944E-06 16192   0.645E-03
   1 F= -.34828505E+03 E0= -.34828505E+03  d E =0.000000E+00
  in kB       1.61081   -27.61800     0.08210    -0.00000    -0.00000    -1.50707
  largest force 28.9 meV/Å
point 2
DAV:  58    -0.348285046367E+03   -0.24684E-06   -0.38620E-06 15696   0.634E-03
   1 F= -.34828505E+03 E0= -.34828505E+03  d E =0.000000E+00
  in kB       1.62611   -27.58410     0.12263    -0.00000    -0.00000    -1.50452
  largest force 28.6 meV/Å
point 3
DAV:  14    -0.348288441447E+03   -0.37635E-06   -0.17550E-06 12296   0.435E-03
   1 F= -.34828844E+03 E0= -.34828844E+03  d E =0.000000E+00
  in kB      -0.57789   -28.62623    -0.01988     0.00000    -0.00000     0.46501
  largest force 8.4 meV/Å
point 4
DAV:  13    -0.348288751615E+03   -0.12086E-06   -0.83118E-07 10856   0.316E-03
   1 F= -.34828875E+03 E0= -.34828875E+03  d E =0.000000E+00
  in kB      -0.05337   -28.45768    -0.08332     0.00000    -0.00000    -0.00020
  largest force 1.1 meV/Å
```

The last point's cell, positions and forces are:

```
  volume of cell :      648.90
      direct lattice vectors                 reciprocal lattice vectors
     0.000000000 -4.141195000 -0.000000000    -0.082192716 -0.241476192 -0.008169622
    -6.079675643  2.070597500 -0.036102856    -0.164385432  0.000000000 -0.016339244
     2.560247501 -0.000000000-25.758069643     0.000230405  0.000000000 -0.038799884

 POSITION                                       TOTAL-FORCE (eV/Angst)
 -----------------------------------------------------------------------------------
     -3.74245     -2.07060    -10.61460        -0.000307     -0.000000     -0.000428
      0.22302     -0.00000    -15.17957         0.000307      0.000000      0.000428
     -1.89624     -0.00000    -19.75932        -0.000199      0.000000      0.000166
     -1.62319     -2.07060     -6.03485         0.000199     -0.000000     -0.000166
     -0.25060     -0.00000    -23.79498        -0.000299      0.000000      0.000368
      0.00000     -2.07060     -0.00000         0.000000     -0.000000     -0.000000
     -3.26883     -2.07060     -1.99919         0.000299     -0.000000     -0.000368
      0.16034     -2.07060     -9.60294        -0.000196      0.000000      0.001137
      1.28012     -2.07060    -12.87903         0.000000     -0.000000     -0.000000
     -1.56811      0.00000    -11.59759         0.000315     -0.000000     -0.000157
     -1.95131     -2.07060    -14.19658        -0.000315      0.000000      0.000157
     -0.83976     -2.07060    -17.48059         0.000638     -0.000000     -0.000370
     -3.67976     -0.00000    -16.19124         0.000196     -0.000000     -0.001137
     -4.07866     -2.07060    -18.78165         0.000979     -0.000000     -0.000459
     -2.96180     -2.07060    -21.98214         0.000556     -0.000000     -0.000158
      0.31384     -2.07060    -20.76472        -0.000360      0.000000      0.000278
     -0.55763      0.00000     -3.81204        -0.000556      0.000000      0.000158
     -3.83327     -0.00000     -5.02945         0.000360     -0.000000     -0.000278
      0.55923      0.00000     -7.01252        -0.000979      0.000000      0.000459
     -2.67966     -0.00000     -8.31358        -0.000638      0.000000      0.000370
 -----------------------------------------------------------------------------------
    total drift:                                0.000000     -0.000000      0.000000
```

Step 4:

```
point 1
DAV:  50    -0.347880166695E+03    0.52823E-07   -0.10633E-06 11344   0.369E-03
   1 F= -.34788017E+03 E0= -.34788017E+03  d E =0.000000E+00
  in kB     -11.12813   -39.36194   -11.11372     0.00000    -0.00000     0.60077
  largest force 76.7 meV/Å
point 2
DAV:  18    -0.347959511909E+03    0.20325E-06   -0.15903E-06 10592   0.380E-03
   1 F= -.34795951E+03 E0= -.34795951E+03  d E =0.000000E+00
  in kB      -0.66436   -27.67246     0.07334     0.00000    -0.00000     0.01331
  largest force 22.1 meV/Å
point 3
DAV:  11    -0.347960525306E+03   -0.88109E-06   -0.61370E-06 17800   0.806E-03
   1 F= -.34796053E+03 E0= -.34796053E+03  d E =0.000000E+00
  in kB      -0.09362   -26.72221    -0.16498     0.00000    -0.00000     0.02259
  largest force 7.2 meV/Å
```

The last point's cell, positions and forces are:

```
  volume of cell :      646.65
      direct lattice vectors                 reciprocal lattice vectors
    -0.000000000 -4.265430800 -0.000000000    -0.083634775 -0.234442908 -0.008038269
    -5.973184943  2.132715400 -0.053994589    -0.167269549  0.000000000 -0.016076538
     2.437226040 -0.000000000-25.358302285     0.000356161  0.000000000 -0.039400585

 POSITION                                       TOTAL-FORCE (eV/Angst)
 -----------------------------------------------------------------------------------
     -3.72007     -2.13272    -10.46364        -0.002844     -0.000000     -0.002603
      0.18411     -0.00000    -14.94865         0.002844      0.000000      0.002603
     -1.90168     -0.00000    -19.45018        -0.004487      0.000000      0.001556
     -1.63427     -2.13272     -5.96212         0.004487     -0.000000     -0.001556
     -0.29640     -0.00000    -23.41553        -0.001062     -0.000000     -0.001310
      0.00000     -2.13272     -0.00000        -0.000000      0.000000      0.000000
     -3.23956     -2.13272     -1.99677         0.001062      0.000000      0.001310
      0.10562     -2.13272     -9.45886         0.001734     -0.000000     -0.001511
      1.21861     -2.13272    -12.67915        -0.000000      0.000000      0.000000
     -1.56905     -0.00000    -11.43217         0.001179      0.000000      0.004542
     -1.96691     -2.13272    -13.98012        -0.001179     -0.000000     -0.004542
     -0.85710     -2.13272    -17.21482        -0.002834      0.000000      0.001388
     -3.64157     -0.00000    -15.95344        -0.001734      0.000000      0.001511
     -4.03972     -2.13272    -18.48182         0.007132      0.000000      0.001264
     -2.92531     -2.13272    -21.63989         0.003047      0.000000     -0.000458
      0.30424     -2.13272    -20.43935        -0.003870      0.000000      0.003369
     -0.61064     -0.00000     -3.77241        -0.003047      0.000000      0.000458
     -3.84020     -0.00000     -4.97295         0.003870     -0.000000     -0.003369
      0.50376     -0.00000     -6.93048        -0.007132     -0.000000     -0.001264
     -2.67886     -0.00000     -8.19748         0.002834     -0.000000     -0.001388
 -----------------------------------------------------------------------------------
    total drift:                               -0.000000      0.000000      0.000000
```

The table follows the longest of each kind of bond that the unstrained crystal has, which are the contacts within 1.2 times an atom's nearest distance and under 1 Å longer than the sum of the covalent radii. Together, the steps are:

| strain (%) | stress (GPa) | energy (meV/atom) | volume (Å³/atom) | space group | longest Al–Y (Å) | longest Sr–Sr (Å) | longest Sr–Y (Å) | longest Y–Y (Å) |
| --- | --- | --- | --- | --- | --- | --- | --- | --- |
| 0.00 | -0.003 | 0.00 | 31.743 | C2/m | 3.239 | 4.066 | 3.973 | 3.790 |
| 3.00 | 1.400 | 4.38 | 32.079 | C2/m | 3.252 | 4.048 | 3.936 | 3.903 |
| 6.09 | 2.380 | 15.93 | 32.328 | C2/m | 3.264 | 4.028 | 3.900 | 4.021 |
| 9.27 | 2.833 | 31.74 | 32.445 | C2/m | 3.273 | 4.141 | 3.863 | 4.141 |
| 12.55 | 2.659 | 48.15 | 32.332 | C2/m | 3.282 | 4.265 | 3.823 | 4.265 |

In the relaxed steps the other five stresses stay within 0.010 GPa of the unstrained cell's. The first step's rise in stress over its strain is 46.7 GPa, where the elastic tensor, calculated separately, gives 53.2 for a very small one. The work of a step is the mean of stress times volume at its two ends, times its logarithmic strain, summed over the components. Up to step 3 that comes to 31.1 meV per atom, against a rise in energy of 31.7.

The highest stress is 2.83 GPa, at step 3, so the peak lies at a strain between 6.1 and 12.6%. If the curve bends downwards, no step rises by more than the one before it, so the peak is at most 2 × 2.380 − 1.400 = 3.36 GPa. The strength is then 2.83 to 3.36 GPa. At step 4 the bond that has stretched most in proportion, which need not be the longest, is Y–Y, from 3.79 Å at rest to 4.27.

### The pull along [1 0 0]

In Cartesian axes the pull is along (1.00, 0.00, 0.00). Each step adds a strain of 3% to the last cell.

Step 1:

```
point 1
DAV:  53    -0.348819568770E+03   -0.29941E-07   -0.56641E-07 10608   0.229E-03
   1 F= -.34881957E+03 E0= -.34881957E+03  d E =0.000000E+00
  in kB     -17.62933     0.29903    -0.70643     0.00000     0.00000     0.36576
  largest force 33.8 meV/Å
point 2
DAV:  13    -0.348821181090E+03   -0.36617E-06   -0.24857E-06 12872   0.537E-03
   1 F= -.34882118E+03 E0= -.34882118E+03  d E =0.000000E+00
  in kB     -17.39507    -0.38045     0.06486     0.00000    -0.00000    -0.04330
  largest force 6.3 meV/Å
point 3
DAV:   9    -0.348821265920E+03   -0.84140E-06   -0.10816E-06 11264   0.320E-03
   1 F= -.34882127E+03 E0= -.34882127E+03  d E =0.000000E+00
  in kB     -17.34174    -0.08267    -0.06642     0.00000    -0.00000     0.00525
  largest force 2.2 meV/Å
```

The last point's cell, positions and forces are:

```
  volume of cell :      643.48
      direct lattice vectors                 reciprocal lattice vectors
    -0.000000000 -3.751914340 -0.000000000    -0.077200568 -0.266530605 -0.008234721
    -6.474938863  1.875957170 -0.015913729    -0.154401135  0.000000000 -0.016469443
     2.824621346 -0.000000000-26.480843945     0.000092788  0.000000000 -0.037753250

 POSITION                                       TOTAL-FORCE (eV/Angst)
 -----------------------------------------------------------------------------------
     -3.89033     -1.87596    -10.88910         0.000354      0.000000     -0.000185
      0.24002     -0.00000    -15.60766        -0.000354      0.000000      0.000185
     -2.12616      0.00000    -20.28324         0.000327     -0.000000      0.000153
     -1.52415     -1.87596     -6.21352        -0.000327     -0.000000     -0.000153
     -0.29085     -0.00000    -24.54052        -0.000326     -0.000000     -0.000260
      0.00000     -1.87596     -0.00000        -0.000000      0.000000      0.000000
     -3.35947     -1.87596     -1.95624         0.000326      0.000000      0.000260
      0.31931     -1.87596     -9.86068         0.000560     -0.000000     -0.000361
      1.41231     -1.87596    -13.24042        -0.000000      0.000000      0.000000
     -1.62860     -0.00000    -11.89687         0.000495     -0.000000      0.000199
     -2.02171     -1.87596    -14.59989        -0.000495      0.000000     -0.000199
     -0.94683     -1.87596    -17.96618         0.000940     -0.000000     -0.000052
     -3.96963      0.00000    -16.63608        -0.000560     -0.000000      0.000361
      2.04349     -0.00000    -19.34419        -0.000017     -0.000000     -0.002161
     -3.29191     -1.87596    -22.59632         0.000235      0.000000      0.000351
      0.12327     -1.87596    -21.37502         0.000367      0.000000      0.000914
     -0.35841     -0.00000     -3.90043        -0.000235     -0.000000     -0.000351
     -3.77359     -0.00000     -5.12174        -0.000367     -0.000000     -0.000914
     -5.69381     -1.87596     -7.15257         0.000017      0.000000      0.002161
     -2.70349     -0.00000     -8.53058        -0.000940     -0.000000      0.000052
 -----------------------------------------------------------------------------------
    total drift:                                0.000000     -0.000000     -0.000000
```

Step 2:

```
point 1
DAV:  35    -0.348516972997E+03    0.69906E-06   -0.71937E-06 16328   0.659E-03
   1 F= -.34851697E+03 E0= -.34851697E+03  d E =0.000000E+00
  in kB     -33.16535     0.16733    -0.65088    -0.00000     0.00000     0.28713
  largest force 35.3 meV/Å
point 2
DAV:  13    -0.348518344392E+03   -0.12100E-06   -0.40258E-07 11896   0.188E-03
   1 F= -.34851834E+03 E0= -.34851834E+03  d E =0.000000E+00
  in kB     -33.10519    -0.27474    -0.03701     0.00000     0.00000    -0.18095
  largest force 16.7 meV/Å
point 3
DAV:  11    -0.348518619172E+03   -0.81673E-08   -0.16523E-06 10696   0.249E-03
   1 F= -.34851862E+03 E0= -.34851862E+03  d E =0.000000E+00
  in kB     -33.11516    -0.12580    -0.03443     0.00000     0.00000    -0.00626
  largest force 2.2 meV/Å
```

The last point's cell, positions and forces are:

```
  volume of cell :      652.17
      direct lattice vectors                 reciprocal lattice vectors
     0.000000000 -3.712996879  0.000000000    -0.074914441 -0.269324223 -0.007928566
    -6.669296376  1.856498440 -0.047094612    -0.149828881 -0.000000000 -0.015857131
     2.785244506  0.000000000-26.316870009     0.000268122 -0.000000000 -0.037970063

 POSITION                                       TOTAL-FORCE (eV/Angst)
 -----------------------------------------------------------------------------------
     -4.04613     -1.85650    -10.84588         0.001167     -0.000000      0.000204
      0.16208      0.00000    -15.51809        -0.001167      0.000000     -0.000204
     -2.33369      0.00000    -20.17412        -0.000273      0.000000     -0.000043
     -1.55036     -1.85650     -6.18985         0.000273     -0.000000      0.000043
     -0.44345      0.00000    -24.42189        -0.001065      0.000000      0.000484
      0.00000     -1.85650      0.00000         0.000000      0.000000      0.000000
     -3.44060     -1.85650     -1.94207         0.001065     -0.000000     -0.000484
      0.31033     -1.85650     -9.80606         0.002105     -0.000000     -0.000630
      1.39262     -1.85650    -13.15844         0.000000      0.000000     -0.000000
     -1.73089      0.00000    -11.82850         0.002035     -0.000000     -0.000008
     -2.15316     -1.85650    -14.53547        -0.002035      0.000000      0.000008
     -1.08318     -1.85650    -17.87264         0.000416     -0.000000      0.001590
     -4.19438     -0.00000    -16.55791        -0.002105      0.000000      0.000630
      1.97697      0.00000    -19.23828         0.000104      0.000000     -0.001068
     -3.53275     -1.85650    -22.48851        -0.000406      0.000000     -0.001011
     -0.02818     -1.85650    -21.25051         0.000573     -0.000000      0.000458
     -0.35130      0.00000     -3.87545         0.000406     -0.000000      0.001011
     -3.85587      0.00000     -5.11346        -0.000573      0.000000     -0.000458
     -5.86102     -1.85650     -7.12569        -0.000104     -0.000000      0.001068
     -2.80088      0.00000     -8.49133        -0.000416      0.000000     -0.001590
 -----------------------------------------------------------------------------------
    total drift:                                0.000003      0.000000     -0.000003
```

Step 3:

```
point 1
DAV:  43    -0.348034194891E+03    0.81274E-06   -0.42386E-06 13960   0.446E-03
   1 F= -.34803419E+03 E0= -.34803419E+03  d E =0.000000E+00
  in kB     -45.85816     1.10628    -1.07568    -0.00000    -0.00000    -0.22473
  largest force 23.7 meV/Å
point 2
DAV:  11    -0.348035860540E+03   -0.43174E-06   -0.93824E-06 17840   0.778E-03
   1 F= -.34803586E+03 E0= -.34803586E+03  d E =0.000000E+00
  in kB     -46.39152    -0.50632    -0.08932    -0.00000     0.00000    -0.02803
  largest force 14.1 meV/Å
point 3
DAV:  11    -0.348036155917E+03   -0.54034E-06   -0.54846E-06 14496   0.576E-03
   1 F= -.34803616E+03 E0= -.34803616E+03  d E =0.000000E+00
  in kB     -46.32345    -0.33141     0.06613    -0.00000     0.00000     0.05833
  largest force 5.9 meV/Å
point 4
DAV:  11    -0.348036245186E+03   -0.65964E-06   -0.55089E-07 10656   0.235E-03
   1 F= -.34803625E+03 E0= -.34803625E+03  d E =0.000000E+00
  in kB     -46.25886    -0.00740    -0.14845    -0.00000     0.00000     0.02613
  largest force 2.4 meV/Å
```

The last point's cell, positions and forces are:

```
  volume of cell :      660.11
      direct lattice vectors                 reciprocal lattice vectors
     0.000000013 -3.674333007  0.000000001    -0.072680537 -0.272158239 -0.007477362
    -6.869728048  1.837166478 -0.094213926    -0.145361076 -0.000000001 -0.014954725
     2.686691479  0.000000000-26.114847485     0.000524416 -0.000000000 -0.038238441

 POSITION                                       TOTAL-FORCE (eV/Angst)
 -----------------------------------------------------------------------------------
     -4.22986     -1.83717    -10.79917        -0.000333     -0.000000     -0.000001
      0.04683     -0.00000    -15.40989         0.000333      0.000000      0.000001
     -2.58744     -0.00000    -20.05373         0.000670      0.000000     -0.000439
     -1.59560     -1.83717     -6.15533        -0.000670     -0.000000      0.000439
     -0.66238     -0.00000    -24.27373         0.000532      0.000000      0.000184
      0.00000     -1.83717      0.00000         0.000000     -0.000000     -0.000000
     -3.52066     -1.83717     -1.93533        -0.000532     -0.000000     -0.000184
      0.27241     -1.83717     -9.73920        -0.001354     -0.000000     -0.000766
      1.34335     -1.83717    -13.05742         0.000000     -0.000000     -0.000000
     -1.85416     -0.00000    -11.74672        -0.000160     -0.000000      0.000180
     -2.32888     -1.83717    -14.46234         0.000160      0.000000     -0.000180
     -1.26039     -1.83717    -17.76486        -0.001325     -0.000000     -0.000636
     -4.45545     -0.00000    -16.46987         0.001354      0.000000      0.000766
      1.86288     -0.00000    -19.10485         0.000644      0.000000     -0.000372
     -3.82004     -1.83717    -22.36610        -0.000862     -0.000000      0.002287
     -0.21402     -1.83717    -21.10301         0.000610      0.000000      0.000513
     -0.36300     -0.00000     -3.84296         0.000862      0.000000     -0.002287
     -3.96902     -0.00000     -5.10605        -0.000610     -0.000000     -0.000513
     -6.04592     -1.83717     -7.10422        -0.000644     -0.000000      0.000372
     -2.92265     -0.00000     -8.44421         0.001325      0.000000      0.000636
 -----------------------------------------------------------------------------------
    total drift:                               -0.000000      0.000000      0.000000
```

Step 4:

```
point 1
DAV:  49    -0.347399765038E+03    0.67940E-06   -0.36981E-06 16184   0.547E-03
   1 F= -.34739977E+03 E0= -.34739977E+03  d E =0.000000E+00
  in kB     -56.81935     0.45135    -0.48022     0.00000    -0.00000     0.21332
  largest force 27.2 meV/Å
point 2
DAV:  13    -0.347401945366E+03   -0.82603E-06   -0.39587E-06 15824   0.629E-03
   1 F= -.34740195E+03 E0= -.34740195E+03  d E =0.000000E+00
  in kB     -56.57251    -0.28431     0.02554     0.00000     0.00000    -0.13617
  largest force 25.0 meV/Å
point 3
DAV:  12    -0.347403084362E+03    0.73108E-06   -0.18346E-06 11888   0.329E-03
   1 F= -.34740308E+03 E0= -.34740308E+03  d E =0.000000E+00
  in kB     -56.79362    -0.17486    -0.05821     0.00000    -0.00000    -0.00069
  largest force 6.5 meV/Å
point 4
DAV:  10    -0.347403307732E+03   -0.22065E-06   -0.34925E-06 15120   0.527E-03
   1 F= -.34740331E+03 E0= -.34740331E+03  d E =0.000000E+00
  in kB     -56.79780    -0.06238    -0.12676     0.00000    -0.00000     0.01247
  largest force 1.8 meV/Å
```

The last point's cell, positions and forces are:

```
  volume of cell :      667.45
      direct lattice vectors                 reciprocal lattice vectors
    -0.000000013 -3.634084732 -0.000000001    -0.070490848 -0.275172450 -0.006783901
    -7.076937180  1.817042391 -0.168148423    -0.140981694  0.000000001 -0.013567802
     2.491902507  0.000000000-25.893112708     0.000915527  0.000000000 -0.038532200

 POSITION                                       TOTAL-FORCE (eV/Angst)
 -----------------------------------------------------------------------------------
     -4.46141     -1.81704    -10.76313        -0.000722      0.000000      0.000006
     -0.12362      0.00000    -15.29813         0.000722     -0.000000     -0.000006
     -2.92362      0.00000    -19.92548         0.000188     -0.000000     -0.000019
     -1.66141     -1.81704     -6.13578        -0.000188      0.000000      0.000019
     -0.98950      0.00000    -24.11142         0.000076      0.000000     -0.001746
     -0.00000     -1.81704     -0.00000         0.000000      0.000000      0.000000
     -3.59554     -1.81704     -1.94984        -0.000076     -0.000000      0.001746
      0.18003     -1.81704     -9.67354         0.001347     -0.000000      0.001109
      1.24595     -1.81704    -12.94656         0.000000      0.000000      0.000000
     -2.01710      0.00000    -11.67080         0.000428     -0.000000      0.000397
     -2.56793     -1.81704    -14.39047        -0.000428      0.000000     -0.000397
     -1.50923     -1.81704    -17.64947         0.000475     -0.000000     -0.001218
     -4.76506      0.00000    -16.38772        -0.001347      0.000000     -0.001109
      1.66277      0.00000    -18.94774         0.001083     -0.000000      0.000741
     -4.19081     -1.81704    -22.23774         0.000155     -0.000000      0.001193
     -0.47529     -1.81704    -20.94282         0.001808     -0.000000     -0.000189
     -0.39422      0.00000     -3.82352        -0.000155      0.000000     -0.001193
     -4.10974      0.00000     -5.11844        -0.001808      0.000000      0.000189
     -6.24781     -1.81704     -7.11352        -0.001083      0.000000     -0.000741
     -3.07581      0.00000     -8.41179        -0.000475      0.000000      0.001218
 -----------------------------------------------------------------------------------
    total drift:                                0.000000     -0.000000      0.000000
```

Step 5:

```
point 1
DAV:  66    -0.346630072644E+03    0.66407E-06   -0.16610E-06 11872   0.448E-03
   1 F= -.34663007E+03 E0= -.34663007E+03  d E =0.000000E+00
  in kB     -63.25482     0.07626     1.77381     0.00000    -0.00000    -0.04162
  largest force 60.2 meV/Å
point 2
DAV:  20    -0.346623851783E+03   -0.83735E-07   -0.13638E-06 12160   0.291E-03
   1 F= -.34662385E+03 E0= -.34662385E+03  d E =0.000000E+00
  in kB     -63.88917    -0.38899    -0.78882     0.00000    -0.00000     0.61425
  largest force 130.3 meV/Å
point 3
DAV:  51    -0.346630073936E+03    0.85693E-06   -0.66919E-06 17864   0.661E-03
   1 F= -.34663007E+03 E0= -.34663007E+03  d E =0.000000E+00
  in kB     -63.26822     0.07827     1.76103     0.00000    -0.00000    -0.04805
  largest force 59.4 meV/Å
point 4
DAV:  15    -0.346624319156E+03    0.36702E-06   -0.91584E-06 16032   0.728E-03
   1 F= -.34662432E+03 E0= -.34662432E+03  d E =0.000000E+00
  in kB     -63.82277    -0.35782    -0.69521     0.00000    -0.00000     0.59427
  largest force 129.9 meV/Å
point 5
DAV:  15    -0.346640725632E+03    0.47007E-06   -0.25671E-06 11784   0.389E-03
   1 F= -.34664073E+03 E0= -.34664073E+03  d E =0.000000E+00
  in kB     -63.92008    -0.06093    -0.11129     0.00000    -0.00000     0.09719
  largest force 18.2 meV/Å
point 6
DAV:  13    -0.346644861965E+03   -0.63889E-06   -0.11289E-06 11120   0.393E-03
   1 F= -.34664486E+03 E0= -.34664486E+03  d E =0.000000E+00
  in kB     -63.91018    -0.29111    -0.37374     0.00000     0.00000    -0.01519
  largest force 14.7 meV/Å
point 7
DAV:  13    -0.346647147933E+03   -0.45896E-06   -0.56622E-06 14856   0.548E-03
   1 F= -.34664715E+03 E0= -.34664715E+03  d E =0.000000E+00
  in kB     -64.01171    -0.08652    -0.37473     0.00000     0.00000     0.01868
  largest force 10.1 meV/Å
point 8
DAV:  16    -0.346650908391E+03    0.34827E-06   -0.26907E-06 13784   0.483E-03
   1 F= -.34665091E+03 E0= -.34665091E+03  d E =0.000000E+00
  in kB     -64.10817    -0.11307    -0.36674     0.00000     0.00000    -0.18687
  largest force 10.4 meV/Å
point 9
DAV:  13    -0.346651395322E+03    0.32024E-06   -0.16880E-06 10696   0.370E-03
   1 F= -.34665140E+03 E0= -.34665140E+03  d E =0.000000E+00
  in kB     -64.28132    -0.08580     0.03234     0.00000     0.00000    -0.19356
  largest force 6.7 meV/Å
```

The last point's cell, positions and forces are:

```
  volume of cell :      672.86
      direct lattice vectors                 reciprocal lattice vectors
    -0.000000012 -3.591791436 -0.000000001    -0.068330230 -0.278412602 -0.005599036
    -7.292903065  1.795895743 -0.299026422    -0.136660459  0.000000000 -0.011198072
     2.097755812  0.000000001-25.600860662     0.001596239  0.000000000 -0.038930390

 POSITION                                       TOTAL-FORCE (eV/Angst)
 -----------------------------------------------------------------------------------
     -4.76328     -1.79590    -10.74854        -0.000106      0.000000     -0.000989
     -0.43187      0.00000    -15.15135         0.000106     -0.000000      0.000989
     -3.41771      0.00000    -19.77729        -0.001008      0.000000      0.001557
     -1.77743     -1.79590     -6.12260         0.001008     -0.000000     -0.001557
     -1.53436      0.00000    -23.91212        -0.001028      0.000000     -0.002603
     -0.00000     -1.79590     -0.00000        -0.000000     -0.000000     -0.000000
     -3.66079     -1.79590     -1.98776         0.001028     -0.000000      0.002603
      0.00369     -1.79590     -9.58620         0.001540     -0.000000      0.000398
      1.04888     -1.79590    -12.80043        -0.000000     -0.000000     -0.000000
     -2.22991      0.00000    -11.59362         0.000074     -0.000000     -0.000088
     -2.96523     -1.79590    -14.30627        -0.000074      0.000000      0.000088
     -1.90956     -1.79590    -17.50517         0.001230     -0.000000     -0.000881
     -5.19884      0.00000    -16.31369        -0.001540      0.000000     -0.000398
      1.30119      0.00000    -18.73490         0.000408     -0.000000      0.001319
     -4.72809     -1.79590    -22.09677        -0.002713      0.000000      0.000779
     -0.88190     -1.79590    -20.74892         0.005413     -0.000000     -0.003875
     -0.46706      0.00000     -3.80311         0.002713     -0.000000     -0.000779
     -4.31325      0.00000     -5.15096        -0.005413      0.000000      0.003875
     -6.49634     -1.79590     -7.16499        -0.000408      0.000000     -0.001319
     -3.28559      0.00000     -8.39472        -0.001230      0.000000      0.000881
 -----------------------------------------------------------------------------------
    total drift:                               -0.000000      0.000000     -0.000000
```

Step 6:

```
point 1
DAV:  60    -0.345833656861E+03   -0.14440E-06   -0.54611E-06 20104   0.756E-03
   1 F= -.34583366E+03 E0= -.34583366E+03  d E =0.000000E+00
  in kB     -66.28219    -0.75437    -0.09789     0.00000    -0.00000     0.81314
  largest force 71.4 meV/Å
point 2
DAV:  16    -0.345842819827E+03   -0.37235E-06   -0.89295E-07 10608   0.312E-03
   1 F= -.34584282E+03 E0= -.34584282E+03  d E =0.000000E+00
  in kB     -65.11545    -0.35485    -0.09161     0.00000    -0.00000     0.16831
  largest force 80.3 meV/Å
point 3
DAV:  13    -0.345849809750E+03   -0.43370E-06   -0.24416E-06 15632   0.388E-03
   1 F= -.34584981E+03 E0= -.34584981E+03  d E =0.000000E+00
  in kB     -64.23986    -0.28938    -0.24582     0.00000    -0.00000    -0.10151
  largest force 32.5 meV/Å
point 4
DAV:  55    -0.345849824524E+03   -0.53632E-05   -0.42904E-05 14712   0.137E-02
   1 F= -.34584982E+03 E0= -.34584982E+03  d E =0.000000E+00
  in kB     -64.24989    -0.31046    -0.29791    -0.00000     0.00000    -0.05697
  largest force 33.1 meV/Å
point 5
DAV:  49    -0.345849812588E+03    0.19294E-06   -0.10142E-06 16005   0.255E-03
   1 F= -.34584981E+03 E0= -.34584981E+03  d E =0.000000E+00
  in kB     -64.26676    -0.32609    -0.28070    -0.00000     0.00000    -0.08138
  largest force 33.8 meV/Å
point 6
DAV:  13    -0.345849868412E+03    0.35754E-06   -0.89453E-06 17295   0.640E-03
   1 F= -.34584987E+03 E0= -.34584987E+03  d E =0.000000E+00
  in kB     -63.69672    -0.25113     0.18332    -0.00000     0.00000     0.05656
  largest force 50.2 meV/Å
point 7
DAV:  13    -0.345851939322E+03   -0.70381E-06   -0.14155E-06 15285   0.379E-03
   1 F= -.34585194E+03 E0= -.34585194E+03  d E =0.000000E+00
  in kB     -64.04979    -0.10619    -0.03745    -0.00000     0.00000     0.05281
  largest force 13.5 meV/Å
point 8
DAV:  13    -0.345852773362E+03    0.55673E-06   -0.19310E-06 13350   0.346E-03
   1 F= -.34585277E+03 E0= -.34585277E+03  d E =0.000000E+00
  in kB     -63.67090    -0.11125    -0.00401    -0.00000     0.00000     0.09212
  largest force 14.0 meV/Å
point 9
DAV:  14    -0.345853921967E+03   -0.33875E-06   -0.83139E-07 12825   0.281E-03
   1 F= -.34585392E+03 E0= -.34585392E+03  d E =0.000000E+00
  in kB     -63.78185    -0.22130     0.03377    -0.00000     0.00000     0.12689
  largest force 8.9 meV/Å
point 10
DAV:  14    -0.345854695532E+03   -0.78692E-06   -0.22749E-06 15195   0.480E-03
   1 F= -.34585470E+03 E0= -.34585470E+03  d E =0.000000E+00
  in kB     -63.62488    -0.12172    -0.05998    -0.00000     0.00000     0.10938
  largest force 5.3 meV/Å
```

The last point's cell, positions and forces are:

```
  volume of cell :      671.73
      direct lattice vectors                 reciprocal lattice vectors
     0.000000000 -3.538588148  0.000000000    -0.066231167 -0.282598584 -0.003743514
    -7.520361766  1.769294074 -0.512262491    -0.132462335 -0.000000000 -0.007487029
     1.421254027  0.000000000-25.145171393     0.002698549 -0.000000000 -0.039616540

 POSITION                                       TOTAL-FORCE (eV/Angst)
 -----------------------------------------------------------------------------------
     -5.15453     -1.76929    -10.73634         0.000519     -0.000000      0.000582
     -0.94458     -0.00000    -14.92109        -0.000519      0.000000     -0.000582
     -4.19154      0.00000    -19.54438        -0.000442      0.000000     -0.000769
     -1.90757     -1.76929     -6.11305         0.000442     -0.000000      0.000769
     -2.42719      0.00000    -23.59562         0.001939     -0.000000      0.000699
      0.00000     -1.76929      0.00000        -0.000000     -0.000000     -0.000000
     -3.67192     -1.76929     -2.06181        -0.001939      0.000000     -0.000699
     -0.26863     -1.76929     -9.45444        -0.003452      0.000000     -0.000817
      0.71063     -1.76929    -12.57259         0.000000     -0.000000     -0.000000
     -2.51008      0.00000    -11.50241         0.000024      0.000000     -0.001192
     -3.58903     -1.76929    -14.15502        -0.000024     -0.000000      0.001192
     -2.55945     -1.76929    -17.27993        -0.005315     -0.000000      0.000335
     -5.83047      0.00000    -16.20300         0.003452     -0.000000      0.000817
      0.64274     -0.00000    -18.37488         0.004169      0.000000     -0.000327
     -5.58281     -1.76929    -21.87239         0.000316      0.000000     -0.002589
     -1.53916     -1.76929    -20.45419        -0.000422      0.000000     -0.000771
     -0.51630      0.00000     -3.78505        -0.000316     -0.000000      0.002589
     -4.55995     -0.00000     -5.20325         0.000422     -0.000000      0.000771
     -6.74185     -1.76929     -7.28256        -0.004169     -0.000000      0.000327
     -3.53965      0.00000     -8.37750         0.005315      0.000000     -0.000335
 -----------------------------------------------------------------------------------
    total drift:                                0.000000      0.000000      0.000000
```

Step 7:

```
point 1
DAV:  67    -0.345068054604E+03   -0.15286E-06   -0.11708E-06 11848   0.269E-03
   1 F= -.34506805E+03 E0= -.34506805E+03  d E =0.000000E+00
  in kB     -59.83252    -1.00601    -0.86664    -0.00000     0.00000     0.83047
  largest force 160.8 meV/Å
point 2
DAV:  16    -0.345087120100E+03   -0.30405E-06   -0.17152E-06 11000   0.455E-03
   1 F= -.34508712E+03 E0= -.34508712E+03  d E =0.000000E+00
  in kB     -65.63713     1.20352    -0.56815    -0.00000     0.00000     0.85016
  largest force 118.6 meV/Å
point 3
DAV:  14    -0.345103155257E+03   -0.31807E-06   -0.12262E-06 10608   0.344E-03
   1 F= -.34510316E+03 E0= -.34510316E+03  d E =0.000000E+00
  in kB     -63.27324    -0.33854    -0.50043    -0.00000     0.00000     0.50838
  largest force 28.5 meV/Å
point 4
DAV:  13    -0.345105159332E+03   -0.15689E-06   -0.17775E-06 11808   0.451E-03
   1 F= -.34510516E+03 E0= -.34510516E+03  d E =0.000000E+00
  in kB     -62.99493    -0.28923    -0.21723    -0.00000     0.00000     0.17480
  largest force 10.1 meV/Å
point 5
DAV:  13    -0.345106113333E+03   -0.71941E-07   -0.11132E-06 10712   0.344E-03
   1 F= -.34510611E+03 E0= -.34510611E+03  d E =0.000000E+00
  in kB     -62.92722    -0.08153     0.25498    -0.00000    -0.00000    -0.01192
  largest force 13.0 meV/Å
point 6
DAV:  13    -0.345106997153E+03   -0.51494E-06   -0.34735E-06 15256   0.532E-03
   1 F= -.34510700E+03 E0= -.34510700E+03  d E =0.000000E+00
  in kB     -62.97291     0.07381     0.24042    -0.00000    -0.00000     0.09203
  largest force 14.8 meV/Å
point 7
DAV:  13    -0.345107678304E+03    0.16723E-06   -0.55245E-06 14688   0.547E-03
   1 F= -.34510768E+03 E0= -.34510768E+03  d E =0.000000E+00
  in kB     -63.11952     0.02963    -0.04364    -0.00000     0.00000     0.31614
  largest force 6.2 meV/Å
```

The last point's cell, positions and forces are:

```
  volume of cell :      667.89
      direct lattice vectors                 reciprocal lattice vectors
    -0.000000000 -3.484100947  0.000000000    -0.064271922 -0.287018090 -0.001962950
    -7.757396950  1.742050473 -0.721968224    -0.128543844  0.000000000 -0.003925901
     0.752585525  0.000000000-24.641539448     0.003766184 -0.000000000 -0.040466856

 POSITION                                       TOTAL-FORCE (eV/Angst)
 -----------------------------------------------------------------------------------
     -5.58453     -1.74205    -10.69400         0.000256      0.000000     -0.000021
     -1.42028      0.00000    -14.66951        -0.000256     -0.000000      0.000021
     -4.93496      0.00000    -19.31750         0.002187      0.000000     -0.001901
     -2.06985     -1.74205     -6.04601        -0.002187     -0.000000      0.001901
     -3.34402     -0.00000    -23.21561         0.000991     -0.000000      0.000284
      0.00000     -1.74205      0.00000         0.000000      0.000000      0.000000
     -3.66079     -1.74205     -2.14790        -0.000991      0.000000     -0.000284
     -0.56729     -1.74205     -9.28029        -0.001122     -0.000000      0.005667
      0.37629     -1.74205    -12.32077         0.000000      0.000000      0.000000
     -2.84627      0.00000    -11.38299        -0.001248      0.000000     -0.002442
     -4.15854     -1.74205    -13.98052         0.001248     -0.000000      0.002442
     -3.18260     -1.74205    -17.04944        -0.000936     -0.000000      0.000655
     -6.43752      0.00000    -16.08321         0.001122      0.000000     -0.005667
      0.04011      0.00000    -17.99163        -0.003259     -0.000000      0.005269
     -6.47266     -1.74205    -21.63361        -0.000038      0.000000     -0.002366
     -2.14572     -1.74205    -20.13132        -0.000515      0.000000     -0.002165
     -0.53216     -0.00000     -3.72990         0.000038     -0.000000      0.002366
     -4.85909      0.00000     -5.23218         0.000515     -0.000000      0.002165
     -7.04492     -1.74205     -7.37188         0.003259      0.000000     -0.005269
     -3.82221     -0.00000     -8.31406         0.000936      0.000000     -0.000655
 -----------------------------------------------------------------------------------
    total drift:                                0.000000      0.000000      0.000000
```

Step 8:

```
point 1
DAV:  39    -0.344311180330E+03    0.44196E-06   -0.17343E-06 13288   0.356E-03
   1 F= -.34431118E+03 E0= -.34431118E+03  d E =0.000000E+00
  in kB     -66.48452    -2.03815     0.71187     0.00000    -0.00000     0.54847
  largest force 61.1 meV/Å
point 2
DAV:  13    -0.344302532289E+03   -0.39734E-06   -0.41168E-06 15792   0.712E-03
   1 F= -.34430253E+03 E0= -.34430253E+03  d E =0.000000E+00
  in kB     -65.77628     0.58802    -0.46529     0.00000    -0.00000     0.14414
  largest force 137.8 meV/Å
point 3
DAV:  15    -0.344318731992E+03   -0.21868E-06   -0.16846E-06 11800   0.418E-03
   1 F= -.34431873E+03 E0= -.34431873E+03  d E =0.000000E+00
  in kB     -65.89010     0.00712    -0.30911     0.00000     0.00000    -0.28934
  largest force 19.3 meV/Å
point 4
DAV:  10    -0.344319151756E+03   -0.65349E-06   -0.76021E-06 15584   0.706E-03
   1 F= -.34431915E+03 E0= -.34431915E+03  d E =0.000000E+00
  in kB     -65.80124    -0.05898    -0.06142     0.00000     0.00000    -0.04532
  largest force 10.2 meV/Å
point 5
DAV:  10    -0.344319256987E+03    0.83513E-06   -0.29002E-06 13296   0.394E-03
   1 F= -.34431926E+03 E0= -.34431926E+03  d E =0.000000E+00
  in kB     -65.96035    -0.10053    -0.07457     0.00000     0.00000    -0.02994
  largest force 2.2 meV/Å
```

The last point's cell, positions and forces are:

```
  volume of cell :      668.97
      direct lattice vectors                 reciprocal lattice vectors
    -0.000000011 -3.447631106 -0.000000000    -0.062381389 -0.290054234 -0.000964269
    -8.002224342  1.723815578 -0.840157000    -0.124762776  0.000000000 -0.001928537
     0.374209278  0.000000000-24.208705382     0.004329861 -0.000000000 -0.041240525

 POSITION                                       TOTAL-FORCE (eV/Angst)
 -----------------------------------------------------------------------------------
     -5.91618     -1.72382    -10.59522        -0.000169      0.000000     -0.000519
     -1.71184      0.00000    -14.45364         0.000169     -0.000000      0.000519
     -5.41155      0.00000    -19.14565         0.000090     -0.000000     -0.000877
     -2.21646     -1.72382     -5.90322        -0.000090      0.000000      0.000877
     -4.01271      0.00000    -22.85367         0.000018     -0.000000     -0.000673
     -0.00000     -1.72382     -0.00000        -0.000000      0.000000      0.000000
     -3.61530     -1.72382     -2.19520        -0.000018      0.000000      0.000673
     -0.79416     -1.72382     -9.08618        -0.002089      0.000000     -0.000068
      0.18710     -1.72382    -12.10435        -0.000000      0.000000      0.000000
     -3.06664      0.00000    -11.25489        -0.000217      0.000000      0.000890
     -4.56137     -1.72382    -13.79397         0.000217     -0.000000     -0.000890
     -3.59780     -1.72382    -16.86735        -0.000856      0.000000      0.000584
     -6.83385      0.00000    -15.96269         0.002089     -0.000000      0.000068
     -0.35550      0.00000    -17.66055        -0.002042      0.000000     -0.000895
     -7.10638     -1.72382    -21.38837         0.000316     -0.000000     -0.000179
     -2.47603     -1.72382    -19.88561         0.000460     -0.000000      0.000005
     -0.52163      0.00000     -3.66049        -0.000316      0.000000      0.000179
     -5.15199      0.00000     -5.16325        -0.000460      0.000000     -0.000005
     -7.27252     -1.72382     -7.38832         0.002042     -0.000000      0.000895
     -4.03021      0.00000     -8.18151         0.000856     -0.000000     -0.000584
 -----------------------------------------------------------------------------------
    total drift:                                0.000000     -0.000000      0.000000
```

Step 9:

```
point 1
DAV:  41    -0.343406168489E+03   -0.68675E-06   -0.64457E-06 16048   0.609E-03
   1 F= -.34340617E+03 E0= -.34340617E+03  d E =0.000000E+00
  in kB     -79.37701    -5.51543    -4.75182     0.00000    -0.00000     0.52573
  largest force 145.3 meV/Å
point 2
DAV:  16    -0.343512275873E+03    0.71254E-06   -0.72348E-06 14064   0.556E-03
   1 F= -.34351228E+03 E0= -.34351228E+03  d E =0.000000E+00
  in kB     -66.94896    -1.84481    -1.29061     0.00000     0.00000    -1.19844
  largest force 109.6 meV/Å
point 3
DAV:  16    -0.343555159253E+03   -0.13610E-06   -0.12536E-06 11096   0.488E-03
   1 F= -.34355516E+03 E0= -.34355516E+03  d E =0.000000E+00
  in kB     -55.99177     2.53593     0.80334     0.00000     0.00000    -1.71570
  largest force 128.4 meV/Å
point 4
DAV:  15    -0.343619345790E+03    0.73673E-06   -0.34070E-06 12816   0.378E-03
   1 F= -.34361935E+03 E0= -.34361935E+03  d E =0.000000E+00
  in kB     -44.55750     5.65695     0.59488     0.00000     0.00000    -1.47446
  largest force 134.1 meV/Å
point 5
DAV:  15    -0.343712027509E+03   -0.14872E-06   -0.94869E-07 10800   0.311E-03
   1 F= -.34371203E+03 E0= -.34371203E+03  d E =0.000000E+00
  in kB     -35.83652     8.27595    -2.49849     0.00000    -0.00000     2.81155
  largest force 207.6 meV/Å
point 6
DAV:  14    -0.343795282605E+03   -0.47468E-06   -0.51723E-06 16864   0.661E-03
   1 F= -.34379528E+03 E0= -.34379528E+03  d E =0.000000E+00
  in kB     -34.24186     0.69603    -5.61171     0.00000    -0.00000     5.03257
  largest force 287.5 meV/Å
point 7
DAV:  14    -0.343870450895E+03   -0.39098E-06   -0.37193E-06 16112   0.572E-03
   1 F= -.34387045E+03 E0= -.34387045E+03  d E =0.000000E+00
  in kB     -25.90436     0.87275    -1.55158     0.00000    -0.00000     2.00159
  largest force 276.1 meV/Å
point 8
DAV:  14    -0.343771153357E+03   -0.65277E-06   -0.56219E-06 16336   0.633E-03
   1 F= -.34377115E+03 E0= -.34377115E+03  d E =0.000000E+00
  in kB     -29.35078    -5.17936     5.76342     0.00000     0.00000    -5.96125
  largest force 555.8 meV/Å
point 9
DAV:  38    -0.343870451249E+03    0.52965E-06   -0.68275E-06 20550   0.782E-03
   1 F= -.34387045E+03 E0= -.34387045E+03  d E =0.000000E+00
  in kB     -25.89481     0.89039    -1.51766     0.00000    -0.00000     2.00177
  largest force 275.5 meV/Å
point 10
DAV:  14    -0.343951253216E+03    0.24545E-07   -0.28743E-06 16005   0.465E-03
   1 F= -.34395125E+03 E0= -.34395125E+03  d E =0.000000E+00
  in kB     -26.83302     0.10702    -1.01795     0.00000    -0.00000     0.34874
  largest force 65.3 meV/Å
point 11
DAV:  12    -0.343962199591E+03   -0.90711E-06   -0.54050E-06 22155   0.703E-03
   1 F= -.34396220E+03 E0= -.34396220E+03  d E =0.000000E+00
  in kB     -24.63714     0.26214    -0.74718     0.00000     0.00000    -0.03788
  largest force 31.3 meV/Å
point 12
DAV:  13    -0.343972411422E+03    0.64336E-06   -0.45415E-06 18660   0.524E-03
   1 F= -.34397241E+03 E0= -.34397241E+03  d E =0.000000E+00
  in kB     -22.26626     0.04087    -0.41930     0.00000     0.00000    -0.60186
  largest force 50.2 meV/Å
point 13
DAV:  14    -0.343999462886E+03    0.38493E-06   -0.33995E-06 19110   0.518E-03
   1 F= -.34399946E+03 E0= -.34399946E+03  d E =0.000000E+00
  in kB     -18.56146    -0.58874     1.20997     0.00000     0.00000    -1.04189
  largest force 101.7 meV/Å
point 14
DAV:  14    -0.344045206677E+03   -0.60659E-06   -0.52904E-06 15930   0.425E-03
   1 F= -.34404521E+03 E0= -.34404521E+03  d E =0.000000E+00
  in kB     -16.55878    -0.85473     2.70335     0.00000     0.00000    -0.83313
  largest force 129.2 meV/Å
point 15
DAV:  14    -0.344078395494E+03   -0.13211E-06   -0.33849E-06 16260   0.511E-03
   1 F= -.34407840E+03 E0= -.34407840E+03  d E =0.000000E+00
  in kB     -17.51172     0.27224    -1.06650     0.00000    -0.00000     1.68324
  largest force 255.8 meV/Å
point 16
DAV:  14    -0.344115679328E+03   -0.10854E-06   -0.41405E-06 17145   0.500E-03
   1 F= -.34411568E+03 E0= -.34411568E+03  d E =0.000000E+00
  in kB     -18.63240     0.18476     3.44322     0.00000    -0.00000     0.04399
  largest force 276.0 meV/Å
point 17
DAV:  13    -0.344072611144E+03   -0.97174E-06   -0.39181E-06 18420   0.548E-03
   1 F= -.34407261E+03 E0= -.34407261E+03  d E =0.000000E+00
  in kB     -19.75082    -0.99851     3.65426     0.00000     0.00000    -3.11833
  largest force 348.0 meV/Å
point 18
DAV:  14    -0.344156786546E+03    0.56526E-06   -0.17787E-06 14880   0.382E-03
   1 F= -.34415679E+03 E0= -.34415679E+03  d E =0.000000E+00
  in kB     -20.16256    -0.28222     1.80188     0.00000    -0.00000     0.26405
  largest force 182.8 meV/Å
point 19
DAV:  12    -0.344203190554E+03    0.66202E-06   -0.35169E-06 19200   0.578E-03
   1 F= -.34420319E+03 E0= -.34420319E+03  d E =0.000000E+00
  in kB     -22.58195    -0.28825     0.55714     0.00000    -0.00000     0.16832
  largest force 152.7 meV/Å
```

The last point's cell, positions and forces are:

```
  volume of cell :      669.77
      direct lattice vectors                 reciprocal lattice vectors
    -0.000000011 -3.596632480 -0.000000000    -0.060567284 -0.278037860  0.000517092
    -8.263693395  1.798316265 -0.985238712    -0.121134566  0.000000000  0.001034183
    -0.192588144  0.000000001-22.557976248     0.005290655 -0.000000000 -0.044375387

 POSITION                                       TOTAL-FORCE (eV/Angst)
 -----------------------------------------------------------------------------------
     -6.31371     -1.79832    -10.40173        -0.020697      0.000000      0.003903
     -2.14257      0.00000    -13.14149         0.020697     -0.000000     -0.003903
     -5.24637      0.00000    -18.49821         0.057892     -0.000000     -0.036328
     -3.20991     -1.79832     -5.04501        -0.057892      0.000000      0.036328
     -5.18778      0.00000    -21.60261        -0.006690      0.000000     -0.028091
     -0.00000     -1.79832     -0.00000         0.000000     -0.000000     -0.000000
     -3.26851     -1.79832     -1.94061         0.006690     -0.000000      0.028091
     -0.84626     -1.79832     -7.70835         0.122134     -0.000000     -0.091682
     -0.09629     -1.79832    -11.27899         0.000000     -0.000000      0.000000
     -3.55751      0.00000    -10.44750        -0.018025      0.000000      0.016193
     -4.89877     -1.79832    -13.09571         0.018025     -0.000000     -0.016193
     -4.73981     -1.79832    -16.23897        -0.125968      0.000000     -0.038490
     -7.61002      0.00000    -15.83486        -0.122134      0.000000      0.091682
     -2.01218      0.00000    -16.22844        -0.048478      0.000000     -0.010024
     -7.62334     -1.79832    -19.17420         0.013114     -0.000000      0.044008
     -2.62363     -1.79832    -19.17675         0.012719     -0.000000     -0.026738
     -0.83294      0.00000     -4.36901        -0.013114      0.000000     -0.044008
     -5.83266      0.00000     -4.36647        -0.012719      0.000000      0.026738
     -6.44410     -1.79832     -7.31478         0.048478     -0.000000      0.010024
     -3.71647      0.00000     -7.30425         0.125968     -0.000000      0.038490
 -----------------------------------------------------------------------------------
    total drift:                                0.000000     -0.000000      0.000000
```

The table follows the longest of each kind of bond that the unstrained crystal has, which are the contacts within 1.2 times an atom's nearest distance and under 1 Å longer than the sum of the covalent radii. Together, the steps are:

| strain (%) | stress (GPa) | energy (meV/atom) | volume (Å³/atom) | space group | longest Al–Y (Å) | longest Sr–Sr (Å) | longest Sr–Y (Å) | longest Y–Y (Å) |
| --- | --- | --- | --- | --- | --- | --- | --- | --- |
| 0.00 | -0.008 | 0.00 | 31.743 | C2/m | 3.239 | 4.066 | 3.973 | 3.790 |
| 3.00 | 1.721 | 5.11 | 32.174 | C2/m | 3.240 | 4.122 | 4.038 | 3.817 |
| 6.09 | 3.298 | 20.24 | 32.609 | C2/m | 3.247 | 4.179 | 4.091 | 3.876 |
| 9.28 | 4.613 | 44.36 | 33.006 | C2/m | 3.260 | 4.240 | 4.217 | 4.012 |
| 12.58 | 5.667 | 76.01 | 33.372 | C2/m | 3.279 | 4.312 | 4.381 | 4.171 |
| 16.01 | 6.415 | 113.61 | 33.643 | C2/m | 3.309 | 4.390 | 4.612 | 4.359 |
| 19.63 | 6.350 | 153.44 | 33.586 | C2/m | 3.374 | 4.510 | 4.904 | 4.608 |
| 23.40 | 6.299 | 190.79 | 33.395 | C2/m | 3.436 | 4.674 | 5.170 | 4.830 |
| 27.29 | 6.583 | 230.21 | 33.449 | C2/m | 3.515 | 4.904 | 5.423 | 5.076 |
| 31.45 | 2.246 | 236.02 | 33.489 | C2/m | 5.494 | 5.394 | 6.754 | 5.621 |

At step 9 the atoms were still moving when the relaxation stopped, with a force of 153 meV/Å, so that row is no relaxed state. In the relaxed steps the other five stresses stay within 0.029 GPa of the unstrained cell's. The first step's rise in stress over its strain is 57.6 GPa, where the elastic tensor, calculated separately, gives 59.1 for a very small one. The work of a step is the mean of stress times volume at its two ends, times its logarithmic strain, summed over the components. Up to step 8 that comes to 229.4 meV per atom, against a rise in energy of 230.2.

The stress was at its highest in the last relaxed step, and the next step did not settle, so that stress, 6.58 GPa at a strain of 27.3%, is only a lower bound on this path's strength. By the last relaxed step a new bond has formed, Al–Y, from 4.16 Å at rest to 3.47, so the structure is rearranging and not only stretching. A contact that was no bond at rest counts as a new one once it comes from beyond 1.25 to within 1.15 times its atom's nearest distance at rest, or from beyond 1.5 to within 1.2, if it is then under 1 Å longer than the sum of the covalent radii.

### The shear on (0 0 1) along [0 −1 0]

In Cartesian axes the plane's normal is (0.00, 0.00, 1.00), and the side that it faces slides along (0.00, -1.00, 0.00). Each step adds a strain of 4% to the last cell. Step 2, where the stress falls, started without a guess.

Step 1:

```
point 1
DAV:  70    -0.348881938166E+03   -0.59073E-07   -0.12757E-06 11240   0.340E-03
   1 F= -.34888194E+03 E0= -.34888194E+03  d E =0.000000E+00
  in kB      -0.28986     0.27220    -0.12694     0.32415     6.10083     0.08363
  largest force 17.5 meV/Å
point 2
DAV:  13    -0.348883401335E+03   -0.18550E-06   -0.29993E-06 10832   0.343E-03
   1 F= -.34888340E+03 E0= -.34888340E+03  d E =0.000000E+00
  in kB      -0.06532    -0.19760    -0.03051    -0.01908     4.96898     0.03270
  largest force 3.4 meV/Å
```

The last point's cell, positions and forces are:

```
  volume of cell :      635.86
      direct lattice vectors                 reciprocal lattice vectors
     0.007967919 -3.788595750 -0.000001184    -0.080175131 -0.264118653 -0.018947326
    -6.285241320  1.907535492  0.005506824    -0.159219263 -0.000334854 -0.016841479
     2.824376953  1.059672328-26.722715934    -0.000032807 -0.000000057 -0.037424816

 POSITION                                       TOTAL-FORCE (eV/Angst)
 -----------------------------------------------------------------------------------
     -3.74740     -1.37811    -10.97868         0.000035      0.000324     -0.000292
      0.29450      0.55672    -15.73854        -0.000035     -0.000324      0.000292
     -1.94947      0.60801    -20.43656        -0.000352     -0.002009      0.000022
     -1.50343     -1.42939     -6.28065         0.000352      0.002009     -0.000022
     -0.19365      0.68828    -24.70948        -0.000208     -0.000316     -0.001071
      0.00398     -1.89430     -0.00000         0.000000     -0.000000      0.000000
     -3.25925     -1.50966     -2.00773         0.000208      0.000316      0.001071
      0.31368     -1.39807     -9.95290        -0.002218      0.000819      0.000546
      1.41617     -1.36446    -13.36136         0.000000     -0.000000      0.000000
     -1.53884      0.52247    -12.00712         0.003171     -0.001065      0.000567
     -1.91406     -1.34386    -14.71009        -0.003171      0.001065     -0.000567
     -0.83072     -1.31159    -18.10457        -0.001499      0.000965     -0.001937
     -3.76657      0.57668    -16.76431         0.002218     -0.000819     -0.000546
     -4.21160      2.49497    -19.48683        -0.001529     -0.000210      0.000462
     -3.08412      2.53926    -22.75382         0.001351      0.002551      0.001102
      0.25306     -1.28322    -21.54376         0.000593      0.001207      0.000089
     -0.36878     -3.36064     -3.96339        -0.001351     -0.002551     -0.001102
     -3.70595      0.46183     -5.17345        -0.000593     -0.001207     -0.000089
      0.75871     -3.31636     -7.23038         0.001529      0.000210     -0.000462
     -2.62218      0.49020     -8.61265         0.001499     -0.000965      0.001937
 -----------------------------------------------------------------------------------
    total drift:                               -0.000000      0.000000     -0.000000
```

Step 2:

```
point 1
DAV:  65    -0.348686558366E+03    0.73698E-07   -0.66238E-06 20376   0.106E-02
   1 F= -.34868656E+03 E0= -.34868656E+03  d E =0.000000E+00
  in kB       0.34249    -1.29760     2.06566    -0.91721    19.78199     0.57994
  largest force 95.1 meV/Å
point 2
DAV:  16    -0.348735692441E+03   -0.16104E-06   -0.49447E-06 16816   0.558E-03
   1 F= -.34873569E+03 E0= -.34873569E+03  d E =0.000000E+00
  in kB      -0.15944    -0.07810     0.10765     0.13245    15.67293     0.07594
  largest force 48.1 meV/Å
point 3
DAV:  18    -0.348772944076E+03    0.29887E-06   -0.16664E-06 11600   0.470E-03
   1 F= -.34877294E+03 E0= -.34877294E+03  d E =0.000000E+00
  in kB       0.14429    -0.18859    -0.03463     0.24031    11.15073    -0.07083
  largest force 30.3 meV/Å
point 4
DAV:  17    -0.348789969016E+03   -0.51956E-06   -0.59161E-06 19928   0.712E-03
   1 F= -.34878997E+03 E0= -.34878997E+03  d E =0.000000E+00
  in kB      -0.10061    -0.04032    -0.11083     0.09150     6.96870     0.00278
  largest force 19.0 meV/Å
point 5
DAV:  17    -0.348792595744E+03    0.61618E-06   -0.12217E-06 10608   0.454E-03
   1 F= -.34879260E+03 E0= -.34879260E+03  d E =0.000000E+00
  in kB       0.01504    -0.04942     0.05154     0.01024     5.18593     0.01031
  largest force 9.1 meV/Å
point 6
DAV:  16    -0.348792912819E+03   -0.15161E-06   -0.99986E-07 10872   0.314E-03
   1 F= -.34879291E+03 E0= -.34879291E+03  d E =0.000000E+00
  in kB      -0.03271    -0.13692    -0.05885     0.05426     3.76171     0.00674
  largest force 9.8 meV/Å
point 7
DAV:  13    -0.348793011008E+03    0.37472E-06   -0.44682E-06 11664   0.434E-03
   1 F= -.34879301E+03 E0= -.34879301E+03  d E =0.000000E+00
  in kB      -0.05953    -0.09854    -0.06341    -0.01246     4.36844     0.01275
  largest force 1.6 meV/Å
```

The last point's cell, positions and forces are:

```
  volume of cell :      638.47
      direct lattice vectors                 reciprocal lattice vectors
     0.012610081 -3.775854575 -0.000026989    -0.080647210 -0.265109832 -0.029521147
    -6.283477826  1.908662688  0.025056913    -0.159377802 -0.000532145 -0.017208904
     2.902841387  2.117919339-26.949742130    -0.000148103 -0.000000229 -0.037122077

 POSITION                                       TOTAL-FORCE (eV/Angst)
 -----------------------------------------------------------------------------------
     -3.69544     -0.83534    -11.07216         0.000024     -0.000100      0.000178
      0.32741      1.08606    -15.85255        -0.000024      0.000100     -0.000178
     -1.92879      1.13445    -20.54150        -0.000106     -0.000251      0.000075
     -1.43924     -0.88372     -6.38321         0.000106      0.000251     -0.000075
     -0.19401      1.16195    -24.85802        -0.000140     -0.001613      0.000140
      0.00631     -1.88793     -0.00001        -0.000000      0.000000     -0.000000
     -3.17402     -0.91122     -2.06669         0.000140      0.001613     -0.000140
      0.36550     -0.85799    -10.05482         0.000520      0.000344     -0.000123
      1.45773     -0.82897    -13.47488        -0.000000      0.000000      0.000000
     -1.49246      1.05531    -12.10913        -0.000216      0.000404      0.000012
     -1.87557     -0.80459    -14.81558         0.000216     -0.000404     -0.000012
     -0.80279     -0.77106    -18.21628        -0.000192     -0.000669      0.000583
     -3.73353      1.10872    -16.86989        -0.000520     -0.000344      0.000123
      2.08647      1.10655    -19.62208         0.000027     -0.001206      0.000531
     -3.06319      3.07916    -22.86163        -0.000211     -0.000413      0.000298
      0.26338     -0.75911    -21.67800        -0.000515     -0.001147      0.000583
     -0.30484     -2.82843     -4.06309         0.000211      0.000413     -0.000298
     -3.63140      1.00983     -5.24671         0.000515      0.001147     -0.000583
     -5.45449     -0.85583     -7.30263        -0.000027      0.001206     -0.000531
     -2.56524      1.02179     -8.70843         0.000192      0.000669     -0.000583
 -----------------------------------------------------------------------------------
    total drift:                                0.000000     -0.000000      0.000000
```

The table follows the longest of each kind of bond that the unstrained crystal has, which are the contacts within 1.2 times an atom's nearest distance and under 1 Å longer than the sum of the covalent radii. Together, the steps are:

| strain (%) | stress (GPa) | energy (meV/atom) | volume (Å³/atom) | space group | longest Al–Y (Å) | longest Sr–Sr (Å) | longest Sr–Y (Å) | longest Y–Y (Å) |
| --- | --- | --- | --- | --- | --- | --- | --- | --- |
| 0.00 | 0.000 | 0.00 | 31.743 | C2/m | 3.239 | 4.066 | 3.973 | 3.790 |
| 4.00 | 0.497 | 2.01 | 31.793 | P-1 | 3.256 | 4.274 | 3.986 | 3.789 |
| 7.98 | 0.437 | 6.52 | 31.924 | P-1 | 3.255 | 4.692 | 3.987 | 3.776 |

In the relaxed steps the other five stresses stay within 0.009 GPa of the unstrained cell's. The first step's rise in stress over its strain is 12.4 GPa, where the elastic tensor, calculated separately, gives 12.6 for a very small one. The work of a step is the mean of stress times volume at its two ends, times its logarithmic strain, summed over the components. Up to step 1 that comes to 2.0 meV per atom, against a rise in energy of 2.0.

The highest stress is 0.50 GPa, at step 1, so the peak lies at a strain between 0.0 and 8.0%. If the curve bends downwards, no step rises by more than the one before it, so the peak is at most 2 × 0.497 − 0.000 = 0.99 GPa. The strength is then 0.50 to 0.99 GPa. At step 2 the bond that has stretched most in proportion, which need not be the longest, is Sr–Sr, from 4.07 Å at rest to 4.69.

### All the loads

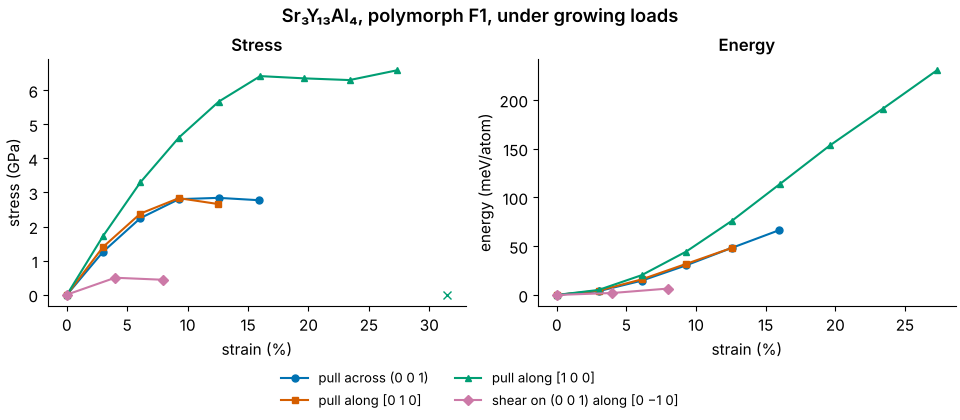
The stress (left) and the energy (right) of polymorph F1 along each load, with the other strains and the atoms relaxed at every step. A curve's peak, which lies near its highest point, is its ideal strength. A curve that ends without a peak gives only a lower bound on its strength. A cross at zero stress marks the strain of a further step, which isn't drawn since its atoms didn't settle.

The pull along [1 0 0] passes a shallow first maximum of 6.42 GPa near 16.0%, and then dips by 0.12 GPa before it rises again. Unless that dip is noise, the crystal first gives way there. In the pull along [1 0 0], the atoms were still moving when the last step stopped, with a force of 153 meV/Å. By then one Al–Y contact had come from 4.16 Å at rest to a bond's 3.04, so the structure may have been changing into another. These strengths are for a perfect crystal at 0 K, with its symmetry kept, and along these loads alone. The weakest direction may be another, and vibrations and flaws would lower them all. Their ranges come from the steps' size alone, and leave out the k-mesh and the functional's error.

## Vibrations at the zone centre, in DFT: polymorph F1 of Sr3Y13Al4

Polymorph F1 of Sr3Y13Al4 has several orderings, and each that is calculated stands for those nearest to it. At 300 K, ordering F1-1 (C2/m) stands for 95% of the polymorph. Orderings that stand for the other 5% weren't taken further.

### The relaxed cell

Frequencies are curvatures of the energy at its minimum, and a low one moves a lot with a small error in the structure. So the cell and the atoms were relaxed again with the settings that give the forces: r²SCAN+rVV10 in our DFT code, with projector-augmented waves up to 500 eV and a mesh of 10×6×2 k-points through Γ. All the runs here are without spin polarisation or spin–orbit coupling, so what follows holds for the unpolarised crystal only. Our DFT code's steps follow, between which the energy can also shift slightly as the basis follows the cell. The aim was forces under 0.004 eV/Å and stresses under 0.01 GPa.

| Step | Energy above the lowest (meV/atom) | Largest force component (eV/Å) | Pressure (GPa) |
| --- | --- | --- | --- |
| 1 | 0.539 | 0.0575 | -0.060 |
| 2 | 0.147 | 0.0550 | -0.032 |
| 3 | 0.003 | 0.0071 | 0.002 |
| 4 | 0.000 | 0.0038 | 0.001 |

The volume went from 31.748 to 31.689 Å³ per atom. The total energy at rest is -3149.0555 eV per atom, which compares only with runs of the same build and settings. The space group is C2/m and the point group 2/m. The primitive cell that it returned, averaged over that symmetry, has these vectors, as rows in Å. They fix the Cartesian axes x, y and z of every tensor below:

```
  0.0000   -3.7896    0.0000
 -6.2821    1.8948    0.0021
  2.8126    0.0000  -26.6227
```

The conventional cell, to whose axes a, b and c the modes' labels refer, is:

```
12.5643   0.0000  -0.0042
 0.0000   3.7896   0.0000
-2.8126   0.0000  26.6227
```

| Atom | Fractional coordinates in the primitive cell |
| --- | --- |
| Al1 | 0.89112 0.78223 0.41089 |
| Al2 | 0.10888 0.21777 0.58911 |
| Al3 | 0.32682 0.65364 0.76560 |
| Al4 | 0.67318 0.34636 0.23440 |
| Sr1 | 0.22212 0.44425 0.92570 |
| Sr2 | 0.50000 0.00000 0.00000 |
| Sr3 | 0.77788 0.55575 0.07430 |
| Y1 | 0.55917 0.11834 0.37206 |
| Y2 | 0.50000 0.00000 0.50000 |
| Y3 | 0.22321 0.44643 0.44924 |
| Y4 | 0.77679 0.55357 0.55076 |
| Y5 | 0.71862 0.43725 0.67808 |
| Y6 | 0.44083 0.88166 0.62794 |
| Y7 | 0.99854 0.99708 0.73002 |
| Y8 | 0.93627 0.87255 0.85259 |
| Y9 | 0.66084 0.32168 0.80700 |
| Y10 | 0.06373 0.12745 0.14741 |
| Y11 | 0.33916 0.67832 0.19300 |
| Y12 | 0.00146 0.00292 0.26998 |
| Y13 | 0.28138 0.56275 0.32192 |

On the 10×6×2 k-mesh, r²SCAN+rVV10 gives this structure no gap. The levels are filled as a metal's, with a Gaussian smearing of 0.1 eV, and the frequencies can depend on both that width and the mesh. The response to an electric field wasn't calculated, as that is done here only for gaps above 0.3 eV.

### Displaced cells and force constants

Each atom that symmetry doesn't relate to an earlier one was moved by 0.015 Å, in as many directions as its site's symmetry needs, and in both senses unless symmetry turns one into the other. That takes 40 cells, where there would be 120 without symmetry. Our DFT code returned these energies in eV (at zero smearing) and forces along x, y and z in eV/Å, with the shifts in Å:

```
at rest; energy -62981.110504
Al1 0.00022 -0.00027 0.00012
Al2 -0.00022 0.00027 -0.00012
Al3 0.00000 0.00086 -0.00019
Al4 0.00000 -0.00086 0.00019
Sr1 -0.00035 -0.00047 0.00226
Sr2 0.00000 0.00000 0.00000
Sr3 0.00035 0.00047 -0.00226
Y1 0.00084 0.00015 -0.00017
Y2 0.00000 0.00000 0.00000
Y3 -0.00169 0.00004 -0.00022
Y4 0.00169 -0.00004 0.00022
Y5 -0.00121 -0.00025 0.00040
Y6 -0.00084 -0.00015 0.00017
Y7 -0.00077 0.00059 -0.00009
Y8 -0.00126 -0.00093 0.00246
Y9 0.00383 0.00075 -0.00309
Y10 0.00126 0.00093 -0.00246
Y11 -0.00383 -0.00075 0.00309
Y12 0.00077 -0.00059 0.00009
Y13 0.00121 0.00025 -0.00040

Al1 moved by -0.01436 0.00433 0.00000; energy -62981.109969
Al1 0.06582 -0.02195 -0.00808
Al2 -0.00002 0.00042 -0.00076
Al3 0.00009 0.00090 -0.00042
Al4 0.00043 -0.00072 -0.00054
Sr1 -0.00036 -0.00046 0.00229
Sr2 0.00001 -0.00002 -0.00003
Sr3 0.00018 0.00050 -0.00225
Y1 -0.02487 0.00719 0.01517
Y2 -0.00659 0.00338 -0.00791
Y3 -0.02705 0.00674 0.01504
Y4 0.00126 0.00059 -0.00256
Y5 -0.00105 -0.00029 0.00059
Y6 -0.00133 -0.00024 0.00007
Y7 -0.00088 0.00062 -0.00011
Y8 -0.00125 -0.00094 0.00245
Y9 0.00379 0.00074 -0.00302
Y10 0.00158 0.00092 -0.00252
Y11 -0.00457 -0.00081 0.00304
Y12 0.00035 0.00000 -0.00229
Y13 -0.00553 0.00341 -0.00817

Al1 moved by 0.01436 -0.00433 0.00000; energy -62981.110000
Al1 -0.06539 0.02141 0.00833
Al2 -0.00042 0.00012 0.00054
Al3 -0.00009 0.00082 0.00002
Al4 -0.00045 -0.00101 0.00092
Sr1 -0.00034 -0.00048 0.00224
Sr2 -0.00001 0.00002 0.00003
Sr3 0.00053 0.00043 -0.00227
Y1 0.02578 -0.00645 -0.01494
Y2 0.00670 -0.00325 0.00766
Y3 0.02447 -0.00710 -0.01606
Y4 0.00210 -0.00068 0.00303
Y5 -0.00137 -0.00021 0.00022
Y6 -0.00033 -0.00006 0.00029
Y7 -0.00068 0.00057 -0.00008
Y8 -0.00127 -0.00093 0.00246
Y9 0.00387 0.00075 -0.00316
Y10 0.00094 0.00095 -0.00241
Y11 -0.00310 -0.00068 0.00312
Y12 0.00121 -0.00118 0.00244
Y13 0.00785 -0.00303 0.00761

Al1 moved by 0.00158 0.00000 -0.01492; energy -62981.110061
Al1 -0.01547 -0.00028 0.05207
Al2 -0.00092 0.00027 -0.00110
Al3 -0.00026 0.00086 0.00023
Al4 -0.00082 -0.00087 -0.00069
Sr1 -0.00035 -0.00047 0.00221
Sr2 0.00002 0.00000 -0.00001
Sr3 0.00040 0.00047 -0.00247
Y1 0.01929 0.00015 -0.00804
Y2 -0.00723 -0.00001 -0.01838
Y3 0.01741 0.00001 -0.00779
Y4 -0.00115 0.00001 0.00377
Y5 -0.00126 -0.00026 -0.00051
Y6 -0.00154 -0.00016 -0.00160
Y7 -0.00046 0.00060 -0.00003
Y8 -0.00116 -0.00094 0.00239
Y9 0.00394 0.00075 -0.00333
Y10 0.00143 0.00093 -0.00334
Y11 -0.00472 -0.00074 0.00143
Y12 -0.00142 -0.00060 0.00348
Y13 -0.00572 0.00027 -0.01828

Al1 moved by -0.00158 0.00000 0.01492; energy -62981.110148
Al1 0.01592 -0.00026 -0.05181
Al2 0.00047 0.00027 0.00085
Al3 0.00026 0.00087 -0.00064
Al4 0.00081 -0.00086 0.00109
Sr1 -0.00035 -0.00047 0.00232
Sr2 -0.00002 0.00000 0.00001
Sr3 0.00030 0.00047 -0.00207
Y1 -0.01789 0.00015 0.00756
Y2 0.00672 0.00001 0.01778
Y3 -0.02049 0.00007 0.00750
Y4 0.00450 -0.00009 -0.00336
Y5 -0.00114 -0.00024 0.00132
Y6 -0.00014 -0.00014 0.00192
Y7 -0.00110 0.00058 -0.00014
Y8 -0.00136 -0.00093 0.00254
Y9 0.00372 0.00074 -0.00285
Y10 0.00108 0.00094 -0.00159
Y11 -0.00294 -0.00075 0.00478
Y12 0.00301 -0.00058 -0.00327
Y13 0.00863 0.00024 0.01808

Al3 moved by -0.01436 0.00433 0.00000; energy -62981.109985
Al1 0.00031 -0.00023 -0.00012
Al2 0.00022 0.00041 -0.00087
Al3 0.06636 -0.02117 -0.00570
Al4 -0.00005 -0.00085 0.00022
Sr1 0.00022 -0.00022 0.00179
Sr2 -0.00009 -0.00005 -0.00068
Sr3 0.00039 0.00048 -0.00209
Y1 0.00085 0.00014 -0.00005
Y2 0.00022 -0.00007 0.00024
Y3 -0.00183 0.00009 -0.00022
Y4 0.00116 -0.00015 0.00037
Y5 -0.00804 0.00341 -0.00959
Y6 -0.00141 0.00071 -0.00264
Y7 -0.02813 0.00784 0.01525
Y8 -0.01057 0.00287 -0.00787
Y9 -0.01905 0.00695 0.01170
Y10 0.00126 0.00094 -0.00243
Y11 -0.00386 -0.00076 0.00304
Y12 0.00083 -0.00057 0.00006
Y13 0.00120 0.00024 -0.00040

Al3 moved by 0.01436 -0.00433 0.00000; energy -62981.109975
Al1 0.00013 -0.00031 0.00036
Al2 -0.00066 0.00013 0.00061
Al3 -0.06627 0.02286 0.00533
Al4 0.00005 -0.00088 0.00017
Sr1 -0.00091 -0.00072 0.00276
Sr2 0.00010 0.00004 0.00070
Sr3 0.00031 0.00046 -0.00244
Y1 0.00083 0.00016 -0.00029
Y2 -0.00022 0.00007 -0.00024
Y3 -0.00153 0.00000 -0.00023
Y4 0.00218 0.00007 0.00006
Y5 0.00554 -0.00406 0.01064
Y6 -0.00028 -0.00101 0.00296
Y7 0.02579 -0.00622 -0.01491
Y8 0.00807 -0.00458 0.01256
Y9 0.02749 -0.00586 -0.01844
Y10 0.00125 0.00093 -0.00249
Y11 -0.00381 -0.00073 0.00313
Y12 0.00071 -0.00061 0.00013
Y13 0.00121 0.00027 -0.00039

Al3 moved by 0.00158 0.00000 -0.01492; energy -62981.110150
Al1 -0.00002 -0.00027 0.00056
Al2 -0.00103 0.00027 -0.00101
Al3 -0.01301 0.00087 0.05262
Al4 0.00003 -0.00087 0.00018
Sr1 -0.00139 -0.00046 0.00438
Sr2 -0.00030 -0.00001 -0.00077
Sr3 0.00045 0.00047 -0.00249
Y1 0.00090 0.00014 -0.00050
Y2 -0.00002 -0.00001 -0.00098
Y3 -0.00127 0.00006 -0.00009
Y4 0.00083 -0.00007 -0.00200
Y5 -0.00898 -0.00026 -0.01895
Y6 -0.00363 -0.00012 0.00417
Y7 0.01605 0.00059 -0.00605
Y8 -0.00972 -0.00094 -0.01833
Y9 0.02168 0.00074 -0.01140
Y10 0.00127 0.00094 -0.00214
Y11 -0.00372 -0.00076 0.00307
Y12 0.00082 -0.00058 0.00021
Y13 0.00107 0.00025 -0.00048

Al3 moved by -0.00158 0.00000 0.01492; energy -62981.110049
Al1 0.00046 -0.00027 -0.00031
Al2 0.00058 0.00027 0.00076
Al3 0.01294 0.00086 -0.05307
Al4 -0.00003 -0.00086 0.00021
Sr1 0.00069 -0.00047 0.00017
Sr2 0.00030 0.00001 0.00076
Sr3 0.00024 0.00046 -0.00203
Y1 0.00079 0.00016 0.00016
Y2 0.00002 0.00001 0.00095
Y3 -0.00210 0.00003 -0.00036
Y4 0.00254 -0.00002 0.00248
Y5 0.00715 -0.00024 0.02033
Y6 0.00193 -0.00018 -0.00376
Y7 -0.01785 0.00059 0.00573
Y8 0.00667 -0.00093 0.02260
Y9 -0.01371 0.00075 0.00538
Y10 0.00125 0.00093 -0.00278
Y11 -0.00394 -0.00073 0.00312
Y12 0.00074 -0.00061 -0.00002
Y13 0.00133 0.00025 -0.00032

Sr1 moved by -0.01436 0.00433 0.00000; energy -62981.110233
Al1 0.00021 -0.00026 0.00012
Al2 -0.00040 0.00030 -0.00009
Al3 0.00057 0.00112 -0.00114
Al4 0.00004 -0.00086 0.00029
Sr1 0.03457 -0.00418 0.00123
Sr2 -0.01937 0.00023 0.00115
Sr3 0.00002 0.00091 -0.00296
Y1 0.00076 0.00016 -0.00015
Y2 -0.00008 -0.00005 -0.00009
Y3 -0.00157 0.00007 -0.00019
Y4 0.00182 -0.00005 0.00033
Y5 -0.00150 -0.00040 0.00004
Y6 -0.00081 -0.00015 -0.00030
Y7 -0.00079 0.00088 0.00115
Y8 -0.01613 -0.00060 0.00571
Y9 0.00300 0.00318 -0.00502
Y10 0.00153 0.00085 -0.00286
Y11 -0.00390 -0.00075 0.00305
Y12 0.00082 -0.00063 0.00009
Y13 0.00120 0.00022 -0.00035

Sr1 moved by 0.01436 -0.00433 0.00000; energy -62981.110257
Al1 0.00024 -0.00028 0.00012
Al2 -0.00004 0.00024 -0.00015
Al3 -0.00057 0.00061 0.00074
Al4 -0.00004 -0.00087 0.00009
Sr1 -0.03526 0.00323 0.00335
Sr2 0.01934 -0.00029 -0.00141
Sr3 0.00069 0.00002 -0.00156
Y1 0.00092 0.00014 -0.00019
Y2 0.00008 0.00005 0.00009
Y3 -0.00181 0.00002 -0.00026
Y4 0.00155 -0.00004 0.00011
Y5 -0.00090 -0.00011 0.00076
Y6 -0.00089 -0.00015 0.00064
Y7 -0.00076 0.00030 -0.00133
Y8 0.01359 -0.00118 -0.00052
Y9 0.00468 -0.00171 -0.00123
Y10 0.00101 0.00102 -0.00204
Y11 -0.00376 -0.00074 0.00314
Y12 0.00073 -0.00055 0.00011
Y13 0.00121 0.00029 -0.00044

Sr1 moved by 0.00158 0.00000 -0.01492; energy -62981.110185
Al1 0.00025 -0.00027 0.00007
Al2 -0.00019 0.00026 -0.00032
Al3 -0.00053 0.00086 0.00192
Al4 0.00018 -0.00086 -0.00003
Sr1 -0.00528 -0.00046 0.04036
Sr2 0.00423 0.00000 -0.00713
Sr3 -0.00035 0.00047 -0.00893
Y1 0.00079 0.00016 -0.00008
Y2 0.00018 0.00000 -0.00004
Y3 -0.00192 0.00004 -0.00053
Y4 0.00189 -0.00005 0.00123
Y5 -0.00065 -0.00025 0.00041
Y6 -0.00174 -0.00015 -0.00127
Y7 0.00097 0.00058 0.00243
Y8 0.00177 -0.00094 -0.00485
Y9 0.00105 0.00075 -0.02366
Y10 0.00107 0.00094 -0.00268
Y11 -0.00378 -0.00075 0.00334
Y12 0.00069 -0.00059 -0.00009
Y13 0.00135 0.00024 -0.00014

Sr1 moved by -0.00158 0.00000 0.01492; energy -62981.110249
Al1 0.00019 -0.00027 0.00017
Al2 -0.00025 0.00028 0.00008
Al3 0.00061 0.00087 -0.00240
Al4 -0.00018 -0.00087 0.00042
Sr1 0.00456 -0.00047 -0.03593
Sr2 -0.00418 0.00000 0.00713
Sr3 0.00102 0.00046 0.00411
Y1 0.00089 0.00014 -0.00027
Y2 -0.00018 0.00000 0.00004
Y3 -0.00145 0.00004 0.00010
Y4 0.00148 -0.00004 -0.00081
Y5 -0.00174 -0.00026 0.00038
Y6 0.00005 -0.00015 0.00163
Y7 -0.00260 0.00060 -0.00260
Y8 -0.00440 -0.00093 0.00978
Y9 0.00669 0.00074 0.01787
Y10 0.00144 0.00093 -0.00219
Y11 -0.00387 -0.00074 0.00286
Y12 0.00086 -0.00059 0.00028
Y13 0.00105 0.00026 -0.00064

Sr2 moved by -0.01436 0.00433 0.00000; energy -62981.110224
Al1 0.00023 -0.00029 0.00014
Al2 -0.00021 0.00025 -0.00010
Al3 -0.00010 0.00081 -0.00049
Al4 -0.00010 -0.00092 -0.00010
Sr1 -0.01969 -0.00018 0.00441
Sr2 0.03843 -0.00161 -0.00222
Sr3 -0.01902 0.00071 -0.00040
Y1 0.00078 0.00018 -0.00011
Y2 -0.00006 0.00002 -0.00001
Y3 -0.00168 0.00005 -0.00025
Y4 0.00169 -0.00004 0.00020
Y5 -0.00122 -0.00025 0.00033
Y6 -0.00091 -0.00012 0.00023
Y7 -0.00054 0.00051 0.00013
Y8 -0.00163 -0.00021 0.00237
Y9 0.00429 0.00066 -0.00382
Y10 0.00089 0.00166 -0.00252
Y11 -0.00336 -0.00083 0.00240
Y12 0.00101 -0.00067 0.00030
Y13 0.00119 0.00026 -0.00047

Sr2 moved by 0.00158 0.00000 -0.01492; energy -62981.110329
Al1 0.00020 -0.00026 0.00010
Al2 -0.00025 0.00028 -0.00013
Al3 -0.00071 0.00087 -0.00099
Al4 -0.00071 -0.00086 -0.00062
Sr1 0.00306 -0.00046 -0.00495
Sr2 -0.00652 -0.00001 0.02285
Sr3 0.00384 0.00047 -0.00947
Y1 0.00085 0.00015 -0.00013
Y2 0.00002 0.00000 -0.00008
Y3 -0.00162 0.00004 -0.00021
Y4 0.00175 -0.00004 0.00024
Y5 -0.00144 -0.00026 0.00034
Y6 -0.00084 -0.00015 0.00021
Y7 -0.00073 0.00060 -0.00027
Y8 -0.00067 -0.00094 -0.00195
Y9 0.00391 0.00075 -0.00176
Y10 0.00185 0.00093 -0.00712
Y11 -0.00377 -0.00074 0.00448
Y12 0.00082 -0.00059 -0.00009
Y13 0.00097 0.00025 -0.00045

Y1 moved by -0.01436 0.00433 0.00000; energy -62981.110043
Al1 -0.02466 0.00632 0.01504
Al2 -0.00071 0.00020 -0.00083
Al3 0.00001 0.00085 -0.00015
Al4 -0.00059 -0.00002 -0.00254
Sr1 -0.00043 -0.00047 0.00220
Sr2 -0.00007 0.00003 0.00000
Sr3 0.00039 0.00046 -0.00312
Y1 0.06900 -0.01919 -0.00322
Y2 -0.00344 -0.00060 0.00535
Y3 -0.01623 0.00637 -0.01758
Y4 0.00268 0.00008 0.00367
Y5 -0.00169 -0.00020 0.00027
Y6 -0.00057 0.00003 -0.00125
Y7 -0.00056 0.00058 0.00037
Y8 -0.00114 -0.00091 0.00238
Y9 0.00392 0.00071 -0.00303
Y10 0.00093 0.00106 -0.00310
Y11 -0.00381 -0.00060 0.00583
Y12 -0.00138 0.00433 -0.00205
Y13 -0.02165 0.00097 0.00175

Y1 moved by 0.01436 -0.00433 0.00000; energy -62981.109907
Al1 0.02600 -0.00730 -0.01541
Al2 0.00027 0.00034 0.00061
Al3 -0.00001 0.00088 -0.00026
Al4 0.00055 -0.00170 0.00296
Sr1 -0.00026 -0.00046 0.00232
Sr2 0.00007 -0.00003 0.00000
Sr3 0.00031 0.00047 -0.00141
Y1 -0.06829 0.01974 0.00341
Y2 0.00329 0.00062 -0.00532
Y3 0.01301 -0.00620 0.01677
Y4 0.00073 -0.00016 -0.00325
Y5 -0.00072 -0.00030 0.00055
Y6 -0.00110 -0.00033 0.00160
Y7 -0.00101 0.00061 -0.00055
Y8 -0.00139 -0.00096 0.00252
Y9 0.00374 0.00078 -0.00313
Y10 0.00161 0.00082 -0.00185
Y11 -0.00391 -0.00089 0.00033
Y12 0.00297 -0.00562 0.00220
Y13 0.02414 -0.00029 -0.00208

Y1 moved by 0.00158 0.00000 -0.01492; energy -62981.109934
Al1 0.01874 -0.00025 -0.00765
Al2 -0.00029 0.00027 -0.00181
Al3 0.00013 0.00087 -0.00052
Al4 -0.00279 -0.00086 0.00410
Sr1 -0.00032 -0.00046 0.00237
Sr2 0.00007 -0.00001 0.00005
Sr3 -0.00015 0.00046 -0.00367
Y1 -0.01026 0.00018 0.07373
Y2 0.00631 0.00003 -0.01243
Y3 -0.01843 0.00002 -0.01836
Y4 0.00441 -0.00004 0.00242
Y5 -0.00123 -0.00025 0.00094
Y6 -0.00236 -0.00015 -0.00136
Y7 -0.00071 0.00059 0.00099
Y8 -0.00113 -0.00094 0.00247
Y9 0.00381 0.00075 -0.00351
Y10 0.00126 0.00093 -0.00280
Y11 -0.00123 -0.00075 0.00538
Y12 -0.00034 -0.00059 -0.03443
Y13 0.00450 0.00022 -0.00590

Y1 moved by -0.00158 0.00000 0.01492; energy -62981.109959
Al1 -0.01809 -0.00029 0.00800
Al2 -0.00016 0.00027 0.00157
Al3 -0.00012 0.00086 0.00012
Al4 0.00289 -0.00087 -0.00381
Sr1 -0.00038 -0.00047 0.00216
Sr2 -0.00007 0.00001 -0.00005
Sr3 0.00084 0.00048 -0.00085
Y1 0.01162 0.00012 -0.07387
Y2 -0.00613 -0.00003 0.01183
Y3 0.01478 0.00007 0.01759
Y4 -0.00098 -0.00004 -0.00199
Y5 -0.00118 -0.00025 -0.00012
Y6 0.00066 -0.00015 0.00171
Y7 -0.00084 0.00059 -0.00118
Y8 -0.00139 -0.00093 0.00245
Y9 0.00384 0.00074 -0.00266
Y10 0.00130 0.00093 -0.00211
Y11 -0.00648 -0.00074 0.00082
Y12 0.00205 -0.00059 0.03535
Y13 -0.00215 0.00029 0.00505

Y2 moved by -0.01436 0.00433 0.00000; energy -62981.110015
Al1 -0.00645 0.00297 -0.00717
Al2 -0.00684 0.00364 -0.00765
Al3 0.00022 0.00079 -0.00019
Al4 0.00021 -0.00094 0.00020
Sr1 -0.00043 -0.00052 0.00243
Sr2 -0.00006 0.00002 0.00002
Sr3 0.00027 0.00041 -0.00210
Y1 -0.00247 -0.00052 0.00542
Y2 0.06609 -0.00763 0.00168
Y3 -0.02428 0.00079 0.00046
Y4 -0.02096 0.00049 0.00036
Y5 -0.00165 0.00035 0.00123
Y6 -0.00427 -0.00075 0.00583
Y7 -0.00046 0.00057 -0.00025
Y8 -0.00129 -0.00086 0.00233
Y9 0.00347 0.00071 -0.00329
Y10 0.00123 0.00101 -0.00259
Y11 -0.00419 -0.00078 0.00291
Y12 0.00110 -0.00060 -0.00011
Y13 0.00077 0.00084 0.00047

Y2 moved by 0.00158 0.00000 -0.01492; energy -62981.109961
Al1 -0.00692 -0.00029 -0.01767
Al2 -0.00782 0.00025 -0.01858
Al3 0.00022 0.00087 -0.00113
Al4 0.00023 -0.00085 -0.00074
Sr1 -0.00044 -0.00046 0.00219
Sr2 -0.00001 0.00000 -0.00008
Sr3 0.00027 0.00047 -0.00233
Y1 0.00666 0.00017 -0.01202
Y2 -0.00547 0.00003 0.07280
Y3 0.00214 0.00002 -0.00589
Y4 0.00576 -0.00007 -0.00548
Y5 0.00002 -0.00024 0.00031
Y6 0.00517 -0.00013 -0.01230
Y7 -0.00167 0.00057 -0.00042
Y8 -0.00146 -0.00092 0.00278
Y9 0.00379 0.00075 -0.00236
Y10 0.00107 0.00094 -0.00213
Y11 -0.00387 -0.00074 0.00382
Y12 -0.00013 -0.00061 -0.00021
Y13 0.00247 0.00026 -0.00055

Y3 moved by -0.01436 0.00433 0.00000; energy -62981.109980
Al1 -0.02599 0.00690 0.01597
Al2 -0.00064 0.00088 -0.00291
Al3 -0.00015 0.00089 0.00018
Al4 -0.00051 -0.00094 -0.00068
Sr1 -0.00023 -0.00043 0.00205
Sr2 0.00001 0.00001 0.00006
Sr3 0.00048 0.00046 -0.00206
Y1 -0.01387 0.00635 -0.01750
Y2 -0.02270 0.00052 0.00119
Y3 0.06724 -0.01993 -0.00396
Y4 -0.00146 0.00560 -0.00158
Y5 -0.00107 -0.00025 -0.00043
Y6 0.00019 0.00003 0.00289
Y7 -0.00159 0.00065 -0.00113
Y8 -0.00130 -0.00098 0.00251
Y9 0.00400 0.00079 -0.00285
Y10 0.00077 0.00093 -0.00234
Y11 -0.00275 -0.00067 0.00171
Y12 0.00120 -0.00035 0.00374
Y13 -0.00163 -0.00045 0.00513

Y3 moved by 0.01436 -0.00433 0.00000; energy -62981.109972
Al1 0.02553 -0.00699 -0.01510
Al2 0.00022 -0.00036 0.00265
Al3 0.00016 0.00084 -0.00058
Al4 0.00049 -0.00079 0.00106
Sr1 -0.00048 -0.00050 0.00248
Sr2 -0.00001 -0.00001 -0.00006
Sr3 0.00022 0.00048 -0.00248
Y1 0.01540 -0.00612 0.01754
Y2 0.02256 -0.00070 -0.00166
Y3 -0.06956 0.01975 0.00307
Y4 0.00483 -0.00559 0.00198
Y5 -0.00136 -0.00026 0.00129
Y6 -0.00179 -0.00032 -0.00251
Y7 0.00002 0.00053 0.00093
Y8 -0.00122 -0.00089 0.00239
Y9 0.00367 0.00070 -0.00332
Y10 0.00174 0.00094 -0.00259
Y11 -0.00492 -0.00082 0.00450
Y12 0.00033 -0.00083 -0.00360
Y13 0.00418 0.00093 -0.00599

Y3 moved by 0.00158 0.00000 -0.01492; energy -62981.110000
Al1 0.01910 -0.00026 -0.00758
Al2 -0.00313 0.00027 0.00350
Al3 0.00002 0.00088 -0.00010
Al4 0.00021 -0.00087 -0.00193
Sr1 -0.00032 -0.00047 0.00197
Sr2 -0.00003 0.00000 0.00000
Sr3 0.00045 0.00047 -0.00125
Y1 -0.01526 0.00010 -0.01794
Y2 0.00291 -0.00003 -0.00576
Y3 -0.01262 0.00018 0.07606
Y4 0.00006 -0.00017 -0.03692
Y5 -0.00168 -0.00029 0.00059
Y6 0.00270 -0.00008 0.00246
Y7 -0.00141 0.00061 -0.00161
Y8 -0.00136 -0.00094 0.00231
Y9 0.00401 0.00075 -0.00217
Y10 0.00112 0.00094 -0.00214
Y11 -0.00466 -0.00076 0.00219
Y12 0.00260 -0.00060 0.00186
Y13 0.00729 0.00028 -0.01354

Y3 moved by -0.00158 0.00000 0.01492; energy -62981.109854
Al1 -0.01885 -0.00028 0.00771
Al2 0.00258 0.00027 -0.00363
Al3 -0.00003 0.00085 -0.00028
Al4 -0.00021 -0.00086 0.00232
Sr1 -0.00037 -0.00047 0.00255
Sr2 0.00003 0.00000 0.00000
Sr3 0.00025 0.00047 -0.00327
Y1 0.01726 0.00020 0.01794
Y2 -0.00287 0.00003 0.00583
Y3 0.00956 -0.00008 -0.07671
Y4 0.00317 0.00007 0.03659
Y5 -0.00077 -0.00021 0.00023
Y6 -0.00432 -0.00021 -0.00212
Y7 -0.00013 0.00057 0.00142
Y8 -0.00117 -0.00093 0.00260
Y9 0.00366 0.00074 -0.00401
Y10 0.00142 0.00092 -0.00278
Y11 -0.00299 -0.00073 0.00398
Y12 -0.00110 -0.00058 -0.00170
Y13 -0.00510 0.00023 0.01335

Y5 moved by -0.01436 0.00433 0.00000; energy -62981.110085
Al1 0.00037 -0.00031 0.00007
Al2 -0.00694 0.00343 -0.00761
Al3 -0.00678 0.00466 -0.00881
Al4 0.00000 -0.00087 0.00007
Sr1 -0.00065 -0.00060 0.00279
Sr2 -0.00002 0.00001 -0.00023
Sr3 0.00034 0.00042 -0.00212
Y1 0.00035 0.00020 -0.00025
Y2 -0.00043 0.00060 0.00117
Y3 -0.00152 0.00009 -0.00065
Y4 -0.00116 -0.00081 0.00584
Y5 0.06542 -0.00821 0.00148
Y6 -0.02373 0.00060 0.00123
Y7 -0.02437 0.00088 0.00162
Y8 -0.00188 0.00001 0.00233
Y9 0.00154 0.00013 0.00252
Y10 0.00134 0.00092 -0.00247
Y11 -0.00401 -0.00073 0.00306
Y12 0.00097 -0.00063 0.00015
Y13 0.00115 0.00023 -0.00022

Y5 moved by 0.01436 -0.00433 0.00000; energy -62981.109934
Al1 0.00006 -0.00023 0.00016
Al2 0.00644 -0.00302 0.00761
Al3 0.00682 -0.00278 0.00813
Al4 0.00001 -0.00086 0.00032
Sr1 -0.00005 -0.00033 0.00179
Sr2 0.00001 -0.00001 0.00023
Sr3 0.00035 0.00052 -0.00241
Y1 0.00133 0.00010 -0.00009
Y2 0.00044 -0.00061 -0.00112
Y3 -0.00184 0.00000 0.00018
Y4 0.00468 0.00065 -0.00546
Y5 -0.06784 0.00768 -0.00066
Y6 0.02206 -0.00068 -0.00036
Y7 0.02278 0.00010 -0.00239
Y8 -0.00064 -0.00186 0.00258
Y9 0.00601 0.00142 -0.00864
Y10 0.00119 0.00095 -0.00245
Y11 -0.00366 -0.00076 0.00312
Y12 0.00060 -0.00055 0.00004
Y13 0.00125 0.00027 -0.00058

Y5 moved by 0.00158 0.00000 -0.01492; energy -62981.109901
Al1 0.00041 -0.00025 -0.00076
Al2 -0.00747 0.00025 -0.01801
Al3 -0.01000 0.00087 -0.02035
Al4 -0.00001 -0.00087 0.00013
Sr1 -0.00069 -0.00047 0.00218
Sr2 -0.00007 0.00000 -0.00003
Sr3 0.00040 0.00046 -0.00202
Y1 0.00075 0.00012 0.00035
Y2 0.00096 0.00002 -0.00019
Y3 -0.00260 0.00005 -0.00007
Y4 0.00768 -0.00005 -0.01292
Y5 -0.00733 -0.00022 0.07547
Y6 0.00349 -0.00020 -0.00516
Y7 0.00497 0.00059 -0.00621
Y8 -0.00086 -0.00095 0.00371
Y9 0.01110 0.00078 -0.01628
Y10 0.00121 0.00094 -0.00250
Y11 -0.00403 -0.00075 0.00301
Y12 0.00070 -0.00059 -0.00010
Y13 0.00140 0.00026 -0.00023

Y5 moved by -0.00158 0.00000 0.01492; energy -62981.109979
Al1 0.00004 -0.00029 0.00101
Al2 0.00748 0.00029 0.01841
Al3 0.00954 0.00086 0.01930
Al4 0.00000 -0.00086 0.00027
Sr1 -0.00001 -0.00047 0.00233
Sr2 0.00007 0.00000 0.00004
Sr3 0.00030 0.00048 -0.00250
Y1 0.00094 0.00018 -0.00070
Y2 -0.00092 -0.00002 0.00011
Y3 -0.00078 0.00003 -0.00034
Y4 -0.00450 -0.00004 0.01399
Y5 0.00499 -0.00028 -0.07467
Y6 -0.00547 -0.00010 0.00555
Y7 -0.00626 0.00059 0.00600
Y8 -0.00168 -0.00091 0.00127
Y9 -0.00330 0.00071 0.00947
Y10 0.00131 0.00093 -0.00242
Y11 -0.00362 -0.00074 0.00317
Y12 0.00086 -0.00059 0.00029
Y13 0.00101 0.00024 -0.00057

Y7 moved by -0.01436 0.00433 0.00000; energy -62981.109936
Al1 0.00012 -0.00026 0.00042
Al2 -0.00066 0.00088 -0.00228
Al3 -0.02650 0.00768 0.01297
Al4 0.00006 -0.00085 0.00023
Sr1 -0.00036 -0.00017 0.00400
Sr2 0.00023 -0.00008 0.00007
Sr3 0.00040 0.00043 -0.00234
Y1 0.00107 0.00015 -0.00010
Y2 0.00031 -0.00004 -0.00085
Y3 -0.00248 0.00010 -0.00091
Y4 0.00207 0.00018 0.00203
Y5 -0.02472 0.00024 0.00354
Y6 -0.00301 0.00481 -0.00119
Y7 0.06999 -0.01871 -0.00300
Y8 -0.00399 -0.00152 0.01048
Y9 -0.01200 0.00733 -0.02327
Y10 0.00119 0.00091 -0.00243
Y11 -0.00378 -0.00072 0.00303
Y12 0.00068 -0.00058 0.00005
Y13 0.00139 0.00023 -0.00045

Y7 moved by 0.01436 -0.00433 0.00000; energy -62981.109968
Al1 0.00032 -0.00028 -0.00018
Al2 0.00020 -0.00033 0.00207
Al3 0.02741 -0.00641 -0.01399
Al4 -0.00006 -0.00088 0.00016
Sr1 -0.00033 -0.00077 0.00056
Sr2 -0.00024 0.00008 -0.00007
Sr3 0.00030 0.00050 -0.00219
Y1 0.00061 0.00016 -0.00027
Y2 -0.00031 0.00005 0.00081
Y3 -0.00086 -0.00001 0.00050
Y4 0.00122 -0.00027 -0.00163
Y5 0.02242 -0.00056 -0.00230
Y6 0.00131 -0.00522 0.00153
Y7 -0.07250 0.02018 0.00336
Y8 0.00142 -0.00032 -0.00551
Y9 0.01972 -0.00578 0.01665
Y10 0.00134 0.00095 -0.00249
Y11 -0.00388 -0.00076 0.00316
Y12 0.00089 -0.00060 0.00014
Y13 0.00101 0.00027 -0.00033

Y7 moved by 0.00158 0.00000 -0.01492; energy -62981.109895
Al1 0.00022 -0.00026 0.00013
Al2 -0.00257 0.00026 0.00318
Al3 0.01869 0.00086 -0.00586
Al4 -0.00004 -0.00086 0.00030
Sr1 0.00094 -0.00046 0.00474
Sr2 0.00020 0.00001 -0.00017
Sr3 0.00034 0.00046 -0.00243
Y1 0.00130 0.00016 0.00094
Y2 -0.00020 -0.00003 -0.00024
Y3 -0.00267 0.00006 -0.00176
Y4 0.00539 -0.00003 0.00220
Y5 0.00343 -0.00027 -0.00585
Y6 -0.00275 -0.00017 -0.03445
Y7 -0.01198 0.00059 0.08065
Y8 0.00484 -0.00093 -0.01781
Y9 -0.01432 0.00076 -0.02338
Y10 0.00122 0.00093 -0.00255
Y11 -0.00402 -0.00073 0.00310
Y12 0.00074 -0.00061 -0.00019
Y13 0.00124 0.00025 -0.00057

Y7 moved by -0.00158 0.00000 0.01492; energy -62981.109895
Al1 0.00023 -0.00028 0.00009
Al2 0.00225 0.00028 -0.00353
Al3 -0.01855 0.00087 0.00557
Al4 0.00004 -0.00087 0.00009
Sr1 -0.00163 -0.00047 -0.00018
Sr2 -0.00020 -0.00001 0.00016
Sr3 0.00037 0.00048 -0.00208
Y1 0.00038 0.00014 -0.00130
Y2 0.00026 0.00003 0.00024
Y3 -0.00072 0.00003 0.00134
Y4 -0.00215 -0.00006 -0.00177
Y5 -0.00590 -0.00024 0.00656
Y6 0.00122 -0.00013 0.03550
Y7 0.01021 0.00059 -0.08032
Y8 -0.00703 -0.00094 0.02201
Y9 0.02155 0.00073 0.01675
Y10 0.00130 0.00093 -0.00236
Y11 -0.00363 -0.00076 0.00308
Y12 0.00082 -0.00058 0.00038
Y13 0.00117 0.00025 -0.00022

Y8 moved by -0.01436 0.00433 0.00000; energy -62981.110151
Al1 0.00023 -0.00027 0.00022
Al2 0.00010 0.00025 0.00009
Al3 -0.00931 0.00450 -0.00898
Al4 0.00001 -0.00086 0.00020
Sr1 -0.01520 -0.00022 0.00351
Sr2 -0.00037 0.00073 0.00053
Sr3 0.00061 0.00037 -0.00241
Y1 0.00097 0.00017 -0.00004
Y2 -0.00004 0.00007 -0.00019
Y3 -0.00172 0.00001 -0.00032
Y4 0.00119 -0.00007 0.00002
Y5 -0.00181 0.00068 0.00072
Y6 -0.00118 -0.00001 0.00011
Y7 -0.00345 -0.00003 0.00539
Y8 0.05230 -0.00795 0.00129
Y9 -0.02119 0.00282 -0.00045
Y10 0.00052 0.00094 -0.00249
Y11 -0.00363 -0.00072 0.00319
Y12 0.00070 -0.00062 0.00005
Y13 0.00127 0.00022 -0.00044

Y8 moved by 0.01436 -0.00433 0.00000; energy -62981.110056
Al1 0.00021 -0.00027 0.00002
Al2 -0.00054 0.00029 -0.00032
Al3 0.00933 -0.00293 0.00875
Al4 0.00000 -0.00087 0.00018
Sr1 0.01451 -0.00082 0.00071
Sr2 0.00036 -0.00073 -0.00052
Sr3 0.00010 0.00056 -0.00210
Y1 0.00072 0.00013 -0.00031
Y2 0.00003 -0.00007 0.00020
Y3 -0.00165 0.00007 -0.00013
Y4 0.00218 -0.00001 0.00042
Y5 -0.00058 -0.00121 0.00004
Y6 -0.00051 -0.00028 0.00022
Y7 0.00196 0.00118 -0.00546
Y8 -0.05477 0.00617 0.00320
Y9 0.02869 -0.00110 -0.00526
Y10 0.00199 0.00092 -0.00242
Y11 -0.00402 -0.00077 0.00300
Y12 0.00086 -0.00057 0.00014
Y13 0.00113 0.00028 -0.00035

Y8 moved by 0.00158 0.00000 -0.01492; energy -62981.110010
Al1 0.00021 -0.00028 0.00003
Al2 -0.00031 0.00027 -0.00102
Al3 -0.00935 0.00085 -0.02045
Al4 0.00004 -0.00087 0.00051
Sr1 0.00457 -0.00047 -0.00488
Sr2 -0.00005 0.00001 -0.00473
Sr3 -0.00011 0.00046 -0.00252
Y1 0.00076 0.00016 -0.00019
Y2 -0.00012 0.00001 0.00032
Y3 -0.00162 0.00004 -0.00034
Y4 0.00187 -0.00004 0.00057
Y5 -0.00123 -0.00023 0.00153
Y6 -0.00147 -0.00014 -0.00021
Y7 0.00768 0.00058 -0.01938
Y8 -0.00814 -0.00093 0.06314
Y9 0.00803 0.00073 -0.01201
Y10 0.00130 0.00094 -0.00339
Y11 -0.00406 -0.00076 0.00342
Y12 0.00081 -0.00060 0.00001
Y13 0.00119 0.00025 -0.00043

Y8 moved by -0.00158 0.00000 0.01492; energy -62981.110074
Al1 0.00023 -0.00026 0.00020
Al2 -0.00013 0.00027 0.00079
Al3 0.00986 0.00088 0.02078
Al4 -0.00003 -0.00086 -0.00013
Sr1 -0.00516 -0.00047 0.00936
Sr2 0.00002 -0.00001 0.00447
Sr3 0.00081 0.00047 -0.00197
Y1 0.00092 0.00014 -0.00016
Y2 0.00012 -0.00001 -0.00034
Y3 -0.00175 0.00005 -0.00009
Y4 0.00151 -0.00005 -0.00013
Y5 -0.00112 -0.00028 -0.00081
Y6 -0.00024 -0.00016 0.00060
Y7 -0.00951 0.00060 0.01988
Y8 0.00555 -0.00094 -0.05931
Y9 -0.00068 0.00076 0.00581
Y10 0.00122 0.00093 -0.00153
Y11 -0.00359 -0.00073 0.00278
Y12 0.00074 -0.00059 0.00018
Y13 0.00122 0.00025 -0.00036

Y9 moved by -0.01436 0.00433 0.00000; energy -62981.109882
Al1 0.00018 -0.00027 0.00022
Al2 -0.00096 0.00022 -0.00105
Al3 -0.02370 0.00747 0.01468
Al4 -0.00002 -0.00087 0.00029
Sr1 -0.00122 0.00199 -0.00053
Sr2 0.00046 -0.00010 0.00011
Sr3 0.00029 0.00047 -0.00221
Y1 0.00093 0.00012 -0.00019
Y2 -0.00037 -0.00003 -0.00008
Y3 -0.00152 0.00006 -0.00004
Y4 0.00279 0.00009 -0.00047
Y5 -0.00338 -0.00094 0.00706
Y6 -0.00084 -0.00007 0.00269
Y7 -0.01664 0.00715 -0.01879
Y8 -0.02613 0.00090 0.00384
Y9 0.07048 -0.01605 -0.00515
Y10 0.00145 0.00093 -0.00266
Y11 -0.00369 -0.00080 0.00296
Y12 0.00083 -0.00056 -0.00009
Y13 0.00104 0.00028 -0.00060

Y9 moved by 0.01436 -0.00433 0.00000; energy -62981.110102
Al1 0.00026 -0.00027 0.00002
Al2 0.00051 0.00033 0.00082
Al3 0.02284 -0.00534 -0.01449
Al4 0.00002 -0.00086 0.00008
Sr1 0.00047 -0.00289 0.00507
Sr2 -0.00046 0.00010 -0.00012
Sr3 0.00043 0.00047 -0.00230
Y1 0.00075 0.00018 -0.00017
Y2 0.00035 0.00003 0.00007
Y3 -0.00183 0.00003 -0.00040
Y4 0.00057 -0.00018 0.00089
Y5 0.00111 0.00040 -0.00633
Y6 -0.00090 -0.00023 -0.00237
Y7 0.01505 -0.00605 0.01909
Y8 0.02377 -0.00298 0.00071
Y9 -0.06215 0.01743 -0.00165
Y10 0.00107 0.00093 -0.00226
Y11 -0.00397 -0.00069 0.00323
Y12 0.00072 -0.00062 0.00028
Y13 0.00138 0.00022 -0.00017

Y9 moved by 0.00158 0.00000 -0.01492; energy -62981.110005
Al1 0.00030 -0.00027 -0.00013
Al2 -0.00018 0.00027 -0.00170
Al3 0.01805 0.00084 -0.00857
Al4 -0.00004 -0.00086 0.00014
Sr1 -0.00229 -0.00048 -0.01863
Sr2 -0.00080 0.00000 0.00130
Sr3 0.00032 0.00048 -0.00202
Y1 0.00088 0.00014 -0.00059
Y2 -0.00015 0.00001 0.00072
Y3 -0.00146 0.00003 0.00071
Y4 0.00011 -0.00003 -0.00076
Y5 0.00473 -0.00024 -0.01230
Y6 0.00199 -0.00016 0.00247
Y7 -0.01961 0.00062 -0.02006
Y8 0.00406 -0.00091 -0.00631
Y9 -0.00518 0.00073 0.06516
Y10 0.00133 0.00091 -0.00209
Y11 -0.00398 -0.00074 0.00300
Y12 0.00071 -0.00058 0.00012
Y13 0.00119 0.00024 -0.00045

Y9 moved by -0.00158 0.00000 0.01492; energy -62981.109969
Al1 0.00015 -0.00027 0.00036
Al2 -0.00026 0.00027 0.00145
Al3 -0.01833 0.00089 0.00810
Al4 0.00005 -0.00086 0.00023
Sr1 0.00149 -0.00046 0.02270
Sr2 0.00078 0.00000 -0.00124
Sr3 0.00039 0.00046 -0.00249
Y1 0.00080 0.00016 0.00025
Y2 0.00015 0.00000 -0.00072
Y3 -0.00190 0.00005 -0.00114
Y4 0.00325 -0.00006 0.00118
Y5 -0.00736 -0.00027 0.01370
Y6 -0.00371 -0.00014 -0.00213
Y7 0.01838 0.00057 0.02029
Y8 -0.00641 -0.00095 0.01133
Y9 0.01296 0.00076 -0.07201
Y10 0.00119 0.00095 -0.00280
Y11 -0.00367 -0.00075 0.00320
Y12 0.00084 -0.00061 0.00007
Y13 0.00122 0.00026 -0.00034
```

The force constants are Φ(iα, jβ) = −ΔF(jβ)/Δu(iα), with the forces at rest taken off. In the first cell the force on Al1 changes by -0.06907 eV/Å along its shift, so its spring that way is 0.06907/0.015 = 4.605 eV/Å² from this one sense. The two senses are averaged, and symmetry supplies the other atoms.

An exact Φ is symmetric, and each row sums to zero over the atoms, since moving the whole crystal costs nothing. The raw one is asymmetric by 0.0015 eV/Å² in root mean square and 0.016 at most, and its sums miss zero by up to 0.00014. Both faults were taken out. That repair, weighted by the masses and applied to a mode's eigenvector, measures the mode's noise, which is taken as no less than the root-mean-square asymmetry divided by the mode's mean mass, weighted by the squared displacements. For the lowest mode its size is 2.88e-05 eV/Å²/amu, which is worth 521.47 × √2.88e-05 = 2.8 cm⁻¹. A mode whose frequency is under its own noise can't be told from zero.

Each site's own block of Φ gives the springs that hold it when all other atoms stand still, and the frequencies at which it would rattle alone:

| Site | Atoms | Principal springs (eV/Å²) | Lone frequencies (cm⁻¹) |
| --- | --- | --- | --- |
| Al1 | 2 | 3.19 4.80 5.01 | 179 220 225 |
| Al3 | 2 | 3.38 4.74 5.08 | 185 218 226 |
| Sr1 | 2 | 0.85 2.40 2.58 | 52 86 90 |
| Sr2 | 1 | 0.37 1.50 2.70 | 34 68 91 |
| Y1 | 2 | 4.49 4.61 5.09 | 117 119 125 |
| Y2 | 1 | 1.76 4.56 4.94 | 73 118 123 |
| Y3 | 2 | 4.58 4.64 5.22 | 118 119 126 |
| Y5 | 2 | 1.83 4.63 5.05 | 75 119 124 |
| Y7 | 2 | 4.49 4.87 5.47 | 117 122 129 |
| Y8 | 2 | 1.63 3.72 4.11 | 71 107 112 |
| Y9 | 2 | 3.87 4.48 4.72 | 109 117 120 |

### The modes

Dividing Φ by the square roots of the two masses gives the dynamical matrix, whose eigenvalues are the squared frequencies. Three are the crystal's rigid translations, which leaves 57 optical modes. The matrix was first split by the point group's representations, so that each mode has a label however close two frequencies lie. By symmetry the optical modes are 18Ag + 9Bg, allowed in Raman spectra alone; 10Au + 20Bu, allowed in infrared spectra alone.

For the highest mode the eigenvalue is 0.2113 eV/Å²/amu, and 521.47 × √0.2113 = 239.7 cm⁻¹. The number of atoms that take part is the inverse of the sum of the squares of their shares of the kinetic energy.

| Mode | cm⁻¹ | THz | Symmetry | Allowed in | Atoms taking part | Kinetic energy and motion |
| --- | --- | --- | --- | --- | --- | --- |
| 1 | 27.5 | 0.82 | Bg | Raman | 12.0 | Y 73%, Sr 22% |
| 2 | 28.8 | 0.86 | Ag | Raman | 11.7 | Y 88% |
| 3 | 32.1 | 0.96 | Au | infrared | 1.5 | Sr 85% |
| 4 | 34.2 | 1.03 | Bu | infrared | 8.7 | Sr 50%, Y 46% |
| 5 | 43.7 | 1.31 | Au | infrared | 4.7 | Sr 71%, Y 27% |
| 6 | 44.2 | 1.33 | Ag | Raman | 12.2 | Y 85% |
| 7 | 51.2 | 1.54 | Bu | infrared | 7.2 | Sr 54%, Y 44% |
| 8 | 52.7 | 1.58 | Bu | infrared | 10.9 | Y 60%, Sr 33% |
| 9 | 55.6 | 1.67 | Bg | Raman | 3.9 | Sr 68%, Y 30% |
| 10 | 59.5 | 1.78 | Au | infrared | 8.4 | Y 78%, Sr 19% |
| 11 | 60.0 | 1.80 | Ag | Raman | 9.1 | Y 85% |
| 12 | 71.5 | 2.14 | Au | infrared | 5.4 | Y 96% |
| 13 | 72.6 | 2.18 | Bg | Raman | 4.5 | Y 97% |
| 14 | 73.8 | 2.21 | Bu | infrared | 3.4 | Sr 63%, Y 35% |
| 15 | 77.7 | 2.33 | Ag | Raman | 8.1 | Y 48%, Sr 43% |
| 16 | 77.8 | 2.33 | Bg | Raman | 6.8 | Y 93% |
| 17 | 77.9 | 2.34 | Au | infrared | 4.8 | Y 99% |
| 18 | 79.8 | 2.39 | Bu | infrared | 13.0 | Y 77%, Al 19% |
| 19 | 84.0 | 2.52 | Ag | Raman | 11.8 | Y 73%, Sr 16% |
| 20 | 86.4 | 2.59 | Au | infrared | 10.6 | Y 94% |
| 21 | 86.5 | 2.59 | Ag | Raman | 5.2 | Sr 59%, Y 39% |
| 22 | 87.6 | 2.63 | Bu | infrared | 7.5 | Y 73%, Sr 15% |
| 23 | 92.4 | 2.77 | Bu | infrared | 12.3 | Y 69%, Sr 28% |
| 24 | 95.5 | 2.86 | Bu | infrared | 10.6 | Y 95% |
| 25 | 95.8 | 2.87 | Bg | Raman | 8.9 | Y 93% |
| 26 | 99.2 | 2.97 | Ag | Raman | 8.4 | Y 82% |
| 27 | 110.8 | 3.32 | Ag | Raman | 12.1 | Y 71%, Sr 27% |
| 28 | 110.9 | 3.32 | Bu | infrared | 10.3 | Y 89% |
| 29 | 116.2 | 3.48 | Bu | infrared | 5.5 | Sr 61%, Y 37% |
| 30 | 119.5 | 3.58 | Ag | Raman | 11.2 | Y 83% |
| 31 | 124.5 | 3.73 | Au | infrared | 7.8 | Y 100% |
| 32 | 124.7 | 3.74 | Bu | infrared | 11.1 | Y 70%, Sr 29% |
| 33 | 129.2 | 3.87 | Ag | Raman | 7.0 | Y 98% |
| 34 | 130.5 | 3.91 | Bu | infrared | 7.4 | Y 92% |
| 35 | 132.2 | 3.96 | Bg | Raman | 5.7 | Y 99% |
| 36 | 132.6 | 3.97 | Bu | infrared | 10.1 | Y 93% |
| 37 | 134.9 | 4.04 | Ag | Raman | 8.0 | Y 91% |
| 38 | 137.0 | 4.11 | Ag | Raman | 10.0 | Y 94% |
| 39 | 139.3 | 4.18 | Bu | infrared | 7.2 | Y 93% |
| 40 | 139.6 | 4.18 | Au | infrared | 6.8 | Y 99% |
| 41 | 146.1 | 4.38 | Bg | Raman | 5.3 | Y 100% |
| 42 | 150.2 | 4.50 | Bu | infrared | 10.7 | Y 99% |
| 43 | 154.1 | 4.62 | Ag | Raman | 9.9 | Y 96% |
| 44 | 162.3 | 4.87 | Bu | infrared | 6.8 | Y 96% |
| 45 | 172.9 | 5.18 | Ag | Raman | 7.3 | Y 98% |
| 46 | 189.2 | 5.67 | Ag | Raman | 3.0 | Al 92% |
| 47 | 196.3 | 5.88 | Bu | infrared | 5.4 | Al 81%, Y 18% |
| 48 | 204.8 | 6.14 | Ag | Raman | 3.9 | Al 76%, Y 24% |
| 49 | 207.2 | 6.21 | Bu | infrared | 6.4 | Al 72%, Y 28% |
| 50 | 233.2 | 6.99 | Bg | Raman | 2.8 | Al 93% |
| 51 | 233.8 | 7.01 | Au | infrared | 2.6 | Al 92% |
| 52 | 235.1 | 7.05 | Au | infrared | 2.5 | Al 92% |
| 53 | 235.4 | 7.06 | Bg | Raman | 2.9 | Al 92% |
| 54 | 236.5 | 7.09 | Bu | infrared | 3.0 | Al 82%, Y 18% |
| 55 | 236.8 | 7.10 | Ag | Raman | 3.1 | Al 82%, Y 18% |
| 56 | 237.9 | 7.13 | Bu | infrared | 2.9 | Al 84%, Y 16% |
| 57 | 239.7 | 7.19 | Ag | Raman | 3.2 | Al 80%, Y 20% |

The eigenvectors of the lowest and highest modes follow, weighted by mass and of unit length, with one partner of any degenerate set:

| Atom | 28 cm⁻¹ (Bg) | 29 cm⁻¹ (Ag) | 32 cm⁻¹ (Au) | 238 cm⁻¹ (Bu) | 240 cm⁻¹ (Ag) |
| --- | --- | --- | --- | --- | --- |
| Al1 | 0.000 0.064 0.000 | -0.077 0.000 0.026 | 0.000 -0.075 0.000 | -0.590 0.000 0.248 | -0.563 0.000 0.269 |
| Al2 | 0.000 -0.064 0.000 | 0.077 0.000 -0.026 | 0.000 -0.075 0.000 | -0.590 0.000 0.248 | 0.563 0.000 -0.269 |
| Al3 | 0.000 -0.158 0.000 | 0.175 0.000 -0.057 | 0.000 -0.025 0.000 | -0.098 0.000 0.024 | -0.093 0.000 0.054 |
| Al4 | 0.000 0.158 0.000 | -0.175 0.000 0.057 | 0.000 -0.025 0.000 | -0.098 0.000 0.024 | 0.093 0.000 -0.054 |
| Sr1 | 0.000 -0.329 0.000 | 0.144 0.000 -0.017 | 0.000 0.090 0.000 | 0.001 0.000 0.002 | -0.002 0.000 0.002 |
| Sr2 | 0.000 0.000 0.000 | 0.000 0.000 0.000 | 0.000 0.910 0.000 | 0.000 0.000 0.001 | 0.000 0.000 0.000 |
| Sr3 | 0.000 0.329 0.000 | -0.144 0.000 0.017 | 0.000 0.090 0.000 | 0.001 0.000 0.002 | 0.002 0.000 -0.002 |
| Y1 | 0.000 0.163 0.000 | -0.190 0.000 0.004 | 0.000 -0.124 0.000 | 0.171 0.000 -0.113 | 0.169 0.000 -0.107 |
| Y2 | 0.000 0.000 0.000 | 0.000 0.000 0.000 | 0.000 -0.164 0.000 | -0.013 0.000 0.029 | 0.000 0.000 0.000 |
| Y3 | 0.000 0.065 0.000 | -0.116 0.000 0.019 | 0.000 -0.146 0.000 | 0.170 0.000 -0.073 | 0.176 0.000 -0.152 |
| Y4 | 0.000 -0.065 0.000 | 0.116 0.000 -0.019 | 0.000 -0.146 0.000 | 0.170 0.000 -0.073 | -0.176 0.000 0.152 |
| Y5 | 0.000 -0.244 0.000 | 0.252 0.000 -0.061 | 0.000 -0.097 0.000 | -0.006 0.000 0.018 | 0.006 0.000 -0.016 |
| Y6 | 0.000 -0.163 0.000 | 0.190 0.000 -0.004 | 0.000 -0.124 0.000 | 0.171 0.000 -0.113 | -0.169 0.000 0.107 |
| Y7 | 0.000 -0.272 0.000 | 0.332 0.000 -0.023 | 0.000 -0.077 0.000 | 0.026 0.000 0.025 | 0.035 0.000 -0.056 |
| Y8 | 0.000 -0.316 0.000 | 0.287 0.000 -0.056 | 0.000 0.070 0.000 | 0.002 0.000 0.002 | 0.000 0.000 0.007 |
| Y9 | 0.000 -0.314 0.000 | 0.352 0.000 -0.041 | 0.000 -0.031 0.000 | 0.023 0.000 -0.026 | 0.027 0.000 -0.011 |
| Y10 | 0.000 0.316 0.000 | -0.287 0.000 0.056 | 0.000 0.070 0.000 | 0.002 0.000 0.002 | 0.000 0.000 -0.007 |
| Y11 | 0.000 0.314 0.000 | -0.352 0.000 0.041 | 0.000 -0.031 0.000 | 0.023 0.000 -0.026 | -0.027 0.000 0.011 |
| Y12 | 0.000 0.272 0.000 | -0.332 0.000 0.023 | 0.000 -0.077 0.000 | 0.026 0.000 0.025 | -0.035 0.000 0.056 |
| Y13 | 0.000 0.244 0.000 | -0.252 0.000 0.061 | 0.000 -0.097 0.000 | -0.006 0.000 0.018 | -0.006 0.000 0.016 |

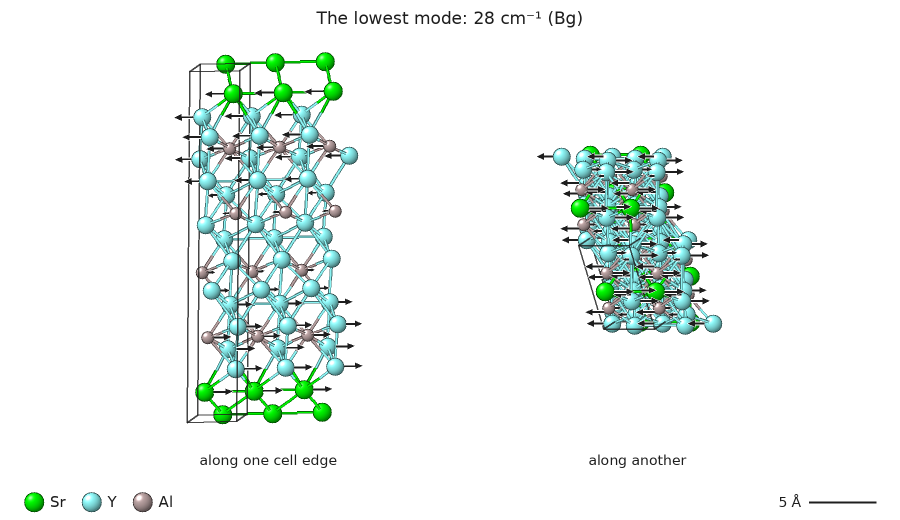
The lowest mode of ordering F1-1 (C2/m), at 28 cm⁻¹ (Bg). Its kinetic energy and motion: Y 73%, Sr 22%. The arrows give the atoms' displacements, much enlarged and seen along two edges of the cell. Those under 15% of the largest are left out.

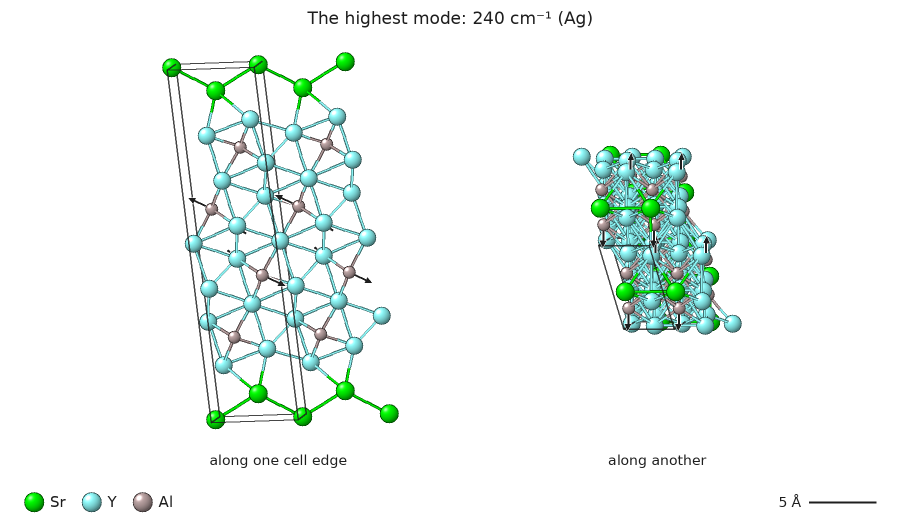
The highest mode of ordering F1-1 (C2/m), at 240 cm⁻¹ (Ag). Its kinetic energy and motion: Al 80%, Y 20%. The arrows give the atoms' displacements, much enlarged and seen along two edges of the cell. Those under 15% of the largest are left out.

### Convergence and error bars

To test the settings, a mode was frozen in, by 0.03 Å for the atom that moves most, in both senses. The table has its normal coordinate Q in Å √amu, and the returned forces projected on it, in eV/(Å √amu). The frequency is 521.47 times the root of (F₋ − F₊)/2Q.

| Mode | k-mesh | Cutoff (eV) | Q | F₊ | F₋ | cm⁻¹ |
| --- | --- | --- | --- | --- | --- | --- |
| 28 cm⁻¹ (Bg) | 10×6×2 | 500 | 0.85372 | -0.002402 | 0.002345 | 27.50 |
| 28 cm⁻¹ (Bg) | 14×9×2 | 500 | 0.85372 | -0.002351 | 0.002350 | 27.36 |
| 28 cm⁻¹ (Bg) | 10×6×2 | 650 | 0.85372 | -0.002401 | 0.002344 | 27.49 |
| 240 cm⁻¹ (Ag) | 10×6×2 | 500 | 0.24991 | -0.052796 | 0.052868 | 239.76 |
| 240 cm⁻¹ (Ag) | 14×9×2 | 500 | 0.24991 | -0.052224 | 0.052960 | 239.22 |
| 240 cm⁻¹ (Ag) | 10×6×2 | 650 | 0.24991 | -0.052758 | 0.052819 | 239.67 |

So the mode at 28 cm⁻¹ (Bg) moves by 0.13 for the finer mesh, 0.00 for the higher cutoff, 0.01 for freezing the mode in place of single atoms and 0.14 for the noise in the force constants, which add in quadrature to ±0.2 cm⁻¹.

So the mode at 240 cm⁻¹ (Ag) moves by 0.54 for the finer mesh, 0.10 for the higher cutoff, 0.06 for freezing the mode in place of single atoms and 0.03 for the noise in the force constants, which add in quadrature to ±0.6 cm⁻¹.

The error bars are numerical, and rounded up. They leave out the functional's own error, which is usually the larger, and all effects of temperature.

### Against the learned potential

The search for structures calculated the same modes in its learned interatomic potential, which is neither PET-MAD nor PET-OMat, and returned the frequencies in the last column.

| Place | DFT (cm⁻¹) | Potential (cm⁻¹) |
| --- | --- | --- |
| 1 | 28 | 29 |
| 2 | 29 | 30 |
| 3 | 32 | 32 |
| 4 | 34 | 34 |
| 5 | 44 | 45 |
| 6 | 44 | 45 |
| 7 | 51 | 53 |
| 8 | 53 | 55 |
| 9 | 56 | 58 |
| 10 | 59 | 62 |
| 11 | 60 | 63 |
| 12 | 72 | 73 |
| 13 | 73 | 73 |
| 14 | 74 | 77 |
| 15 | 78 | 78 |
| 16 | 78 | 81 |
| 17 | 78 | 82 |
| 18 | 80 | 82 |
| 19 | 84 | 86 |
| 20 | 86 | 87 |
| 21 | 86 | 90 |
| 22 | 88 | 90 |
| 23 | 92 | 95 |
| 24 | 95 | 96 |
| 25 | 96 | 99 |
| 26 | 99 | 101 |
| 27 | 111 | 114 |
| 28 | 111 | 115 |
| 29 | 116 | 117 |
| 30 | 120 | 124 |
| 31 | 124 | 125 |
| 32 | 125 | 126 |
| 33 | 129 | 131 |
| 34 | 131 | 132 |
| 35 | 132 | 133 |
| 36 | 133 | 135 |
| 37 | 135 | 135 |
| 38 | 137 | 139 |
| 39 | 139 | 139 |
| 40 | 140 | 142 |
| 41 | 146 | 149 |
| 42 | 150 | 154 |
| 43 | 154 | 159 |
| 44 | 162 | 170 |
| 45 | 173 | 181 |
| 46 | 189 | 183 |
| 47 | 196 | 192 |
| 48 | 205 | 203 |
| 49 | 207 | 205 |
| 50 | 233 | 230 |
| 51 | 234 | 231 |
| 52 | 235 | 232 |
| 53 | 235 | 232 |
| 54 | 237 | 240 |
| 55 | 237 | 240 |
| 56 | 238 | 244 |
| 57 | 240 | 244 |

Paired in order of frequency, the learned potential's 57 optical modes differ from DFT's by 3 cm⁻¹ in root mean square, and by 8 at most. Above 100 cm⁻¹ the potential is 1.3% higher at the median. Its lowest is 29 cm⁻¹ and its highest 244. Each method is on its own relaxed cell.

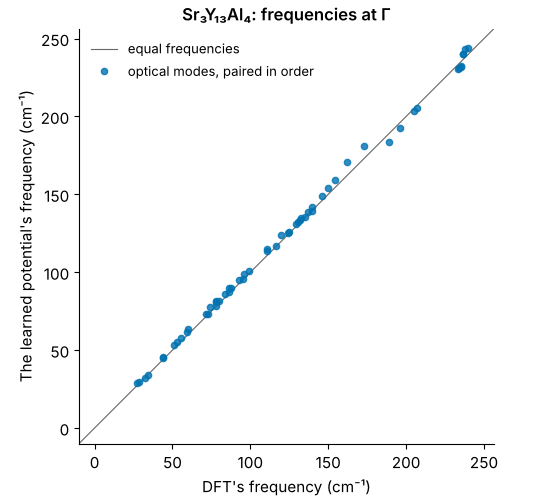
The optical frequencies at Γ of ordering F1-1 (C2/m), in the learned potential against DFT, paired in order of frequency and not by symmetry. An imaginary frequency is drawn as negative.


```
Our DFT code, r²SCAN+rVV10, a relaxation of the cell and the atoms: 20 atoms (C2/m at rest), 10×6×2 k-points, 500 eV, 6 s on one NVIDIA H100 GPU
Our DFT code, r²SCAN+rVV10, the forces and stress at rest: 20 atoms (C2/m at rest), 10×6×2 k-points, 500 eV, 4 s on one NVIDIA H100 GPU
Our DFT code, r²SCAN+rVV10, the forces of a displaced cell: 20 atoms (C2/m at rest), 10×6×2 k-points, 500 eV, 5 s (median of 40 runs) on one NVIDIA H100 GPU
Our DFT code, r²SCAN+rVV10, the forces of a frozen mode: 20 atoms (C2/m at rest), 10×6×2 k-points, 500 eV, 4 s (median of 4 runs) on one NVIDIA H100 GPU
Our DFT code, r²SCAN+rVV10, the forces of a frozen mode: 20 atoms (C2/m at rest), 14×9×2 k-points, 500 eV, 5 s (median of 4 runs) on one NVIDIA H100 GPU
Our DFT code, r²SCAN+rVV10, the forces of a frozen mode: 20 atoms (C2/m at rest), 10×6×2 k-points, 650 eV, 4 s (median of 4 runs) on one NVIDIA H100 GPU
```

### Limits

Only Γ was calculated, so these modes say nothing of distortions that enlarge the cell. They are harmonic, at 0 K.

## The vibrations under pressure: polymorph F1 of Sr3Y13Al4

### Ordering F1-1 (C2/m)

It stands for 95% of the polymorph at 300 K. Its modes are its own, so what follows isn't averaged with other orderings.

The modes are from r²SCAN+rVV10, in our DFT code. The log of the vibrations tells of the occupations.

Pressure shortens bonds and usually raises their frequencies, and a mode that falls instead may point to a coming distortion. The elastic constants and the atoms' shifts under strain, from strained cells, gave the cell and the atoms for a small pressure of each sign. Each of those cells then had its force constants calculated as the relaxed one had, by displacements of 0.015 Å in r²SCAN+rVV10, in our DFT code.

The relaxed cell was strained in each of the six ways, in both senses, with the atoms held at their fractional places. The stress in GPa, positive in tension, and the forces in eV/Å are from r²SCAN+rVV10 on a mesh of 11×6×2 k-points. Shears are engineering strains, and tensors are listed as xx, yy, zz, yz, xz and xy. Our DFT code returned:

```
strain xx +1%
stress 0.8201 0.2430 0.2247 -0.0008 -0.0988 -0.0018
Al1 -0.00025 -0.00033 0.00038
Al2 0.00025 0.00033 -0.00038
Al3 -0.00742 0.00079 -0.00675
Al4 0.00742 -0.00079 0.00675
Sr1 -0.00458 -0.00025 -0.00588
Sr2 0.00000 0.00000 0.00000
Sr3 0.00458 0.00025 0.00588
Y1 0.03882 0.00048 -0.02224
Y2 0.00000 0.00000 0.00000
Y3 -0.03742 -0.00026 0.02332
Y4 0.03742 0.00026 -0.02332
Y5 0.00461 -0.00066 0.00342
Y6 -0.03882 -0.00048 0.02224
Y7 0.02773 0.00091 -0.01792
Y8 -0.00260 -0.00088 0.02121
Y9 -0.03049 0.00057 0.01851
Y10 0.00260 0.00088 -0.02121
Y11 0.03049 -0.00057 -0.01851
Y12 -0.02773 -0.00091 0.01792
Y13 -0.00461 0.00066 -0.00342

strain xx -1%
stress -0.7866 -0.3223 -0.2009 -0.0012 0.1051 -0.0015
Al1 -0.00037 -0.00035 0.00107
Al2 0.00037 0.00035 -0.00107
Al3 0.00892 0.00089 0.00260
Al4 -0.00892 -0.00089 -0.00260
Sr1 0.00227 -0.00040 0.01385
Sr2 0.00000 0.00000 0.00000
Sr3 -0.00227 0.00040 -0.01385
Y1 -0.02416 0.00058 0.01365
Y2 0.00000 0.00000 0.00000
Y3 0.02375 -0.00042 -0.01161
Y4 -0.02375 0.00042 0.01161
Y5 0.00149 -0.00079 0.00672
Y6 0.02416 -0.00058 -0.01365
Y7 -0.03145 0.00115 0.01131
Y8 0.00315 -0.00089 -0.00772
Y9 0.03425 0.00040 -0.02076
Y10 -0.00315 0.00089 0.00772
Y11 -0.03425 -0.00040 0.02076
Y12 0.03145 -0.00115 -0.01131
Y13 -0.00149 0.00079 -0.00672

strain yy +1%
stress 0.3079 0.6764 0.2809 -0.0006 -0.0172 -0.0024
Al1 0.00093 -0.00033 0.00035
Al2 -0.00093 0.00033 -0.00035
Al3 -0.00206 0.00090 -0.00365
Al4 0.00206 -0.00090 0.00365
Sr1 0.00199 -0.00039 0.02313
Sr2 0.00000 0.00000 0.00000
Sr3 -0.00199 0.00039 -0.02313
Y1 0.00657 0.00035 -0.00244
Y2 0.00000 0.00000 0.00000
Y3 -0.00854 -0.00008 0.00526
Y4 0.00854 0.00008 -0.00526
Y5 -0.00175 -0.00064 0.00039
Y6 -0.00657 -0.00035 0.00244
Y7 0.00130 0.00078 0.00454
Y8 0.00346 -0.00090 0.01744
Y9 0.01028 0.00045 0.01256
Y10 -0.00346 0.00090 -0.01744
Y11 -0.01028 -0.00045 -0.01256
Y12 -0.00130 -0.00078 -0.00454
Y13 0.00175 0.00064 -0.00039

strain yy -1%
stress -0.2560 -0.7773 -0.2514 -0.0014 0.0192 -0.0010
Al1 -0.00160 -0.00035 0.00124
Al2 0.00160 0.00035 -0.00124
Al3 0.00373 0.00078 -0.00038
Al4 -0.00373 -0.00078 0.00038
Sr1 -0.00414 -0.00027 -0.01572
Sr2 0.00000 0.00000 0.00000
Sr3 0.00414 0.00027 0.01572
Y1 0.01031 0.00063 -0.00560
Y2 0.00000 0.00000 0.00000
Y3 -0.00686 -0.00050 0.00574
Y4 0.00686 0.00050 -0.00574
Y5 0.00782 -0.00083 0.00960
Y6 -0.01031 -0.00063 0.00560
Y7 -0.00277 0.00117 -0.01070
Y8 -0.00308 -0.00087 -0.00495
Y9 -0.00936 0.00058 -0.01420
Y10 0.00308 0.00087 0.00495
Y11 0.00936 -0.00058 0.01420
Y12 0.00277 -0.00117 0.01070
Y13 -0.00782 0.00083 -0.00960

strain zz +1%
stress 0.2415 0.2273 0.7123 -0.0011 0.0628 -0.0018
Al1 -0.00001 -0.00034 0.00185
Al2 0.00001 0.00034 -0.00185
Al3 0.00780 0.00082 0.00372
Al4 -0.00780 -0.00082 -0.00372
Sr1 -0.00073 -0.00032 0.01906
Sr2 0.00000 0.00000 0.00000
Sr3 0.00073 0.00032 -0.01906
Y1 0.01726 0.00048 -0.00330
Y2 0.00000 0.00000 0.00000
Y3 -0.01894 -0.00040 0.00516
Y4 0.01894 0.00040 -0.00516
Y5 0.00175 -0.00071 0.00875
Y6 -0.01726 -0.00048 0.00330
Y7 0.00933 0.00099 -0.01183
Y8 0.00343 -0.00091 0.06402
Y9 -0.00856 0.00045 0.01522
Y10 -0.00343 0.00091 -0.06402
Y11 0.00856 -0.00045 -0.01522
Y12 -0.00933 -0.00099 0.01183
Y13 -0.00175 0.00071 -0.00875

strain zz -1%
stress -0.1835 -0.3062 -0.7063 -0.0009 -0.0634 -0.0016
Al1 -0.00062 -0.00034 -0.00010
Al2 0.00062 0.00034 0.00010
Al3 -0.00548 0.00088 -0.00868
Al4 0.00548 -0.00088 0.00868
Sr1 -0.00142 -0.00036 -0.01065
Sr2 0.00000 0.00000 0.00000
Sr3 0.00142 0.00036 0.01065
Y1 0.00004 0.00050 -0.00418
Y2 0.00000 0.00000 0.00000
Y3 0.00316 -0.00018 0.00492
Y4 -0.00316 0.00018 -0.00492
Y5 0.00478 -0.00075 0.00180
Y6 -0.00004 -0.00050 0.00418
Y7 -0.01094 0.00098 0.00692
Y8 -0.00339 -0.00084 -0.05317
Y9 0.00913 0.00058 -0.01941
Y10 0.00339 0.00084 0.05317
Y11 -0.00913 -0.00058 0.01941
Y12 0.01094 -0.00098 -0.00692
Y13 -0.00478 0.00075 -0.00180

strain yz +2%
stress 0.0224 -0.0375 -0.0033 0.7322 -0.0086 -0.0376
Al1 -0.00024 -0.00168 0.00080
Al2 0.00024 0.00168 -0.00080
Al3 0.00085 0.01128 -0.00214
Al4 -0.00085 -0.01128 0.00214
Sr1 -0.00095 0.03915 0.00248
Sr2 0.00000 0.00000 0.00000
Sr3 0.00095 -0.03915 -0.00248
Y1 0.00985 0.00210 -0.00592
Y2 0.00000 0.00000 0.00000
Y3 -0.00920 -0.00448 0.00775
Y4 0.00920 0.00448 -0.00775
Y5 0.00329 -0.00685 0.00555
Y6 -0.00985 -0.00210 0.00592
Y7 0.00037 -0.00227 -0.00503
Y8 -0.00166 0.05024 0.00388
Y9 -0.00065 0.04504 0.00014
Y10 0.00166 -0.05024 -0.00388
Y11 0.00065 -0.04504 -0.00014
Y12 -0.00037 0.00227 0.00503
Y13 -0.00329 0.00685 -0.00555

strain yz -2%
stress 0.0215 -0.0390 -0.0029 -0.7336 -0.0085 0.0339
Al1 -0.00021 0.00100 0.00070
Al2 0.00021 -0.00100 -0.00070
Al3 0.00067 -0.00960 -0.00184
Al4 -0.00067 0.00960 0.00184
Sr1 -0.00120 -0.03989 0.00224
Sr2 0.00000 0.00000 0.00000
Sr3 0.00120 0.03989 -0.00224
Y1 0.01004 -0.00115 -0.00628
Y2 0.00000 0.00000 0.00000
Y3 -0.00962 0.00401 0.00781
Y4 0.00962 -0.00401 -0.00781
Y5 0.00322 0.00543 0.00550
Y6 -0.01004 0.00115 0.00628
Y7 0.00061 0.00411 -0.00559
Y8 -0.00170 -0.05200 0.00390
Y9 -0.00062 -0.04399 0.00023
Y10 0.00170 0.05200 -0.00390
Y11 0.00062 0.04399 -0.00023
Y12 -0.00061 -0.00411 0.00559
Y13 -0.00322 -0.00543 -0.00550

strain xz +2%
stress -0.1882 -0.0742 0.1431 -0.0010 0.6354 -0.0019
Al1 -0.00016 -0.00034 0.00128
Al2 0.00016 0.00034 -0.00128
Al3 -0.00160 0.00083 0.01802
Al4 0.00160 -0.00083 -0.01802
Sr1 -0.01188 -0.00033 0.00736
Sr2 0.00000 0.00000 0.00000
Sr3 0.01188 0.00033 -0.00736
Y1 -0.02720 0.00065 0.00470
Y2 0.00000 0.00000 0.00000
Y3 0.02588 -0.00058 -0.00425
Y4 -0.02588 0.00058 0.00425
Y5 0.00158 -0.00071 0.00852
Y6 0.02720 -0.00065 -0.00470
Y7 -0.03759 0.00100 -0.00518
Y8 0.04910 -0.00077 0.01038
Y9 0.05215 0.00031 -0.01330
Y10 -0.04910 0.00077 -0.01038
Y11 -0.05215 -0.00031 0.01330
Y12 0.03759 -0.00100 0.00518
Y13 -0.00158 0.00071 -0.00852

strain xz -2%
stress 0.2193 -0.0012 -0.1095 -0.0009 -0.6357 -0.0018
Al1 -0.00028 -0.00031 0.00045
Al2 0.00028 0.00031 -0.00045
Al3 0.00219 0.00084 -0.02023
Al4 -0.00219 -0.00084 0.02023
Sr1 0.00950 -0.00035 -0.00032
Sr2 0.00000 0.00000 0.00000
Sr3 -0.00950 0.00035 0.00032
Y1 0.04170 0.00030 -0.01138
Y2 0.00000 0.00000 0.00000
Y3 -0.03935 0.00007 0.01408
Y4 0.03935 -0.00007 -0.01408
Y5 0.00375 -0.00071 0.00355
Y6 -0.04170 -0.00030 0.01138
Y7 0.03469 0.00098 -0.00054
Y8 -0.05073 -0.00093 -0.00004
Y9 -0.04870 0.00062 0.00576
Y10 0.05073 0.00093 0.00004
Y11 0.04870 -0.00062 -0.00576
Y12 -0.03469 -0.00098 0.00054
Y13 -0.00375 0.00071 -0.00355

strain xy +2%
stress 0.0093 -0.0445 0.0093 -0.0370 0.0108 0.7796
Al1 -0.00022 0.00082 0.00067
Al2 0.00022 -0.00082 -0.00067
Al3 0.00099 -0.00555 -0.00186
Al4 -0.00099 0.00555 0.00186
Sr1 -0.00110 -0.00200 0.00403
Sr2 0.00000 0.00000 0.00000
Sr3 0.00110 0.00200 -0.00403
Y1 0.00822 -0.00704 -0.00207
Y2 0.00000 0.00000 0.00000
Y3 -0.00767 0.00367 0.00403
Y4 0.00767 -0.00367 -0.00403
Y5 0.00283 -0.00383 0.00550
Y6 -0.00822 0.00704 0.00207
Y7 -0.00071 -0.01216 -0.00142
Y8 0.00163 0.01658 0.00613
Y9 0.00043 0.01464 -0.00308
Y10 -0.00163 -0.01658 -0.00613
Y11 -0.00043 -0.01464 0.00308
Y12 0.00071 0.01216 0.00142
Y13 -0.00283 0.00383 -0.00550

strain xy -2%
stress 0.0100 -0.0415 0.0098 0.0350 0.0109 -0.7826
Al1 -0.00039 -0.00149 0.00052
Al2 0.00039 0.00149 -0.00052
Al3 0.00121 0.00722 -0.00174
Al4 -0.00121 -0.00722 0.00174
Sr1 -0.00072 0.00132 0.00402
Sr2 0.00000 0.00000 0.00000
Sr3 0.00072 -0.00132 -0.00402
Y1 0.00837 0.00807 -0.00231
Y2 0.00000 0.00000 0.00000
Y3 -0.00754 -0.00432 0.00422
Y4 0.00754 0.00432 -0.00422
Y5 0.00316 0.00241 0.00543
Y6 -0.00837 -0.00807 0.00231
Y7 -0.00101 0.01418 -0.00144
Y8 0.00109 -0.01832 0.00592
Y9 0.00049 -0.01365 -0.00323
Y10 -0.00109 0.01832 -0.00592
Y11 -0.00049 0.01365 0.00323
Y12 0.00101 -0.01418 0.00144
Y13 -0.00316 -0.00241 -0.00543
```

### The squeezed cell

Its vectors, as rows in Å, are:

```
  0.0000   -3.7775    0.0000
 -6.2614    1.8887    0.0016
  2.8012    0.0000  -26.4763
```

It returned this stress in GPa, positive in tension:

```
-0.4303  -0.0006   0.0033
-0.0006  -0.4407   0.0009
 0.0033   0.0009  -0.4445
```

So its pressure is +0.4378 GPa from the relaxed cell's 0.0007, at a volume -1.20% from it. The largest force left on an atom is 4.7 meV/Å. Its displaced cells returned these forces in eV/Å, with the shifts in Å:

```
at rest
Al1 0.00009 -0.00027 -0.00003
Al2 -0.00009 0.00027 0.00003
Al3 0.00001 0.00085 0.00001
Al4 -0.00001 -0.00085 -0.00001
Sr1 -0.00032 -0.00053 0.00303
Sr2 0.00000 0.00000 0.00000
Sr3 0.00032 0.00053 -0.00303
Y1 0.00134 0.00016 -0.00034
Y2 0.00000 0.00000 0.00000
Y3 -0.00200 0.00014 -0.00031
Y4 0.00200 -0.00014 0.00031
Y5 -0.00107 -0.00029 0.00017
Y6 -0.00134 -0.00016 0.00034
Y7 -0.00017 0.00071 -0.00008
Y8 -0.00085 -0.00088 0.00378
Y9 0.00329 0.00081 -0.00333
Y10 0.00085 0.00088 -0.00378
Y11 -0.00329 -0.00081 0.00333
Y12 0.00017 -0.00071 0.00008
Y13 0.00107 0.00029 -0.00017

Al1 moved by -0.01436 0.00433 0.00000
Al1 0.06716 -0.02252 -0.00824
Al2 0.00013 0.00042 -0.00062
Al3 0.00010 0.00089 -0.00021
Al4 0.00043 -0.00071 -0.00074
Sr1 -0.00034 -0.00052 0.00306
Sr2 0.00001 -0.00002 -0.00003
Sr3 0.00014 0.00056 -0.00303
Y1 -0.02499 0.00735 0.01550
Y2 -0.00668 0.00352 -0.00832
Y3 -0.02797 0.00699 0.01542
Y4 0.00153 0.00050 -0.00256
Y5 -0.00089 -0.00033 0.00036
Y6 -0.00184 -0.00026 0.00027
Y7 -0.00028 0.00073 -0.00010
Y8 -0.00084 -0.00088 0.00377
Y9 0.00325 0.00081 -0.00326
Y10 0.00117 0.00087 -0.00385
Y11 -0.00403 -0.00088 0.00332
Y12 -0.00028 -0.00010 -0.00241
Y13 -0.00579 0.00357 -0.00833

Al1 moved by 0.01436 -0.00433 0.00000
Al1 -0.06699 0.02198 0.00819
Al2 -0.00031 0.00012 0.00069
Al3 -0.00008 0.00081 0.00022
Al4 -0.00047 -0.00100 0.00072
Sr1 -0.00031 -0.00054 0.00300
Sr2 -0.00001 0.00002 0.00003
Sr3 0.00051 0.00049 -0.00303
Y1 0.02688 -0.00659 -0.01560
Y2 0.00679 -0.00339 0.00807
Y3 0.02477 -0.00715 -0.01662
Y4 0.00245 -0.00079 0.00321
Y5 -0.00124 -0.00025 0.00000
Y6 -0.00082 -0.00006 0.00044
Y7 -0.00006 0.00068 -0.00005
Y8 -0.00086 -0.00087 0.00379
Y9 0.00332 0.00081 -0.00340
Y10 0.00052 0.00089 -0.00373
Y11 -0.00256 -0.00074 0.00333
Y12 0.00063 -0.00130 0.00254
Y13 0.00782 -0.00313 0.00822

Al1 moved by 0.00158 0.00000 -0.01492
Al1 -0.01579 -0.00028 0.05342
Al2 -0.00079 0.00027 -0.00093
Al3 -0.00025 0.00085 0.00043
Al4 -0.00083 -0.00085 -0.00088
Sr1 -0.00033 -0.00053 0.00298
Sr2 0.00001 0.00001 -0.00001
Sr3 0.00038 0.00053 -0.00324
Y1 0.02031 0.00016 -0.00829
Y2 -0.00764 -0.00001 -0.01912
Y3 0.01758 0.00011 -0.00793
Y4 -0.00081 -0.00009 0.00393
Y5 -0.00112 -0.00029 -0.00075
Y6 -0.00206 -0.00018 -0.00145
Y7 0.00015 0.00072 -0.00003
Y8 -0.00075 -0.00088 0.00372
Y9 0.00339 0.00081 -0.00358
Y10 0.00103 0.00087 -0.00467
Y11 -0.00422 -0.00081 0.00162
Y12 -0.00198 -0.00072 0.00355
Y13 -0.00626 0.00031 -0.01877

Al1 moved by -0.00158 0.00000 0.01492
Al1 0.01597 -0.00026 -0.05346
Al2 0.00061 0.00027 0.00099
Al3 0.00027 0.00085 -0.00043
Al4 0.00080 -0.00085 0.00087
Sr1 -0.00032 -0.00053 0.00309
Sr2 -0.00001 0.00000 0.00001
Sr3 0.00027 0.00053 -0.00284
Y1 -0.01792 0.00016 0.00745
Y2 0.00712 0.00001 0.01851
Y3 -0.02128 0.00018 0.00747
Y4 0.00480 -0.00020 -0.00336
Y5 -0.00100 -0.00028 0.00111
Y6 -0.00062 -0.00015 0.00211
Y7 -0.00050 0.00069 -0.00012
Y8 -0.00095 -0.00088 0.00385
Y9 0.00318 0.00081 -0.00309
Y10 0.00066 0.00088 -0.00290
Y11 -0.00235 -0.00081 0.00508
Y12 0.00235 -0.00069 -0.00337
Y13 0.00891 0.00027 0.01902

Al3 moved by -0.01436 0.00433 0.00000
Al1 0.00018 -0.00023 -0.00027
Al2 0.00036 0.00041 -0.00072
Al3 0.06785 -0.02176 -0.00546
Al4 -0.00005 -0.00083 0.00001
Sr1 0.00028 -0.00028 0.00242
Sr2 -0.00010 -0.00005 -0.00069
Sr3 0.00038 0.00054 -0.00284
Y1 0.00135 0.00015 -0.00023
Y2 0.00022 -0.00007 0.00024
Y3 -0.00215 0.00019 -0.00031
Y4 0.00147 -0.00026 0.00048
Y5 -0.00800 0.00351 -0.01020
Y6 -0.00192 0.00071 -0.00255
Y7 -0.02818 0.00809 0.01576
Y8 -0.01027 0.00306 -0.00697
Y9 -0.02023 0.00717 0.01193
Y10 0.00083 0.00089 -0.00376
Y11 -0.00329 -0.00082 0.00329
Y12 0.00023 -0.00069 0.00005
Y13 0.00106 0.00027 -0.00017

Al3 moved by 0.01436 -0.00433 0.00000
Al1 0.00000 -0.00031 0.00021
Al2 -0.00054 0.00013 0.00076
Al3 -0.06774 0.02342 0.00550
Al4 0.00004 -0.00087 -0.00003
Sr1 -0.00091 -0.00078 0.00367
Sr2 0.00011 0.00005 0.00071
Sr3 0.00027 0.00052 -0.00322
Y1 0.00133 0.00018 -0.00046
Y2 -0.00022 0.00007 -0.00024
Y3 -0.00184 0.00010 -0.00030
Y4 0.00251 -0.00003 0.00012
Y5 0.00577 -0.00424 0.01082
Y6 -0.00077 -0.00103 0.00322
Y7 0.02704 -0.00624 -0.01538
Y8 0.00859 -0.00466 0.01431
Y9 0.02759 -0.00596 -0.01917
Y10 0.00086 0.00087 -0.00381
Y11 -0.00328 -0.00080 0.00337
Y12 0.00011 -0.00073 0.00011
Y13 0.00108 0.00030 -0.00018

Al3 moved by 0.00158 0.00000 -0.01492
Al1 -0.00014 -0.00027 0.00041
Al2 -0.00090 0.00027 -0.00085
Al3 -0.01314 0.00086 0.05429
Al4 0.00001 -0.00085 0.00002
Sr1 -0.00143 -0.00052 0.00529
Sr2 -0.00029 -0.00001 -0.00083
Sr3 0.00040 0.00053 -0.00330
Y1 0.00140 0.00015 -0.00068
Y2 -0.00001 -0.00001 -0.00099
Y3 -0.00158 0.00016 -0.00017
Y4 0.00112 -0.00017 -0.00194
Y5 -0.00919 -0.00030 -0.01990
Y6 -0.00413 -0.00013 0.00442
Y7 0.01713 0.00070 -0.00609
Y8 -0.00972 -0.00088 -0.01768
Y9 0.02169 0.00080 -0.01171
Y10 0.00085 0.00088 -0.00347
Y11 -0.00319 -0.00082 0.00324
Y12 0.00020 -0.00069 0.00019
Y13 0.00092 0.00029 -0.00026

Al3 moved by -0.00158 0.00000 0.01492
Al1 0.00033 -0.00027 -0.00046
Al2 0.00072 0.00027 0.00090
Al3 0.01310 0.00085 -0.05434
Al4 -0.00004 -0.00085 -0.00004
Sr1 0.00078 -0.00053 0.00079
Sr2 0.00029 0.00001 0.00082
Sr3 0.00024 0.00052 -0.00276
Y1 0.00128 0.00017 -0.00001
Y2 0.00001 0.00001 0.00097
Y3 -0.00241 0.00013 -0.00046
Y4 0.00288 -0.00012 0.00259
Y5 0.00765 -0.00028 0.02084
Y6 0.00142 -0.00019 -0.00366
Y7 -0.01772 0.00070 0.00580
Y8 0.00748 -0.00088 0.02459
Y9 -0.01481 0.00082 0.00521
Y10 0.00085 0.00087 -0.00409
Y11 -0.00338 -0.00080 0.00342
Y12 0.00014 -0.00072 -0.00004
Y13 0.00120 0.00029 -0.00009

Sr1 moved by -0.01436 0.00433 0.00000
Al1 0.00008 -0.00026 -0.00003
Al2 -0.00028 0.00030 0.00006
Al3 0.00061 0.00111 -0.00100
Al4 0.00004 -0.00085 0.00007
Sr1 0.03572 -0.00433 0.00197
Sr2 -0.02017 0.00022 0.00127
Sr3 0.00016 0.00102 -0.00382
Y1 0.00126 0.00017 -0.00033
Y2 -0.00008 -0.00005 -0.00009
Y3 -0.00188 0.00017 -0.00027
Y4 0.00213 -0.00014 0.00042
Y5 -0.00139 -0.00044 -0.00021
Y6 -0.00130 -0.00017 -0.00015
Y7 -0.00021 0.00103 0.00124
Y8 -0.01643 -0.00057 0.00721
Y9 0.00267 0.00332 -0.00542
Y10 0.00112 0.00078 -0.00424
Y11 -0.00335 -0.00081 0.00336
Y12 0.00022 -0.00075 0.00008
Y13 0.00107 0.00025 -0.00012

Sr1 moved by 0.01436 -0.00433 0.00000
Al1 0.00011 -0.00028 -0.00002
Al2 0.00010 0.00024 0.00000
Al3 -0.00058 0.00059 0.00100
Al4 -0.00006 -0.00085 -0.00009
Sr1 -0.03635 0.00326 0.00414
Sr2 0.02014 -0.00028 -0.00154
Sr3 0.00049 0.00004 -0.00223
Y1 0.00143 0.00016 -0.00037
Y2 0.00008 0.00005 0.00010
Y3 -0.00212 0.00012 -0.00035
Y4 0.00187 -0.00015 0.00020
Y5 -0.00074 -0.00014 0.00055
Y6 -0.00140 -0.00016 0.00083
Y7 -0.00013 0.00038 -0.00139
Y8 0.01470 -0.00110 0.00064
Y9 0.00394 -0.00172 -0.00133
Y10 0.00060 0.00097 -0.00331
Y11 -0.00323 -0.00081 0.00331
Y12 0.00012 -0.00066 0.00008
Y13 0.00106 0.00033 -0.00022

Sr1 moved by 0.00158 0.00000 -0.01492
Al1 0.00012 -0.00027 -0.00008
Al2 -0.00007 0.00026 -0.00017
Al3 -0.00066 0.00085 0.00225
Al4 0.00018 -0.00085 -0.00027
Sr1 -0.00541 -0.00052 0.04270
Sr2 0.00451 0.00000 -0.00713
Sr3 -0.00050 0.00054 -0.01082
Y1 0.00129 0.00017 -0.00022
Y2 0.00019 0.00000 -0.00004
Y3 -0.00224 0.00014 -0.00065
Y4 0.00223 -0.00015 0.00138
Y5 -0.00055 -0.00028 0.00020
Y6 -0.00225 -0.00016 -0.00117
Y7 0.00174 0.00069 0.00254
Y8 0.00242 -0.00088 -0.00365
Y9 0.00032 0.00082 -0.02472
Y10 0.00061 0.00088 -0.00384
Y11 -0.00324 -0.00082 0.00371
Y12 0.00010 -0.00071 -0.00013
Y13 0.00123 0.00028 0.00009

Sr1 moved by -0.00158 0.00000 0.01492
Al1 0.00006 -0.00027 0.00002
Al2 -0.00011 0.00028 0.00023
Al3 0.00076 0.00085 -0.00233
Al4 -0.00020 -0.00085 0.00025
Sr1 0.00475 -0.00053 -0.03672
Sr2 -0.00445 0.00000 0.00712
Sr3 0.00112 0.00052 0.00444
Y1 0.00139 0.00015 -0.00047
Y2 -0.00019 0.00000 0.00004
Y3 -0.00175 0.00015 0.00004
Y4 0.00177 -0.00014 -0.00079
Y5 -0.00157 -0.00029 0.00014
Y6 -0.00043 -0.00017 0.00186
Y7 -0.00215 0.00072 -0.00267
Y8 -0.00423 -0.00087 0.01122
Y9 0.00634 0.00080 0.01844
Y10 0.00109 0.00088 -0.00368
Y11 -0.00333 -0.00080 0.00298
Y12 0.00025 -0.00070 0.00028
Y13 0.00091 0.00030 -0.00043

Sr2 moved by -0.01436 0.00433 0.00000
Al1 0.00010 -0.00029 -0.00002
Al2 -0.00008 0.00025 0.00004
Al3 -0.00010 0.00080 -0.00028
Al4 -0.00012 -0.00091 -0.00029
Sr1 -0.02046 -0.00025 0.00536
Sr2 0.03961 -0.00169 -0.00232
Sr3 -0.01985 0.00076 -0.00099
Y1 0.00127 0.00019 -0.00029
Y2 -0.00006 0.00003 -0.00001
Y3 -0.00199 0.00015 -0.00033
Y4 0.00201 -0.00014 0.00029
Y5 -0.00107 -0.00028 0.00011
Y6 -0.00142 -0.00013 0.00040
Y7 0.00008 0.00062 0.00018
Y8 -0.00103 -0.00010 0.00358
Y9 0.00377 0.00072 -0.00414
Y10 0.00067 0.00166 -0.00395
Y11 -0.00280 -0.00090 0.00256
Y12 0.00042 -0.00079 0.00032
Y13 0.00106 0.00029 -0.00023

Sr2 moved by 0.00158 0.00000 -0.01492
Al1 0.00006 -0.00026 -0.00004
Al2 -0.00012 0.00028 0.00002
Al3 -0.00071 0.00085 -0.00085
Al4 -0.00073 -0.00085 -0.00089
Sr1 0.00331 -0.00052 -0.00419
Sr2 -0.00675 -0.00001 0.02458
Sr3 0.00403 0.00053 -0.01023
Y1 0.00135 0.00016 -0.00029
Y2 0.00002 0.00000 -0.00008
Y3 -0.00194 0.00014 -0.00031
Y4 0.00206 -0.00015 0.00031
Y5 -0.00131 -0.00029 0.00012
Y6 -0.00133 -0.00016 0.00039
Y7 -0.00015 0.00071 -0.00027
Y8 -0.00028 -0.00088 -0.00158
Y9 0.00332 0.00081 -0.00181
Y10 0.00142 0.00087 -0.00942
Y11 -0.00328 -0.00081 0.00491
Y12 0.00019 -0.00070 -0.00013
Y13 0.00082 0.00028 -0.00022

Y1 moved by -0.01436 0.00433 0.00000
Al1 -0.02540 0.00647 0.01532
Al2 -0.00059 0.00019 -0.00070
Al3 0.00002 0.00084 0.00006
Al4 -0.00062 0.00000 -0.00274
Sr1 -0.00041 -0.00053 0.00297
Sr2 -0.00007 0.00003 0.00000
Sr3 0.00037 0.00051 -0.00390
Y1 0.07087 -0.01942 -0.00368
Y2 -0.00353 -0.00063 0.00543
Y3 -0.01661 0.00654 -0.01813
Y4 0.00299 -0.00001 0.00384
Y5 -0.00157 -0.00024 0.00005
Y6 -0.00103 0.00002 -0.00110
Y7 0.00004 0.00069 0.00039
Y8 -0.00073 -0.00085 0.00371
Y9 0.00338 0.00077 -0.00327
Y10 0.00050 0.00101 -0.00444
Y11 -0.00323 -0.00065 0.00609
Y12 -0.00189 0.00424 -0.00206
Y13 -0.02250 0.00100 0.00216

Y1 moved by 0.01436 -0.00433 0.00000
Al1 0.02648 -0.00746 -0.01600
Al2 0.00041 0.00035 0.00078
Al3 0.00000 0.00087 -0.00006
Al4 0.00055 -0.00169 0.00275
Sr1 -0.00023 -0.00053 0.00309
Sr2 0.00008 -0.00003 0.00000
Sr3 0.00028 0.00054 -0.00216
Y1 -0.06917 0.02000 0.00354
Y2 0.00337 0.00065 -0.00540
Y3 0.01277 -0.00617 0.01714
Y4 0.00105 -0.00028 -0.00325
Y5 -0.00055 -0.00034 0.00032
Y6 -0.00164 -0.00035 0.00180
Y7 -0.00041 0.00072 -0.00055
Y8 -0.00098 -0.00091 0.00385
Y9 0.00320 0.00085 -0.00338
Y10 0.00121 0.00076 -0.00316
Y11 -0.00340 -0.00097 0.00055
Y12 0.00226 -0.00576 0.00218
Y13 0.02472 -0.00024 -0.00203

Y1 moved by 0.00158 0.00000 -0.01492
Al1 0.01920 -0.00025 -0.00785
Al2 -0.00013 0.00027 -0.00168
Al3 0.00014 0.00085 -0.00033
Al4 -0.00289 -0.00084 0.00396
Sr1 -0.00029 -0.00052 0.00316
Sr2 0.00006 -0.00001 0.00006
Sr3 -0.00020 0.00052 -0.00450
Y1 -0.01023 0.00020 0.07466
Y2 0.00655 0.00003 -0.01268
Y3 -0.01924 0.00011 -0.01862
Y4 0.00470 -0.00015 0.00246
Y5 -0.00106 -0.00029 0.00073
Y6 -0.00289 -0.00016 -0.00117
Y7 -0.00013 0.00070 0.00102
Y8 -0.00071 -0.00088 0.00381
Y9 0.00328 0.00081 -0.00378
Y10 0.00079 0.00088 -0.00410
Y11 -0.00053 -0.00081 0.00561
Y12 -0.00091 -0.00071 -0.03502
Y13 0.00451 0.00025 -0.00573

Y1 moved by -0.00158 0.00000 0.01492
Al1 -0.01881 -0.00029 0.00791
Al2 -0.00006 0.00027 0.00174
Al3 -0.00011 0.00085 0.00033
Al4 0.00297 -0.00086 -0.00408
Sr1 -0.00036 -0.00053 0.00289
Sr2 -0.00006 0.00001 -0.00006
Sr3 0.00083 0.00054 -0.00156
Y1 0.01259 0.00013 -0.07513
Y2 -0.00637 -0.00003 0.01207
Y3 0.01496 0.00018 0.01767
Y4 -0.00064 -0.00014 -0.00185
Y5 -0.00107 -0.00029 -0.00036
Y6 0.00019 -0.00016 0.00187
Y7 -0.00022 0.00071 -0.00118
Y8 -0.00099 -0.00087 0.00374
Y9 0.00329 0.00081 -0.00288
Y10 0.00095 0.00088 -0.00345
Y11 -0.00609 -0.00081 0.00108
Y12 0.00141 -0.00070 0.03590
Y13 -0.00242 0.00032 0.00532

Y2 moved by -0.01436 0.00433 0.00000
Al1 -0.00668 0.00310 -0.00772
Al2 -0.00680 0.00377 -0.00791
Al3 0.00023 0.00077 0.00003
Al4 0.00020 -0.00093 0.00000
Sr1 -0.00040 -0.00059 0.00321
Sr2 -0.00006 0.00002 0.00001
Sr3 0.00025 0.00047 -0.00286
Y1 -0.00206 -0.00054 0.00547
Y2 0.06780 -0.00787 0.00196
Y3 -0.02531 0.00088 0.00049
Y4 -0.02136 0.00038 0.00054
Y5 -0.00145 0.00035 0.00100
Y6 -0.00486 -0.00079 0.00622
Y7 0.00014 0.00068 -0.00031
Y8 -0.00089 -0.00080 0.00364
Y9 0.00292 0.00078 -0.00351
Y10 0.00081 0.00096 -0.00393
Y11 -0.00365 -0.00084 0.00318
Y12 0.00049 -0.00072 -0.00020
Y13 0.00069 0.00091 0.00068

Y2 moved by 0.00158 0.00000 -0.01492
Al1 -0.00746 -0.00030 -0.01855
Al2 -0.00812 0.00025 -0.01917
Al3 0.00024 0.00086 -0.00094
Al4 0.00022 -0.00084 -0.00096
Sr1 -0.00041 -0.00053 0.00296
Sr2 0.00000 0.00000 -0.00008
Sr3 0.00023 0.00053 -0.00310
Y1 0.00726 0.00018 -0.01246
Y2 -0.00539 0.00002 0.07469
Y3 0.00213 0.00012 -0.00604
Y4 0.00638 -0.00016 -0.00545
Y5 0.00012 -0.00028 0.00016
Y6 0.00476 -0.00014 -0.01240
Y7 -0.00106 0.00069 -0.00037
Y8 -0.00105 -0.00087 0.00410
Y9 0.00326 0.00081 -0.00258
Y10 0.00065 0.00089 -0.00346
Y11 -0.00332 -0.00080 0.00408
Y12 -0.00073 -0.00073 -0.00019
Y13 0.00229 0.00030 -0.00025

Y3 moved by -0.01436 0.00433 0.00000
Al1 -0.02673 0.00705 0.01623
Al2 -0.00054 0.00089 -0.00275
Al3 -0.00014 0.00088 0.00038
Al4 -0.00053 -0.00093 -0.00091
Sr1 -0.00020 -0.00049 0.00281
Sr2 0.00001 0.00001 0.00006
Sr3 0.00045 0.00052 -0.00280
Y1 -0.01345 0.00643 -0.01816
Y2 -0.02342 0.00051 0.00139
Y3 0.06829 -0.02008 -0.00436
Y4 -0.00102 0.00554 -0.00146
Y5 -0.00094 -0.00029 -0.00067
Y6 -0.00032 0.00003 0.00303
Y7 -0.00097 0.00077 -0.00111
Y8 -0.00089 -0.00093 0.00384
Y9 0.00345 0.00085 -0.00308
Y10 0.00035 0.00087 -0.00364
Y11 -0.00217 -0.00073 0.00187
Y12 0.00060 -0.00045 0.00389
Y13 -0.00184 -0.00046 0.00542

Y3 moved by 0.01436 -0.00433 0.00000
Al1 0.02600 -0.00714 -0.01563
Al2 0.00039 -0.00036 0.00279
Al3 0.00017 0.00082 -0.00038
Al4 0.00049 -0.00077 0.00088
Sr1 -0.00045 -0.00057 0.00326
Sr2 -0.00001 -0.00001 -0.00006
Sr3 0.00020 0.00054 -0.00327
Y1 0.01597 -0.00618 0.01786
Y2 0.02327 -0.00069 -0.00187
Y3 -0.07122 0.02010 0.00329
Y4 0.00501 -0.00573 0.00203
Y5 -0.00121 -0.00029 0.00108
Y6 -0.00229 -0.00035 -0.00231
Y7 0.00060 0.00065 0.00093
Y8 -0.00081 -0.00083 0.00371
Y9 0.00313 0.00077 -0.00357
Y10 0.00134 0.00089 -0.00394
Y11 -0.00441 -0.00089 0.00482
Y12 -0.00029 -0.00096 -0.00378
Y13 0.00412 0.00101 -0.00583

Y3 moved by 0.00158 0.00000 -0.01492
Al1 0.01953 -0.00026 -0.00778
Al2 -0.00309 0.00027 0.00371
Al3 0.00002 0.00087 0.00011
Al4 0.00023 -0.00085 -0.00216
Sr1 -0.00029 -0.00053 0.00271
Sr2 -0.00002 0.00000 -0.00001
Sr3 0.00043 0.00053 -0.00196
Y1 -0.01522 0.00010 -0.01828
Y2 0.00311 -0.00003 -0.00583
Y3 -0.01341 0.00030 0.07701
Y4 0.00039 -0.00029 -0.03741
Y5 -0.00162 -0.00033 0.00037
Y6 0.00229 -0.00008 0.00259
Y7 -0.00079 0.00072 -0.00158
Y8 -0.00095 -0.00088 0.00362
Y9 0.00348 0.00081 -0.00237
Y10 0.00072 0.00089 -0.00346
Y11 -0.00415 -0.00082 0.00243
Y12 0.00197 -0.00071 0.00179
Y13 0.00739 0.00031 -0.01352

Y3 moved by -0.00158 0.00000 0.01492
Al1 -0.01954 -0.00029 0.00760
Al2 0.00280 0.00027 -0.00355
Al3 -0.00001 0.00084 -0.00009
Al4 -0.00025 -0.00085 0.00213
Sr1 -0.00035 -0.00053 0.00335
Sr2 0.00002 0.00000 0.00001
Sr3 0.00022 0.00053 -0.00410
Y1 0.01823 0.00023 0.01793
Y2 -0.00307 0.00003 0.00590
Y3 0.00973 -0.00001 -0.07785
Y4 0.00346 -0.00001 0.03725
Y5 -0.00056 -0.00025 0.00000
Y6 -0.00491 -0.00023 -0.00191
Y7 0.00046 0.00069 0.00142
Y8 -0.00076 -0.00088 0.00394
Y9 0.00310 0.00081 -0.00429
Y10 0.00100 0.00087 -0.00411
Y11 -0.00241 -0.00080 0.00423
Y12 -0.00168 -0.00069 -0.00166
Y13 -0.00548 0.00026 0.01378

Y5 moved by -0.01436 0.00433 0.00000
Al1 0.00026 -0.00032 -0.00007
Al2 -0.00692 0.00356 -0.00787
Al3 -0.00685 0.00478 -0.00896
Al4 -0.00001 -0.00086 -0.00014
Sr1 -0.00064 -0.00067 0.00351
Sr2 -0.00001 0.00001 -0.00023
Sr3 0.00032 0.00048 -0.00287
Y1 0.00083 0.00021 -0.00039
Y2 -0.00037 0.00063 0.00114
Y3 -0.00185 0.00019 -0.00081
Y4 -0.00091 -0.00095 0.00615
Y5 0.06725 -0.00849 0.00158
Y6 -0.02495 0.00058 0.00147
Y7 -0.02447 0.00098 0.00177
Y8 -0.00139 0.00009 0.00356
Y9 0.00089 0.00017 0.00252
Y10 0.00093 0.00087 -0.00379
Y11 -0.00346 -0.00079 0.00330
Y12 0.00034 -0.00075 0.00013
Y13 0.00104 0.00027 0.00000

Y5 moved by 0.01436 -0.00433 0.00000
Al1 -0.00009 -0.00022 0.00000
Al2 0.00669 -0.00315 0.00817
Al3 0.00692 -0.00293 0.00869
Al4 -0.00001 -0.00084 0.00013
Sr1 0.00000 -0.00039 0.00260
Sr2 0.00001 -0.00001 0.00023
Sr3 0.00032 0.00058 -0.00318
Y1 0.00185 0.00011 -0.00029
Y2 0.00039 -0.00065 -0.00109
Y3 -0.00214 0.00010 0.00016
Y4 0.00507 0.00058 -0.00560
Y5 -0.06939 0.00789 -0.00121
Y6 0.02227 -0.00068 -0.00023
Y7 0.02409 0.00022 -0.00252
Y8 -0.00030 -0.00184 0.00400
Y9 0.00558 0.00151 -0.00912
Y10 0.00078 0.00089 -0.00377
Y11 -0.00312 -0.00083 0.00337
Y12 0.00001 -0.00066 0.00003
Y13 0.00109 0.00030 -0.00036

Y5 moved by 0.00158 0.00000 -0.01492
Al1 0.00027 -0.00025 -0.00093
Al2 -0.00772 0.00025 -0.01857
Al3 -0.01039 0.00086 -0.02089
Al4 -0.00001 -0.00085 -0.00007
Sr1 -0.00068 -0.00053 0.00296
Sr2 -0.00006 0.00000 -0.00003
Sr3 0.00037 0.00052 -0.00278
Y1 0.00125 0.00014 0.00018
Y2 0.00094 0.00002 -0.00011
Y3 -0.00292 0.00016 -0.00014
Y4 0.00807 -0.00015 -0.01305
Y5 -0.00706 -0.00026 0.07708
Y6 0.00326 -0.00021 -0.00502
Y7 0.00581 0.00071 -0.00631
Y8 -0.00053 -0.00090 0.00515
Y9 0.01074 0.00084 -0.01679
Y10 0.00080 0.00088 -0.00383
Y11 -0.00350 -0.00081 0.00326
Y12 0.00011 -0.00071 -0.00010
Y13 0.00126 0.00030 0.00000

Y5 moved by -0.00158 0.00000 0.01492
Al1 -0.00008 -0.00029 0.00088
Al2 0.00800 0.00029 0.01928
Al3 0.00994 0.00084 0.02023
Al4 -0.00002 -0.00085 0.00006
Sr1 0.00004 -0.00053 0.00308
Sr2 0.00006 0.00000 0.00003
Sr3 0.00027 0.00054 -0.00328
Y1 0.00144 0.00019 -0.00089
Y2 -0.00090 -0.00002 0.00004
Y3 -0.00109 0.00013 -0.00043
Y4 -0.00427 -0.00014 0.01430
Y5 0.00500 -0.00032 -0.07673
Y6 -0.00624 -0.00011 0.00575
Y7 -0.00588 0.00070 0.00614
Y8 -0.00120 -0.00085 0.00247
Y9 -0.00403 0.00078 0.00948
Y10 0.00090 0.00087 -0.00374
Y11 -0.00307 -0.00080 0.00341
Y12 0.00024 -0.00070 0.00026
Y13 0.00087 0.00028 -0.00035

Y7 moved by -0.01436 0.00433 0.00000
Al1 -0.00003 -0.00026 0.00027
Al2 -0.00055 0.00089 -0.00209
Al3 -0.02713 0.00781 0.01355
Al4 0.00004 -0.00084 0.00002
Sr1 -0.00036 -0.00020 0.00492
Sr2 0.00025 -0.00008 0.00004
Sr3 0.00038 0.00049 -0.00310
Y1 0.00157 0.00016 -0.00029
Y2 0.00030 -0.00004 -0.00084
Y3 -0.00277 0.00019 -0.00098
Y4 0.00240 0.00009 0.00209
Y5 -0.02528 0.00020 0.00345
Y6 -0.00342 0.00483 -0.00098
Y7 0.07197 -0.01883 -0.00323
Y8 -0.00358 -0.00150 0.01191
Y9 -0.01270 0.00747 -0.02411
Y10 0.00079 0.00086 -0.00375
Y11 -0.00323 -0.00078 0.00329
Y12 0.00010 -0.00069 0.00003
Y13 0.00123 0.00026 -0.00021

Y7 moved by 0.01436 -0.00433 0.00000
Al1 0.00020 -0.00029 -0.00032
Al2 0.00035 -0.00033 0.00218
Al3 0.02808 -0.00657 -0.01417
Al4 -0.00007 -0.00087 -0.00004
Sr1 -0.00028 -0.00086 0.00118
Sr2 -0.00026 0.00008 -0.00004
Sr3 0.00027 0.00057 -0.00296
Y1 0.00111 0.00017 -0.00042
Y2 -0.00031 0.00005 0.00080
Y3 -0.00119 0.00009 0.00039
Y4 0.00152 -0.00039 -0.00152
Y5 0.02327 -0.00058 -0.00266
Y6 0.00071 -0.00526 0.00166
Y7 -0.07330 0.02054 0.00364
Y8 0.00183 -0.00023 -0.00429
Y9 0.01934 -0.00579 0.01700
Y10 0.00092 0.00090 -0.00381
Y11 -0.00334 -0.00083 0.00339
Y12 0.00026 -0.00072 0.00012
Y13 0.00089 0.00032 -0.00012

Y7 moved by 0.00158 0.00000 -0.01492
Al1 0.00009 -0.00026 -0.00003
Al2 -0.00255 0.00026 0.00340
Al3 0.01929 0.00085 -0.00569
Al4 -0.00005 -0.00085 0.00010
Sr1 0.00105 -0.00052 0.00559
Sr2 0.00024 0.00001 -0.00018
Sr3 0.00032 0.00051 -0.00322
Y1 0.00181 0.00017 0.00079
Y2 -0.00028 -0.00003 -0.00021
Y3 -0.00297 0.00016 -0.00184
Y4 0.00588 -0.00012 0.00225
Y5 0.00379 -0.00030 -0.00620
Y6 -0.00326 -0.00018 -0.03485
Y7 -0.01181 0.00071 0.08175
Y8 0.00547 -0.00088 -0.01681
Y9 -0.01558 0.00082 -0.02377
Y10 0.00080 0.00088 -0.00390
Y11 -0.00346 -0.00079 0.00339
Y12 0.00013 -0.00072 -0.00021
Y13 0.00110 0.00028 -0.00034

Y7 moved by -0.00158 0.00000 0.01492
Al1 0.00010 -0.00028 -0.00004
Al2 0.00249 0.00028 -0.00345
Al3 -0.01912 0.00085 0.00582
Al4 0.00003 -0.00085 -0.00012
Sr1 -0.00169 -0.00053 0.00050
Sr2 -0.00023 -0.00001 0.00017
Sr3 0.00034 0.00054 -0.00283
Y1 0.00087 0.00015 -0.00149
Y2 0.00034 0.00003 0.00022
Y3 -0.00104 0.00013 0.00124
Y4 -0.00201 -0.00017 -0.00164
Y5 -0.00598 -0.00027 0.00645
Y6 0.00072 -0.00013 0.03625
Y7 0.01125 0.00070 -0.08137
Y8 -0.00684 -0.00088 0.02365
Y9 0.02171 0.00080 0.01664
Y10 0.00091 0.00088 -0.00365
Y11 -0.00311 -0.00082 0.00328
Y12 0.00021 -0.00069 0.00037
Y13 0.00103 0.00029 0.00000

Y8 moved by -0.01436 0.00433 0.00000
Al1 0.00010 -0.00027 0.00007
Al2 0.00023 0.00025 0.00025
Al3 -0.00942 0.00462 -0.00918
Al4 -0.00003 -0.00085 -0.00002
Sr1 -0.01588 -0.00030 0.00443
Sr2 -0.00018 0.00079 0.00054
Sr3 0.00059 0.00042 -0.00323
Y1 0.00147 0.00018 -0.00020
Y2 -0.00004 0.00008 -0.00020
Y3 -0.00203 0.00011 -0.00041
Y4 0.00150 -0.00018 0.00012
Y5 -0.00160 0.00068 0.00043
Y6 -0.00170 -0.00002 0.00022
Y7 -0.00285 0.00004 0.00562
Y8 0.05417 -0.00811 0.00262
Y9 -0.02260 0.00292 -0.00053
Y10 0.00006 0.00090 -0.00381
Y11 -0.00304 -0.00079 0.00345
Y12 0.00011 -0.00074 0.00002
Y13 0.00113 0.00026 -0.00021

Y8 moved by 0.01436 -0.00433 0.00000
Al1 0.00008 -0.00027 -0.00013
Al2 -0.00042 0.00029 -0.00018
Al3 0.00945 -0.00308 0.00936
Al4 0.00001 -0.00086 -0.00001
Sr1 0.01524 -0.00086 0.00132
Sr2 0.00017 -0.00079 -0.00053
Sr3 0.00007 0.00064 -0.00282
Y1 0.00122 0.00014 -0.00050
Y2 0.00004 -0.00008 0.00020
Y3 -0.00196 0.00018 -0.00021
Y4 0.00250 -0.00011 0.00050
Y5 -0.00051 -0.00127 -0.00012
Y6 -0.00099 -0.00030 0.00045
Y7 0.00256 0.00133 -0.00566
Y8 -0.05580 0.00644 0.00450
Y9 0.02900 -0.00107 -0.00567
Y10 0.00163 0.00085 -0.00375
Y11 -0.00353 -0.00083 0.00323
Y12 0.00025 -0.00067 0.00014
Y13 0.00100 0.00031 -0.00013

Y8 moved by 0.00158 0.00000 -0.01492
Al1 0.00008 -0.00028 -0.00011
Al2 -0.00018 0.00027 -0.00088
Al3 -0.00975 0.00084 -0.02092
Al4 0.00002 -0.00085 0.00030
Sr1 0.00485 -0.00053 -0.00423
Sr2 -0.00019 0.00001 -0.00572
Sr3 -0.00019 0.00052 -0.00312
Y1 0.00126 0.00018 -0.00034
Y2 -0.00014 0.00001 0.00032
Y3 -0.00193 0.00013 -0.00045
Y4 0.00221 -0.00014 0.00067
Y5 -0.00119 -0.00026 0.00143
Y6 -0.00198 -0.00015 -0.00002
Y7 0.00839 0.00069 -0.01969
Y8 -0.00789 -0.00087 0.06638
Y9 0.00795 0.00079 -0.01231
Y10 0.00091 0.00088 -0.00478
Y11 -0.00349 -0.00082 0.00371
Y12 0.00021 -0.00071 -0.00004
Y13 0.00105 0.00029 -0.00021

Y8 moved by -0.00158 0.00000 0.01492
Al1 0.00010 -0.00026 0.00005
Al2 0.00000 0.00027 0.00095
Al3 0.01030 0.00087 0.02167
Al4 -0.00004 -0.00085 -0.00033
Sr1 -0.00539 -0.00053 0.01026
Sr2 0.00015 -0.00001 0.00544
Sr3 0.00084 0.00053 -0.00291
Y1 0.00142 0.00015 -0.00036
Y2 0.00014 -0.00001 -0.00033
Y3 -0.00206 0.00015 -0.00016
Y4 0.00179 -0.00015 -0.00006
Y5 -0.00088 -0.00031 -0.00115
Y6 -0.00074 -0.00017 0.00075
Y7 -0.00902 0.00072 0.02023
Y8 0.00611 -0.00088 -0.05991
Y9 -0.00168 0.00083 0.00561
Y10 0.00079 0.00087 -0.00278
Y11 -0.00307 -0.00080 0.00298
Y12 0.00013 -0.00070 0.00019
Y13 0.00108 0.00028 -0.00013

Y9 moved by -0.01436 0.00433 0.00000
Al1 0.00006 -0.00027 0.00007
Al2 -0.00083 0.00021 -0.00095
Al3 -0.02433 0.00763 0.01536
Al4 -0.00001 -0.00085 0.00007
Sr1 -0.00098 0.00200 0.00008
Sr2 0.00048 -0.00011 0.00007
Sr3 0.00027 0.00054 -0.00298
Y1 0.00143 0.00013 -0.00035
Y2 -0.00037 -0.00003 -0.00007
Y3 -0.00184 0.00016 -0.00011
Y4 0.00313 0.00000 -0.00042
Y5 -0.00334 -0.00100 0.00700
Y6 -0.00130 -0.00007 0.00302
Y7 -0.01620 0.00734 -0.01947
Y8 -0.02656 0.00099 0.00550
Y9 0.07137 -0.01633 -0.00561
Y10 0.00109 0.00088 -0.00396
Y11 -0.00319 -0.00087 0.00324
Y12 0.00024 -0.00067 -0.00009
Y13 0.00090 0.00032 -0.00039

Y9 moved by 0.01436 -0.00433 0.00000
Al1 0.00012 -0.00027 -0.00012
Al2 0.00064 0.00033 0.00101
Al3 0.02349 -0.00552 -0.01474
Al4 -0.00001 -0.00085 -0.00011
Sr1 0.00029 -0.00303 0.00600
Sr2 -0.00048 0.00011 -0.00007
Sr3 0.00039 0.00052 -0.00307
Y1 0.00125 0.00020 -0.00035
Y2 0.00036 0.00003 0.00007
Y3 -0.00214 0.00013 -0.00050
Y4 0.00086 -0.00029 0.00101
Y5 0.00136 0.00039 -0.00671
Y6 -0.00144 -0.00026 -0.00235
Y7 0.01581 -0.00601 0.01981
Y8 0.02504 -0.00296 0.00168
Y9 -0.06411 0.01783 -0.00169
Y10 0.00061 0.00088 -0.00361
Y11 -0.00339 -0.00075 0.00344
Y12 0.00011 -0.00074 0.00025
Y13 0.00123 0.00026 0.00006

Y9 moved by 0.00158 0.00000 -0.01492
Al1 0.00017 -0.00027 -0.00028
Al2 -0.00001 0.00027 -0.00160
Al3 0.01864 0.00082 -0.00844
Al4 -0.00005 -0.00085 -0.00012
Sr1 -0.00244 -0.00054 -0.01868
Sr2 -0.00088 0.00000 0.00149
Sr3 0.00037 0.00054 -0.00266
Y1 0.00139 0.00015 -0.00079
Y2 -0.00013 0.00001 0.00074
Y3 -0.00176 0.00014 0.00066
Y4 0.00034 -0.00013 -0.00068
Y5 0.00513 -0.00027 -0.01278
Y6 0.00151 -0.00017 0.00262
Y7 -0.01959 0.00072 -0.02017
Y8 0.00474 -0.00086 -0.00505
Y9 -0.00611 0.00080 0.06587
Y10 0.00093 0.00086 -0.00337
Y11 -0.00340 -0.00080 0.00332
Y12 0.00012 -0.00069 0.00014
Y13 0.00104 0.00027 -0.00023

Y9 moved by -0.00158 0.00000 0.01492
Al1 0.00002 -0.00027 0.00022
Al2 -0.00016 0.00027 0.00164
Al3 -0.01890 0.00088 0.00837
Al4 0.00003 -0.00085 0.00008
Sr1 0.00169 -0.00052 0.02428
Sr2 0.00086 0.00000 -0.00142
Sr3 0.00030 0.00051 -0.00338
Y1 0.00129 0.00017 0.00010
Y2 0.00013 -0.00001 -0.00074
Y3 -0.00223 0.00015 -0.00127
Y4 0.00365 -0.00016 0.00128
Y5 -0.00748 -0.00030 0.01373
Y6 -0.00423 -0.00015 -0.00194
Y7 0.01958 0.00069 0.02045
Y8 -0.00627 -0.00090 0.01272
Y9 0.01281 0.00082 -0.07322
Y10 0.00077 0.00090 -0.00416
Y11 -0.00317 -0.00082 0.00336
Y12 0.00023 -0.00072 0.00001
Y13 0.00109 0.00030 -0.00012
```

### The stretched cell

Its vectors, as rows in Å, are:

```
  0.0000   -3.8018    0.0000
 -6.3029    1.9009    0.0026
  2.8240    0.0000  -26.7691
```

It returned this stress in GPa, positive in tension:

```
 0.4268  -0.0017   0.0014
-0.0017   0.4201   0.0007
 0.0014   0.0007   0.4101
```

So its pressure is -0.4197 GPa from the relaxed cell's 0.0007, at a volume +1.20% from it. The largest force left on an atom is 5.7 meV/Å. Its displaced cells returned these forces in eV/Å, with the shifts in Å:

```
at rest
Al1 0.00030 -0.00027 0.00030
Al2 -0.00030 0.00027 -0.00030
Al3 0.00007 0.00087 -0.00013
Al4 -0.00007 -0.00087 0.00013
Sr1 -0.00040 -0.00041 0.00315
Sr2 0.00000 0.00000 0.00000
Sr3 0.00040 0.00041 -0.00315
Y1 0.00038 0.00014 -0.00012
Y2 0.00000 0.00000 0.00000
Y3 -0.00131 -0.00005 0.00005
Y4 0.00131 0.00005 -0.00005
Y5 -0.00125 -0.00022 0.00046
Y6 -0.00038 -0.00014 0.00012
Y7 -0.00145 0.00048 -0.00016
Y8 -0.00134 -0.00096 0.00351
Y9 0.00416 0.00067 -0.00378
Y10 0.00134 0.00096 -0.00351
Y11 -0.00416 -0.00067 0.00378
Y12 0.00145 -0.00048 0.00016
Y13 0.00125 0.00022 -0.00046

Al1 moved by -0.01436 0.00433 0.00001
Al1 0.06445 -0.02139 -0.00789
Al2 -0.00011 0.00042 -0.00094
Al3 0.00016 0.00091 -0.00035
Al4 0.00035 -0.00072 -0.00061
Sr1 -0.00041 -0.00040 0.00318
Sr2 0.00001 -0.00001 -0.00003
Sr3 0.00023 0.00045 -0.00313
Y1 -0.02473 0.00702 0.01474
Y2 -0.00650 0.00325 -0.00750
Y3 -0.02608 0.00650 0.01486
Y4 0.00092 0.00067 -0.00274
Y5 -0.00111 -0.00026 0.00066
Y6 -0.00086 -0.00022 -0.00001
Y7 -0.00154 0.00051 -0.00016
Y8 -0.00134 -0.00096 0.00351
Y9 0.00412 0.00067 -0.00371
Y10 0.00166 0.00095 -0.00358
Y11 -0.00490 -0.00073 0.00370
Y12 0.00105 0.00011 -0.00212
Y13 -0.00537 0.00325 -0.00786

Al1 moved by 0.01436 -0.00433 -0.00001
Al1 -0.06387 0.02085 0.00850
Al2 -0.00048 0.00012 0.00035
Al3 -0.00002 0.00083 0.00010
Al4 -0.00051 -0.00102 0.00085
Sr1 -0.00039 -0.00042 0.00312
Sr2 -0.00001 0.00001 0.00003
Sr3 0.00057 0.00038 -0.00317
Y1 0.02472 -0.00632 -0.01441
Y2 0.00660 -0.00312 0.00726
Y3 0.02424 -0.00703 -0.01532
Y4 0.00169 -0.00057 0.00267
Y5 -0.00139 -0.00019 0.00028
Y6 0.00012 -0.00005 0.00026
Y7 -0.00136 0.00046 -0.00015
Y8 -0.00135 -0.00095 0.00352
Y9 0.00420 0.00067 -0.00385
Y10 0.00102 0.00097 -0.00346
Y11 -0.00343 -0.00061 0.00385
Y12 0.00187 -0.00107 0.00240
Y13 0.00777 -0.00293 0.00717

Al1 moved by 0.00157 0.00000 -0.01492
Al1 -0.01522 -0.00028 0.05078
Al2 -0.00099 0.00027 -0.00129
Al3 -0.00019 0.00087 0.00030
Al4 -0.00089 -0.00087 -0.00077
Sr1 -0.00040 -0.00041 0.00310
Sr2 0.00002 0.00000 -0.00001
Sr3 0.00044 0.00041 -0.00336
Y1 0.01832 0.00014 -0.00792
Y2 -0.00683 -0.00001 -0.01765
Y3 0.01730 -0.00007 -0.00746
Y4 -0.00153 0.00009 0.00342
Y5 -0.00131 -0.00023 -0.00042
Y6 -0.00106 -0.00015 -0.00163
Y7 -0.00114 0.00049 -0.00009
Y8 -0.00125 -0.00096 0.00343
Y9 0.00428 0.00067 -0.00402
Y10 0.00150 0.00096 -0.00438
Y11 -0.00500 -0.00067 0.00217
Y12 -0.00079 -0.00049 0.00346
Y13 -0.00529 0.00024 -0.01765

Al1 moved by -0.00157 0.00000 0.01492
Al1 0.01581 -0.00026 -0.05016
Al2 0.00040 0.00027 0.00069
Al3 0.00033 0.00087 -0.00057
Al4 0.00074 -0.00087 0.00103
Sr1 -0.00040 -0.00041 0.00320
Sr2 -0.00002 0.00000 0.00001
Sr3 0.00036 0.00041 -0.00295
Y1 -0.01783 0.00013 0.00755
Y2 0.00633 0.00001 0.01707
Y3 -0.01964 -0.00003 0.00771
Y4 0.00415 0.00000 -0.00356
Y5 -0.00118 -0.00022 0.00137
Y6 0.00029 -0.00013 0.00184
Y7 -0.00177 0.00047 -0.00021
Y8 -0.00144 -0.00096 0.00360
Y9 0.00405 0.00067 -0.00355
Y10 0.00118 0.00096 -0.00266
Y11 -0.00332 -0.00067 0.00543
Y12 0.00372 -0.00047 -0.00313
Y13 0.00826 0.00021 0.01730

Al3 moved by -0.01436 0.00433 0.00001
Al1 0.00039 -0.00023 0.00006
Al2 0.00013 0.00042 -0.00104
Al3 0.06496 -0.02060 -0.00567
Al4 -0.00013 -0.00085 0.00015
Sr1 0.00015 -0.00017 0.00280
Sr2 -0.00008 -0.00004 -0.00067
Sr3 0.00044 0.00042 -0.00299
Y1 0.00039 0.00012 0.00000
Y2 0.00022 -0.00007 0.00023
Y3 -0.00146 -0.00001 0.00007
Y4 0.00080 -0.00006 0.00007
Y5 -0.00799 0.00331 -0.00914
Y6 -0.00094 0.00072 -0.00261
Y7 -0.02817 0.00758 0.01471
Y8 -0.01054 0.00271 -0.00639
Y9 -0.01810 0.00671 0.01054
Y10 0.00137 0.00096 -0.00347
Y11 -0.00421 -0.00068 0.00372
Y12 0.00151 -0.00046 0.00012
Y13 0.00124 0.00021 -0.00048

Al3 moved by 0.01436 -0.00433 -0.00001
Al1 0.00021 -0.00031 0.00054
Al2 -0.00072 0.00013 0.00043
Al3 -0.06473 0.02230 0.00544
Al4 -0.00001 -0.00089 0.00010
Sr1 -0.00094 -0.00066 0.00352
Sr2 0.00009 0.00004 0.00069
Sr3 0.00036 0.00040 -0.00331
Y1 0.00037 0.00015 -0.00024
Y2 -0.00022 0.00007 -0.00024
Y3 -0.00116 -0.00009 0.00004
Y4 0.00180 0.00015 -0.00018
Y5 0.00541 -0.00390 0.01032
Y6 0.00017 -0.00099 0.00282
Y7 0.02449 -0.00620 -0.01450
Y8 0.00787 -0.00447 0.01320
Y9 0.02719 -0.00577 -0.01865
Y10 0.00131 0.00095 -0.00356
Y11 -0.00412 -0.00066 0.00383
Y12 0.00139 -0.00050 0.00019
Y13 0.00126 0.00024 -0.00045

Al3 moved by 0.00157 0.00000 -0.01492
Al1 0.00005 -0.00027 0.00074
Al2 -0.00110 0.00027 -0.00120
Al3 -0.01280 0.00088 0.05125
Al4 -0.00004 -0.00087 0.00007
Sr1 -0.00137 -0.00041 0.00512
Sr2 -0.00031 -0.00001 -0.00071
Sr3 0.00052 0.00042 -0.00335
Y1 0.00043 0.00013 -0.00043
Y2 -0.00003 -0.00001 -0.00096
Y3 -0.00089 -0.00004 0.00017
Y4 0.00048 0.00003 -0.00225
Y5 -0.00869 -0.00024 -0.01818
Y6 -0.00318 -0.00011 0.00404
Y7 0.01492 0.00048 -0.00605
Y8 -0.00940 -0.00097 -0.01660
Y9 0.02145 0.00066 -0.01201
Y10 0.00136 0.00096 -0.00320
Y11 -0.00403 -0.00068 0.00382
Y12 0.00149 -0.00046 0.00027
Y13 0.00112 0.00022 -0.00055

Al3 moved by -0.00157 0.00000 0.01492
Al1 0.00054 -0.00027 -0.00013
Al2 0.00051 0.00027 0.00059
Al3 0.01288 0.00086 -0.05156
Al4 -0.00011 -0.00087 0.00019
Sr1 0.00057 -0.00042 0.00120
Sr2 0.00030 0.00001 0.00070
Sr3 0.00027 0.00041 -0.00295
Y1 0.00033 0.00014 0.00020
Y2 0.00002 0.00001 0.00093
Y3 -0.00173 -0.00006 -0.00008
Y4 0.00214 0.00007 0.00218
Y5 0.00676 -0.00021 0.01968
Y6 0.00239 -0.00016 -0.00373
Y7 -0.01807 0.00048 0.00561
Y8 0.00619 -0.00095 0.02301
Y9 -0.01282 0.00068 0.00459
Y10 0.00133 0.00095 -0.00383
Y11 -0.00429 -0.00066 0.00376
Y12 0.00141 -0.00050 0.00005
Y13 0.00137 0.00022 -0.00038

Sr1 moved by -0.01436 0.00433 0.00001
Al1 0.00029 -0.00026 0.00030
Al2 -0.00047 0.00030 -0.00027
Al3 0.00062 0.00113 -0.00101
Al4 -0.00004 -0.00087 0.00025
Sr1 0.03340 -0.00403 0.00217
Sr2 -0.01859 0.00024 0.00103
Sr3 -0.00007 0.00081 -0.00376
Y1 0.00031 0.00014 -0.00009
Y2 -0.00008 -0.00005 -0.00009
Y3 -0.00120 -0.00003 0.00008
Y4 0.00144 0.00005 0.00006
Y5 -0.00153 -0.00037 0.00012
Y6 -0.00035 -0.00013 -0.00034
Y7 -0.00145 0.00075 0.00101
Y8 -0.01553 -0.00060 0.00659
Y9 0.00314 0.00304 -0.00558
Y10 0.00161 0.00088 -0.00387
Y11 -0.00424 -0.00067 0.00368
Y12 0.00150 -0.00051 0.00014
Y13 0.00124 0.00019 -0.00042

Sr1 moved by 0.01436 -0.00433 -0.00001
Al1 0.00031 -0.00028 0.00030
Al2 -0.00012 0.00024 -0.00032
Al3 -0.00047 0.00062 0.00075
Al4 -0.00010 -0.00088 0.00000
Sr1 -0.03419 0.00319 0.00418
Sr2 0.01856 -0.00029 -0.00129
Sr3 0.00088 0.00001 -0.00254
Y1 0.00046 0.00013 -0.00014
Y2 0.00008 0.00005 0.00009
Y3 -0.00143 -0.00007 0.00002
Y4 0.00118 0.00005 -0.00017
Y5 -0.00096 -0.00008 0.00081
Y6 -0.00042 -0.00015 0.00057
Y7 -0.00145 0.00021 -0.00131
Y8 0.01282 -0.00123 0.00071
Y9 0.00521 -0.00171 -0.00206
Y10 0.00109 0.00103 -0.00314
Y11 -0.00409 -0.00067 0.00389
Y12 0.00141 -0.00044 0.00018
Y13 0.00125 0.00025 -0.00051

Sr1 moved by 0.00157 0.00000 -0.01492
Al1 0.00033 -0.00027 0.00025
Al2 -0.00026 0.00026 -0.00050
Al3 -0.00033 0.00087 0.00185
Al4 0.00010 -0.00087 -0.00007
Sr1 -0.00514 -0.00041 0.03970
Sr2 0.00396 0.00000 -0.00712
Sr3 -0.00020 0.00042 -0.00877
Y1 0.00034 0.00015 -0.00005
Y2 0.00017 0.00000 -0.00004
Y3 -0.00153 -0.00005 -0.00023
Y4 0.00149 0.00005 0.00089
Y5 -0.00066 -0.00022 0.00047
Y6 -0.00126 -0.00013 -0.00126
Y7 0.00014 0.00047 0.00226
Y8 0.00145 -0.00096 -0.00364
Y9 0.00157 0.00068 -0.02355
Y10 0.00120 0.00096 -0.00389
Y11 -0.00411 -0.00068 0.00393
Y12 0.00136 -0.00048 -0.00001
Y13 0.00138 0.00022 -0.00023

Sr1 moved by -0.00157 0.00000 0.01492
Al1 0.00026 -0.00027 0.00035
Al2 -0.00033 0.00028 -0.00010
Al3 0.00054 0.00087 -0.00219
Al4 -0.00023 -0.00087 0.00032
Sr1 0.00433 -0.00041 -0.03351
Sr2 -0.00391 0.00000 0.00711
Sr3 0.00097 0.00041 0.00220
Y1 0.00043 0.00013 -0.00019
Y2 -0.00017 0.00000 0.00004
Y3 -0.00109 -0.00005 0.00034
Y4 0.00113 0.00005 -0.00101
Y5 -0.00182 -0.00023 0.00046
Y6 0.00049 -0.00014 0.00150
Y7 -0.00312 0.00049 -0.00257
Y8 -0.00424 -0.00095 0.01069
Y9 0.00684 0.00066 0.01638
Y10 0.00148 0.00095 -0.00311
Y11 -0.00421 -0.00066 0.00366
Y12 0.00155 -0.00048 0.00032
Y13 0.00111 0.00023 -0.00070

Sr2 moved by -0.01436 0.00433 0.00001
Al1 0.00030 -0.00029 0.00032
Al2 -0.00029 0.00026 -0.00028
Al3 -0.00001 0.00082 -0.00043
Al4 -0.00016 -0.00092 -0.00017
Sr1 -0.01895 -0.00011 0.00513
Sr2 0.03724 -0.00154 -0.00212
Sr3 -0.01819 0.00066 -0.00146
Y1 0.00033 0.00016 -0.00006
Y2 -0.00006 0.00002 -0.00002
Y3 -0.00131 -0.00004 0.00002
Y4 0.00132 0.00006 -0.00008
Y5 -0.00127 -0.00022 0.00038
Y6 -0.00044 -0.00011 0.00018
Y7 -0.00124 0.00040 0.00003
Y8 -0.00188 -0.00030 0.00352
Y9 0.00461 0.00059 -0.00444
Y10 0.00081 0.00162 -0.00349
Y11 -0.00371 -0.00075 0.00316
Y12 0.00167 -0.00056 0.00033
Y13 0.00122 0.00023 -0.00055

Sr2 moved by 0.00157 0.00000 -0.01492
Al1 0.00027 -0.00027 0.00028
Al2 -0.00032 0.00028 -0.00031
Al3 -0.00063 0.00087 -0.00086
Al4 -0.00077 -0.00087 -0.00063
Sr1 0.00280 -0.00041 -0.00404
Sr2 -0.00627 -0.00001 0.02120
Sr3 0.00367 0.00042 -0.01034
Y1 0.00039 0.00014 -0.00008
Y2 0.00003 0.00000 -0.00008
Y3 -0.00125 -0.00005 0.00007
Y4 0.00138 0.00005 -0.00002
Y5 -0.00148 -0.00023 0.00041
Y6 -0.00038 -0.00014 0.00014
Y7 -0.00138 0.00048 -0.00031
Y8 -0.00075 -0.00096 0.00000
Y9 0.00428 0.00067 -0.00264
Y10 0.00194 0.00096 -0.00726
Y11 -0.00406 -0.00067 0.00499
Y12 0.00152 -0.00048 -0.00001
Y13 0.00102 0.00022 -0.00051

Y1 moved by -0.01436 0.00433 0.00001
Al1 -0.02400 0.00618 0.01480
Al2 -0.00077 0.00020 -0.00099
Al3 0.00008 0.00086 -0.00008
Al4 -0.00065 -0.00002 -0.00261
Sr1 -0.00048 -0.00042 0.00310
Sr2 -0.00006 0.00002 -0.00001
Sr3 0.00043 0.00041 -0.00399
Y1 0.06720 -0.01896 -0.00288
Y2 -0.00335 -0.00057 0.00527
Y3 -0.01579 0.00621 -0.01685
Y4 0.00231 0.00016 0.00332
Y5 -0.00171 -0.00018 0.00034
Y6 -0.00014 0.00003 -0.00127
Y7 -0.00124 0.00047 0.00030
Y8 -0.00122 -0.00093 0.00344
Y9 0.00426 0.00064 -0.00373
Y10 0.00102 0.00108 -0.00415
Y11 -0.00418 -0.00054 0.00649
Y12 -0.00081 0.00441 -0.00199
Y13 -0.02090 0.00095 0.00150

Y1 moved by 0.01436 -0.00433 -0.00001
Al1 0.02546 -0.00715 -0.01480
Al2 0.00019 0.00034 0.00041
Al3 0.00007 0.00089 -0.00018
Al4 0.00047 -0.00170 0.00289
Sr1 -0.00032 -0.00041 0.00321
Sr2 0.00006 -0.00002 0.00000
Sr3 0.00037 0.00040 -0.00231
Y1 -0.06739 0.01947 0.00316
Y2 0.00320 0.00059 -0.00524
Y3 0.01331 -0.00623 0.01660
Y4 0.00036 -0.00006 -0.00344
Y5 -0.00078 -0.00027 0.00061
Y6 -0.00061 -0.00031 0.00151
Y7 -0.00168 0.00049 -0.00060
Y8 -0.00147 -0.00099 0.00358
Y9 0.00407 0.00071 -0.00383
Y10 0.00168 0.00085 -0.00291
Y11 -0.00421 -0.00081 0.00105
Y12 0.00375 -0.00547 0.00227
Y13 0.02347 -0.00032 -0.00197

Y1 moved by 0.00157 0.00000 -0.01492
Al1 0.01824 -0.00026 -0.00741
Al2 -0.00039 0.00027 -0.00197
Al3 0.00020 0.00087 -0.00044
Al4 -0.00277 -0.00086 0.00397
Sr1 -0.00036 -0.00041 0.00323
Sr2 0.00007 0.00000 0.00004
Sr3 -0.00008 0.00040 -0.00449
Y1 -0.01025 0.00016 0.07269
Y2 0.00608 0.00003 -0.01219
Y3 -0.01757 -0.00007 -0.01790
Y4 0.00406 0.00005 0.00219
Y5 -0.00130 -0.00022 0.00099
Y6 -0.00186 -0.00014 -0.00142
Y7 -0.00137 0.00048 0.00090
Y8 -0.00122 -0.00096 0.00350
Y9 0.00414 0.00068 -0.00418
Y10 0.00139 0.00096 -0.00386
Y11 -0.00171 -0.00067 0.00607
Y12 0.00031 -0.00048 -0.03380
Y13 0.00440 0.00019 -0.00592

Y1 moved by -0.00157 0.00000 0.01492
Al1 -0.01745 -0.00029 0.00811
Al2 -0.00020 0.00028 0.00137
Al3 -0.00005 0.00087 0.00018
Al4 0.00273 -0.00088 -0.00381
Sr1 -0.00044 -0.00042 0.00307
Sr2 -0.00007 0.00001 -0.00004
Sr3 0.00087 0.00042 -0.00181
Y1 0.01070 0.00012 -0.07272
Y2 -0.00590 -0.00003 0.01159
Y3 0.01467 -0.00003 0.01768
Y4 -0.00137 0.00005 -0.00230
Y5 -0.00119 -0.00022 -0.00004
Y6 0.00108 -0.00013 0.00167
Y7 -0.00154 0.00048 -0.00122
Y8 -0.00147 -0.00095 0.00352
Y9 0.00418 0.00066 -0.00338
Y10 0.00133 0.00096 -0.00316
Y11 -0.00668 -0.00067 0.00151
Y12 0.00276 -0.00048 0.03483
Y13 -0.00196 0.00026 0.00495

Y2 moved by -0.01436 0.00433 0.00001
Al1 -0.00629 0.00284 -0.00660
Al2 -0.00682 0.00351 -0.00743
Al3 0.00030 0.00080 -0.00013
Al4 0.00014 -0.00094 0.00012
Sr1 -0.00049 -0.00046 0.00331
Sr2 -0.00006 0.00002 0.00002
Sr3 0.00032 0.00036 -0.00300
Y1 -0.00284 -0.00050 0.00527
Y2 0.06440 -0.00739 0.00141
Y3 -0.02320 0.00070 0.00062
Y4 -0.02063 0.00060 -0.00002
Y5 -0.00174 0.00035 0.00131
Y6 -0.00372 -0.00071 0.00557
Y7 -0.00113 0.00047 -0.00025
Y8 -0.00137 -0.00089 0.00341
Y9 0.00380 0.00064 -0.00400
Y10 0.00131 0.00103 -0.00363
Y11 -0.00452 -0.00070 0.00359
Y12 0.00178 -0.00049 0.00002
Y13 0.00075 0.00078 0.00041

Y2 moved by 0.00157 0.00000 -0.01492
Al1 -0.00645 -0.00030 -0.01678
Al2 -0.00749 0.00025 -0.01803
Al3 0.00029 0.00088 -0.00105
Al4 0.00015 -0.00086 -0.00079
Sr1 -0.00048 -0.00041 0.00309
Sr2 -0.00002 0.00000 -0.00008
Sr3 0.00032 0.00042 -0.00322
Y1 0.00611 0.00016 -0.01172
Y2 -0.00555 0.00003 0.07095
Y3 0.00222 -0.00008 -0.00556
Y4 0.00510 0.00002 -0.00570
Y5 0.00001 -0.00021 0.00031
Y6 0.00553 -0.00012 -0.01210
Y7 -0.00236 0.00046 -0.00051
Y8 -0.00154 -0.00095 0.00384
Y9 0.00412 0.00067 -0.00307
Y10 0.00115 0.00097 -0.00319
Y11 -0.00421 -0.00067 0.00449
Y12 0.00054 -0.00050 -0.00018
Y13 0.00254 0.00023 -0.00069

Y3 moved by -0.01436 0.00433 0.00001
Al1 -0.02530 0.00674 0.01576
Al2 -0.00067 0.00087 -0.00309
Al3 -0.00008 0.00090 0.00025
Al4 -0.00057 -0.00094 -0.00072
Sr1 -0.00028 -0.00038 0.00296
Sr2 0.00001 0.00001 0.00006
Sr3 0.00053 0.00040 -0.00297
Y1 -0.01426 0.00627 -0.01697
Y2 -0.02199 0.00053 0.00099
Y3 0.06626 -0.01976 -0.00338
Y4 -0.00195 0.00566 -0.00188
Y5 -0.00110 -0.00023 -0.00036
Y6 0.00065 0.00002 0.00285
Y7 -0.00229 0.00054 -0.00120
Y8 -0.00137 -0.00100 0.00357
Y9 0.00433 0.00072 -0.00355
Y10 0.00086 0.00096 -0.00342
Y11 -0.00311 -0.00060 0.00248
Y12 0.00187 -0.00026 0.00364
Y13 -0.00152 -0.00044 0.00500

Y3 moved by 0.01436 -0.00433 -0.00001
Al1 0.02500 -0.00684 -0.01453
Al2 0.00011 -0.00035 0.00248
Al3 0.00023 0.00084 -0.00052
Al4 0.00041 -0.00080 0.00096
Sr1 -0.00052 -0.00044 0.00335
Sr2 -0.00001 -0.00001 -0.00006
Sr3 0.00027 0.00042 -0.00334
Y1 0.01487 -0.00607 0.01711
Y2 0.02185 -0.00070 -0.00145
Y3 -0.06786 0.01941 0.00305
Y4 0.00458 -0.00546 0.00174
Y5 -0.00142 -0.00023 0.00135
Y6 -0.00133 -0.00030 -0.00259
Y7 -0.00063 0.00042 0.00087
Y8 -0.00131 -0.00091 0.00345
Y9 0.00400 0.00063 -0.00400
Y10 0.00182 0.00096 -0.00362
Y11 -0.00522 -0.00074 0.00512
Y12 0.00102 -0.00070 -0.00337
Y13 0.00415 0.00087 -0.00599

Y3 moved by 0.00157 0.00000 -0.01492
Al1 0.01863 -0.00026 -0.00735
Al2 -0.00312 0.00027 0.00325
Al3 0.00010 0.00089 -0.00004
Al4 0.00011 -0.00087 -0.00198
Sr1 -0.00038 -0.00041 0.00289
Sr2 -0.00003 0.00000 0.00001
Sr3 0.00050 0.00041 -0.00221
Y1 -0.01526 0.00009 -0.01770
Y2 0.00272 -0.00003 -0.00570
Y3 -0.01178 0.00006 0.07529
Y4 -0.00033 -0.00006 -0.03662
Y5 -0.00166 -0.00027 0.00065
Y6 0.00307 -0.00008 0.00244
Y7 -0.00210 0.00050 -0.00168
Y8 -0.00144 -0.00096 0.00339
Y9 0.00432 0.00067 -0.00290
Y10 0.00119 0.00097 -0.00321
Y11 -0.00496 -0.00068 0.00290
Y12 0.00330 -0.00049 0.00197
Y13 0.00710 0.00025 -0.01341

Y3 moved by -0.00157 0.00000 0.01492
Al1 -0.01823 -0.00028 0.00784
Al2 0.00242 0.00027 -0.00375
Al3 0.00003 0.00086 -0.00021
Al4 -0.00026 -0.00087 0.00223
Sr1 -0.00042 -0.00041 0.00340
Sr2 0.00003 0.00000 -0.00001
Sr3 0.00030 0.00041 -0.00409
Y1 0.01634 0.00018 0.01781
Y2 -0.00268 0.00003 0.00576
Y3 0.00946 -0.00016 -0.07540
Y4 0.00281 0.00015 0.03575
Y5 -0.00087 -0.00018 0.00029
Y6 -0.00377 -0.00019 -0.00220
Y7 -0.00079 0.00046 0.00137
Y8 -0.00125 -0.00096 0.00364
Y9 0.00401 0.00067 -0.00467
Y10 0.00151 0.00095 -0.00382
Y11 -0.00335 -0.00066 0.00467
Y12 -0.00045 -0.00047 -0.00169
Y13 -0.00482 0.00020 0.01308

Y5 moved by -0.01436 0.00433 0.00001
Al1 0.00043 -0.00031 0.00025
Al2 -0.00689 0.00330 -0.00739
Al3 -0.00661 0.00453 -0.00840
Al4 -0.00008 -0.00088 0.00001
Sr1 -0.00068 -0.00054 0.00371
Sr2 -0.00002 0.00001 -0.00022
Sr3 0.00039 0.00037 -0.00301
Y1 -0.00008 0.00018 -0.00022
Y2 -0.00049 0.00057 0.00119
Y3 -0.00114 -0.00001 -0.00031
Y4 -0.00146 -0.00068 0.00535
Y5 0.06370 -0.00793 0.00124
Y6 -0.02256 0.00061 0.00111
Y7 -0.02435 0.00078 0.00143
Y8 -0.00203 -0.00005 0.00348
Y9 0.00197 0.00008 0.00161
Y10 0.00142 0.00094 -0.00352
Y11 -0.00434 -0.00065 0.00376
Y12 0.00166 -0.00051 0.00022
Y13 0.00116 0.00019 -0.00029

Y5 moved by 0.01436 -0.00433 -0.00001
Al1 0.00015 -0.00023 0.00034
Al2 0.00625 -0.00288 0.00703
Al3 0.00679 -0.00264 0.00786
Al4 -0.00006 -0.00087 0.00024
Sr1 -0.00012 -0.00028 0.00264
Sr2 0.00002 -0.00001 0.00022
Sr3 0.00041 0.00046 -0.00328
Y1 0.00085 0.00009 -0.00001
Y2 0.00050 -0.00058 -0.00115
Y3 -0.00148 -0.00009 0.00038
Y4 0.00423 0.00071 -0.00552
Y5 -0.06620 0.00746 -0.00029
Y6 0.02181 -0.00068 -0.00036
Y7 0.02141 -0.00002 -0.00230
Y8 -0.00065 -0.00186 0.00355
Y9 0.00624 0.00132 -0.00912
Y10 0.00127 0.00098 -0.00351
Y11 -0.00399 -0.00069 0.00381
Y12 0.00126 -0.00045 0.00009
Y13 0.00132 0.00025 -0.00064

Y5 moved by 0.00157 0.00000 -0.01492
Al1 0.00049 -0.00025 -0.00057
Al2 -0.00718 0.00025 -0.01750
Al3 -0.00953 0.00088 -0.01956
Al4 -0.00009 -0.00087 0.00006
Sr1 -0.00072 -0.00041 0.00305
Sr2 -0.00008 0.00000 -0.00004
Sr3 0.00044 0.00040 -0.00292
Y1 0.00028 0.00011 0.00039
Y2 0.00097 0.00002 -0.00026
Y3 -0.00222 -0.00004 0.00019
Y4 0.00723 0.00005 -0.01298
Y5 -0.00749 -0.00020 0.07372
Y6 0.00369 -0.00019 -0.00518
Y7 0.00407 0.00047 -0.00615
Y8 -0.00087 -0.00098 0.00465
Y9 0.01126 0.00071 -0.01672
Y10 0.00130 0.00096 -0.00354
Y11 -0.00435 -0.00068 0.00371
Y12 0.00136 -0.00048 -0.00004
Y13 0.00144 0.00023 -0.00031

Y5 moved by -0.00157 0.00000 0.01492
Al1 0.00011 -0.00029 0.00117
Al2 0.00703 0.00029 0.01752
Al3 0.00923 0.00086 0.01865
Al4 -0.00006 -0.00087 0.00020
Sr1 -0.00007 -0.00041 0.00324
Sr2 0.00008 0.00000 0.00004
Sr3 0.00035 0.00042 -0.00338
Y1 0.00048 0.00016 -0.00064
Y2 -0.00094 -0.00002 0.00018
Y3 -0.00042 -0.00006 -0.00006
Y4 -0.00480 0.00005 0.01349
Y5 0.00507 -0.00025 -0.07279
Y6 -0.00475 -0.00009 0.00547
Y7 -0.00671 0.00049 0.00582
Y8 -0.00184 -0.00094 0.00244
Y9 -0.00280 0.00063 0.00853
Y10 0.00139 0.00095 -0.00349
Y11 -0.00397 -0.00066 0.00386
Y12 0.00155 -0.00048 0.00035
Y13 0.00105 0.00021 -0.00062

Y7 moved by -0.01436 0.00433 0.00001
Al1 0.00020 -0.00026 0.00060
Al2 -0.00071 0.00088 -0.00250
Al3 -0.02580 0.00756 0.01268
Al4 -0.00001 -0.00086 0.00016
Sr1 -0.00039 -0.00014 0.00474
Sr2 0.00021 -0.00007 0.00009
Sr3 0.00044 0.00038 -0.00323
Y1 0.00060 0.00013 -0.00002
Y2 0.00032 -0.00004 -0.00086
Y3 -0.00212 0.00001 -0.00066
Y4 0.00169 0.00025 0.00178
Y5 -0.02407 0.00027 0.00346
Y6 -0.00266 0.00479 -0.00129
Y7 0.06795 -0.01859 -0.00281
Y8 -0.00406 -0.00151 0.01142
Y9 -0.01151 0.00718 -0.02338
Y10 0.00126 0.00094 -0.00349
Y11 -0.00411 -0.00065 0.00372
Y12 0.00133 -0.00047 0.00011
Y13 0.00145 0.00020 -0.00053

Y7 moved by 0.01436 -0.00433 -0.00001
Al1 0.00039 -0.00029 0.00001
Al2 0.00010 -0.00032 0.00193
Al3 0.02685 -0.00626 -0.01354
Al4 -0.00013 -0.00088 0.00008
Sr1 -0.00040 -0.00069 0.00160
Sr2 -0.00022 0.00008 -0.00009
Sr3 0.00035 0.00045 -0.00307
Y1 0.00016 0.00014 -0.00024
Y2 -0.00032 0.00005 0.00082
Y3 -0.00047 -0.00011 0.00078
Y4 0.00086 -0.00016 -0.00193
Y5 0.02168 -0.00054 -0.00210
Y6 0.00188 -0.00517 0.00152
Y7 -0.07178 0.01983 0.00303
Y8 0.00134 -0.00039 -0.00433
Y9 0.01988 -0.00577 0.01538
Y10 0.00143 0.00097 -0.00354
Y11 -0.00421 -0.00069 0.00386
Y12 0.00158 -0.00049 0.00020
Y13 0.00103 0.00024 -0.00039

Y7 moved by 0.00157 0.00000 -0.01492
Al1 0.00030 -0.00026 0.00032
Al2 -0.00254 0.00027 0.00294
Al3 0.01819 0.00087 -0.00574
Al4 -0.00012 -0.00087 0.00022
Sr1 0.00081 -0.00041 0.00554
Sr2 0.00017 0.00001 -0.00015
Sr3 0.00037 0.00040 -0.00331
Y1 0.00083 0.00015 0.00097
Y2 -0.00013 -0.00002 -0.00026
Y3 -0.00230 -0.00003 -0.00150
Y4 0.00485 0.00006 0.00195
Y5 0.00316 -0.00024 -0.00566
Y6 -0.00229 -0.00015 -0.03392
Y7 -0.01222 0.00047 0.07950
Y8 0.00453 -0.00095 -0.01644
Y9 -0.01330 0.00069 -0.02390
Y10 0.00133 0.00096 -0.00357
Y11 -0.00437 -0.00066 0.00376
Y12 0.00142 -0.00049 -0.00012
Y13 0.00129 0.00022 -0.00064

Y7 moved by -0.00157 0.00000 0.01492
Al1 0.00029 -0.00028 0.00026
Al2 0.00207 0.00028 -0.00365
Al3 -0.01790 0.00087 0.00559
Al4 -0.00003 -0.00087 0.00002
Sr1 -0.00160 -0.00042 0.00080
Sr2 -0.00017 -0.00001 0.00015
Sr3 0.00043 0.00042 -0.00299
Y1 -0.00007 0.00013 -0.00122
Y2 0.00019 0.00003 0.00027
Y3 -0.00034 -0.00006 0.00162
Y4 -0.00235 0.00003 -0.00207
Y5 -0.00571 -0.00021 0.00651
Y6 0.00168 -0.00012 0.03487
Y7 0.00909 0.00049 -0.07930
Y8 -0.00689 -0.00096 0.02276
Y9 0.02121 0.00065 0.01589
Y10 0.00136 0.00096 -0.00346
Y11 -0.00395 -0.00068 0.00381
Y12 0.00149 -0.00047 0.00043
Y13 0.00120 0.00023 -0.00028

Y8 moved by -0.01436 0.00433 0.00001
Al1 0.00030 -0.00027 0.00039
Al2 0.00002 0.00025 -0.00011
Al3 -0.00912 0.00438 -0.00851
Al4 -0.00004 -0.00087 0.00014
Sr1 -0.01456 -0.00014 0.00425
Sr2 -0.00053 0.00067 0.00052
Sr3 0.00066 0.00033 -0.00325
Y1 0.00050 0.00016 0.00001
Y2 -0.00003 0.00007 -0.00019
Y3 -0.00134 -0.00008 -0.00004
Y4 0.00083 0.00002 -0.00026
Y5 -0.00192 0.00068 0.00085
Y6 -0.00071 -0.00001 0.00011
Y7 -0.00413 -0.00011 0.00512
Y8 0.05075 -0.00777 0.00234
Y9 -0.02002 0.00270 -0.00132
Y10 0.00066 0.00096 -0.00355
Y11 -0.00401 -0.00065 0.00387
Y12 0.00137 -0.00050 0.00013
Y13 0.00132 0.00019 -0.00050

Y8 moved by 0.01436 -0.00433 -0.00001
Al1 0.00029 -0.00027 0.00020
Al2 -0.00061 0.00029 -0.00048
Al3 0.00929 -0.00278 0.00841
Al4 -0.00009 -0.00088 0.00010
Sr1 0.01378 -0.00078 0.00176
Sr2 0.00053 -0.00067 -0.00051
Sr3 0.00015 0.00050 -0.00304
Y1 0.00026 0.00012 -0.00025
Y2 0.00003 -0.00007 0.00019
Y3 -0.00128 -0.00002 0.00014
Y4 0.00180 0.00007 0.00016
Y5 -0.00055 -0.00115 0.00005
Y6 -0.00006 -0.00026 0.00011
Y7 0.00128 0.00103 -0.00532
Y8 -0.05340 0.00594 0.00427
Y9 0.02819 -0.00114 -0.00580
Y10 0.00201 0.00096 -0.00348
Y11 -0.00430 -0.00069 0.00371
Y12 0.00154 -0.00046 0.00018
Y13 0.00117 0.00026 -0.00042

Y8 moved by 0.00157 0.00000 -0.01492
Al1 0.00029 -0.00028 0.00020
Al2 -0.00039 0.00027 -0.00118
Al3 -0.00887 0.00085 -0.01972
Al4 -0.00003 -0.00087 0.00044
Sr1 0.00426 -0.00041 -0.00385
Sr2 0.00007 0.00001 -0.00380
Sr3 -0.00001 0.00041 -0.00356
Y1 0.00030 0.00015 -0.00015
Y2 -0.00011 0.00001 0.00032
Y3 -0.00125 -0.00006 -0.00005
Y4 0.00147 0.00005 0.00029
Y5 -0.00117 -0.00020 0.00148
Y6 -0.00100 -0.00013 -0.00028
Y7 0.00688 0.00047 -0.01912
Y8 -0.00806 -0.00095 0.06232
Y9 0.00794 0.00065 -0.01266
Y10 0.00138 0.00096 -0.00437
Y11 -0.00441 -0.00068 0.00408
Y12 0.00149 -0.00049 0.00010
Y13 0.00124 0.00023 -0.00048

Y8 moved by -0.00157 0.00000 0.01492
Al1 0.00030 -0.00027 0.00039
Al2 -0.00020 0.00027 0.00060
Al3 0.00950 0.00089 0.02018
Al4 -0.00011 -0.00087 -0.00020
Sr1 -0.00495 -0.00041 0.01011
Sr2 -0.00009 -0.00001 0.00357
Sr3 0.00081 0.00042 -0.00272
Y1 0.00046 0.00013 -0.00009
Y2 0.00011 -0.00001 -0.00034
Y3 -0.00137 -0.00004 0.00016
Y4 0.00116 0.00005 -0.00039
Y5 -0.00126 -0.00025 -0.00063
Y6 0.00021 -0.00014 0.00056
Y7 -0.01005 0.00049 0.01949
Y8 0.00531 -0.00096 -0.05637
Y9 0.00008 0.00069 0.00507
Y10 0.00131 0.00095 -0.00267
Y11 -0.00390 -0.00066 0.00351
Y12 0.00142 -0.00047 0.00021
Y13 0.00126 0.00022 -0.00044

Y9 moved by -0.01436 0.00433 0.00001
Al1 0.00025 -0.00027 0.00041
Al2 -0.00103 0.00022 -0.00118
Al3 -0.02299 0.00731 0.01427
Al4 -0.00011 -0.00087 0.00024
Sr1 -0.00146 0.00197 0.00052
Sr2 0.00045 -0.00009 0.00015
Sr3 0.00033 0.00041 -0.00311
Y1 0.00047 0.00011 -0.00014
Y2 -0.00036 -0.00003 -0.00009
Y3 -0.00115 -0.00004 0.00022
Y4 0.00238 0.00018 -0.00072
Y5 -0.00332 -0.00089 0.00697
Y6 -0.00041 -0.00007 0.00250
Y7 -0.01714 0.00696 -0.01818
Y8 -0.02537 0.00084 0.00458
Y9 0.06939 -0.01579 -0.00563
Y10 0.00148 0.00096 -0.00375
Y11 -0.00399 -0.00073 0.00362
Y12 0.00151 -0.00046 -0.00004
Y13 0.00108 0.00025 -0.00065

Y9 moved by 0.01436 -0.00433 -0.00001
Al1 0.00033 -0.00027 0.00019
Al2 0.00043 0.00032 0.00059
Al3 0.02229 -0.00518 -0.01396
Al4 -0.00003 -0.00087 -0.00001
Sr1 0.00062 -0.00277 0.00580
Sr2 -0.00044 0.00009 -0.00015
Sr3 0.00048 0.00041 -0.00318
Y1 0.00029 0.00017 -0.00011
Y2 0.00035 0.00003 0.00008
Y3 -0.00146 -0.00006 -0.00011
Y4 0.00023 -0.00008 0.00059
Y5 0.00096 0.00041 -0.00611
Y6 -0.00040 -0.00021 -0.00229
Y7 0.01421 -0.00608 0.01835
Y8 0.02284 -0.00296 0.00209
Y9 -0.06040 0.01703 -0.00254
Y10 0.00120 0.00096 -0.00329
Y11 -0.00434 -0.00061 0.00396
Y12 0.00140 -0.00051 0.00036
Y13 0.00142 0.00019 -0.00026

Y9 moved by 0.00157 0.00000 -0.01492
Al1 0.00037 -0.00027 0.00005
Al2 -0.00028 0.00028 -0.00184
Al3 0.01756 0.00084 -0.00841
Al4 -0.00012 -0.00087 0.00013
Sr1 -0.00217 -0.00042 -0.01694
Sr2 -0.00072 0.00000 0.00112
Sr3 0.00031 0.00042 -0.00302
Y1 0.00042 0.00013 -0.00051
Y2 -0.00017 0.00000 0.00069
Y3 -0.00109 -0.00006 0.00094
Y4 -0.00018 0.00006 -0.00102
Y5 0.00445 -0.00021 -0.01199
Y6 0.00242 -0.00015 0.00243
Y7 -0.01970 0.00051 -0.01997
Y8 0.00370 -0.00094 -0.00520
Y9 -0.00447 0.00065 0.06348
Y10 0.00141 0.00094 -0.00318
Y11 -0.00435 -0.00066 0.00362
Y12 0.00138 -0.00047 0.00015
Y13 0.00124 0.00021 -0.00052

Y9 moved by -0.00157 0.00000 0.01492
Al1 0.00022 -0.00027 0.00054
Al2 -0.00029 0.00027 0.00123
Al3 -0.01770 0.00090 0.00809
Al4 -0.00002 -0.00087 0.00010
Sr1 0.00128 -0.00040 0.02279
Sr2 0.00070 0.00000 -0.00106
Sr3 0.00051 0.00040 -0.00326
Y1 0.00034 0.00015 0.00028
Y2 0.00017 0.00000 -0.00070
Y3 -0.00152 -0.00004 -0.00083
Y4 0.00279 0.00004 0.00090
Y5 -0.00716 -0.00024 0.01352
Y6 -0.00322 -0.00013 -0.00220
Y7 0.01713 0.00045 0.02006
Y8 -0.00623 -0.00098 0.01232
Y9 0.01291 0.00069 -0.07170
Y10 0.00128 0.00098 -0.00382
Y11 -0.00397 -0.00068 0.00397
Y12 0.00153 -0.00049 0.00016
Y13 0.00125 0.00023 -0.00041
```

### The modes' shifts

Each relaxed mode's eigenvector was applied to the two cells' dynamical matrices, which gives its frequency in each to first order and keeps the modes paired. The bulk modulus from the two cells is 0.8575/0.02400 = 35.7 GPa. For the highest mode the slope is (242.36 − 237.05)/0.8575 = 6.19 cm⁻¹ per GPa, and its Grüneisen parameter, the modulus times the slope over the frequency, is 35.7 × 6.19/239.7 = 0.92. An error bar is half the difference between the slopes from squeezing and from stretching, so it holds both the noise and the curvature.

| cm⁻¹ | Symmetry | Squeezed | Stretched | Slope (cm⁻¹ per GPa) | Grüneisen parameter | Kinetic energy and motion |
| --- | --- | --- | --- | --- | --- | --- |
| 27.51 | Bg | 27.98 | 27.05 | 1.09 ± 0.01 | 1.41 | Y 73%, Sr 22% |
| 28.83 | Ag | 28.78 | 28.85 | -0.09 ± 0.04 | -0.11 | Y 88% |
| 32.06 | Au | 32.72 | 31.40 | 1.53 ± 0.04 | 1.71 | Sr 85% |
| 34.21 | Bu | 34.32 | 34.08 | 0.28 ± 0.03 | 0.29 | Sr 50%, Y 46% |
| 43.68 | Au | 43.90 | 43.44 | 0.53 ± 0.03 | 0.43 | Sr 71%, Y 27% |
| 44.21 | Ag | 44.93 | 43.47 | 1.70 ± 0.06 | 1.37 | Y 85% |
| 51.21 | Bu | 52.11 | 50.32 | 2.09 ± 0.03 | 1.46 | Sr 54%, Y 44% |
| 52.68 | Bu | 52.89 | 52.47 | 0.50 ± 0.02 | 0.34 | Y 60%, Sr 33% |
| 55.64 | Bg | 56.47 | 54.83 | 1.91 ± 0.03 | 1.23 | Sr 68%, Y 30% |
| 59.46 | Au | 60.12 | 58.79 | 1.55 ± 0.04 | 0.93 | Y 78%, Sr 19% |
| 60.04 | Ag | 60.39 | 59.70 | 0.81 ± 0.02 | 0.48 | Y 85% |
| 71.53 | Au | 72.19 | 70.84 | 1.57 ± 0.06 | 0.78 | Y 96% |
| 72.63 | Bg | 73.59 | 71.66 | 2.25 ± 0.06 | 1.10 | Y 97% |
| 73.84 | Bu | 75.06 | 72.65 | 2.82 ± 0.04 | 1.36 | Sr 63%, Y 35% |
| 77.72 | Ag | 78.03 | 77.37 | 0.76 ± 0.06 | 0.35 | Y 48%, Sr 43% |
| 77.82 | Bg | 78.77 | 76.86 | 2.22 ± 0.06 | 1.02 | Y 93% |
| 77.94 | Au | 79.17 | 76.71 | 2.86 ± 0.08 | 1.31 | Y 99% |
| 79.84 | Bu | 79.76 | 79.90 | -0.16 ± 0.03 | -0.07 | Y 77%, Al 19% |
| 83.98 | Ag | 84.40 | 83.55 | 0.99 ± 0.05 | 0.42 | Y 73%, Sr 16% |
| 86.39 | Au | 87.32 | 85.45 | 2.18 ± 0.07 | 0.90 | Y 94% |
| 86.50 | Ag | 88.05 | 84.98 | 3.58 ± 0.04 | 1.48 | Sr 59%, Y 39% |
| 87.62 | Bu | 88.43 | 86.79 | 1.92 ± 0.06 | 0.78 | Y 73%, Sr 15% |
| 92.41 | Bu | 93.05 | 91.76 | 1.50 ± 0.06 | 0.58 | Y 69%, Sr 28% |
| 95.46 | Bu | 96.33 | 94.57 | 2.05 ± 0.07 | 0.77 | Y 95% |
| 95.77 | Bg | 96.55 | 94.98 | 1.83 ± 0.05 | 0.68 | Y 93% |
| 99.20 | Ag | 100.48 | 97.92 | 2.98 ± 0.07 | 1.07 | Y 82% |
| 110.77 | Ag | 112.31 | 109.24 | 3.58 ± 0.07 | 1.15 | Y 71%, Sr 27% |
| 110.87 | Bu | 111.79 | 109.93 | 2.18 ± 0.06 | 0.70 | Y 89% |
| 116.17 | Bu | 117.99 | 114.33 | 4.27 ± 0.12 | 1.31 | Sr 61%, Y 37% |
| 119.52 | Ag | 120.76 | 118.26 | 2.91 ± 0.08 | 0.87 | Y 83% |
| 124.45 | Au | 125.43 | 123.46 | 2.30 ± 0.07 | 0.66 | Y 100% |
| 124.74 | Bu | 126.44 | 123.04 | 3.96 ± 0.09 | 1.13 | Y 70%, Sr 29% |
| 129.23 | Ag | 130.16 | 128.29 | 2.19 ± 0.07 | 0.60 | Y 98% |
| 130.54 | Bu | 131.70 | 129.38 | 2.71 ± 0.07 | 0.74 | Y 92% |
| 132.20 | Bg | 133.14 | 131.24 | 2.22 ± 0.07 | 0.60 | Y 99% |
| 132.57 | Bu | 134.02 | 131.11 | 3.38 ± 0.09 | 0.91 | Y 93% |
| 134.86 | Ag | 136.56 | 133.15 | 3.97 ± 0.09 | 1.05 | Y 91% |
| 136.98 | Ag | 138.19 | 135.76 | 2.84 ± 0.09 | 0.74 | Y 94% |
| 139.27 | Bu | 141.02 | 137.52 | 4.08 ± 0.09 | 1.05 | Y 93% |
| 139.57 | Au | 140.43 | 138.69 | 2.03 ± 0.07 | 0.52 | Y 99% |
| 146.11 | Bg | 146.90 | 145.31 | 1.85 ± 0.07 | 0.45 | Y 100% |
| 150.16 | Bu | 151.86 | 148.46 | 3.96 ± 0.09 | 0.94 | Y 99% |
| 154.14 | Ag | 155.69 | 152.59 | 3.61 ± 0.09 | 0.84 | Y 96% |
| 162.32 | Bu | 163.69 | 160.94 | 3.21 ± 0.08 | 0.71 | Y 96% |
| 172.95 | Ag | 174.18 | 171.69 | 2.91 ± 0.09 | 0.60 | Y 98% |
| 189.16 | Ag | 192.02 | 186.31 | 6.65 ± 0.14 | 1.26 | Al 92% |
| 196.29 | Bu | 199.50 | 193.09 | 7.47 ± 0.15 | 1.36 | Al 81%, Y 18% |
| 204.83 | Ag | 208.05 | 201.60 | 7.52 ± 0.17 | 1.31 | Al 76%, Y 24% |
| 207.18 | Bu | 210.68 | 203.70 | 8.14 ± 0.16 | 1.40 | Al 72%, Y 28% |
| 233.22 | Bg | 236.18 | 230.28 | 6.88 ± 0.14 | 1.05 | Al 93% |
| 233.82 | Au | 236.85 | 230.79 | 7.06 ± 0.14 | 1.08 | Al 92% |
| 235.08 | Au | 238.12 | 232.05 | 7.07 ± 0.15 | 1.07 | Al 92% |
| 235.38 | Bg | 238.42 | 232.35 | 7.08 ± 0.15 | 1.07 | Al 92% |
| 236.54 | Bu | 239.28 | 233.81 | 6.39 ± 0.13 | 0.96 | Al 82%, Y 18% |
| 236.76 | Ag | 239.48 | 234.05 | 6.33 ± 0.13 | 0.96 | Al 82%, Y 18% |
| 237.94 | Bu | 240.65 | 235.24 | 6.30 ± 0.12 | 0.95 | Al 84%, Y 16% |
| 239.70 | Ag | 242.36 | 237.05 | 6.19 ± 0.13 | 0.92 | Al 80%, Y 20% |

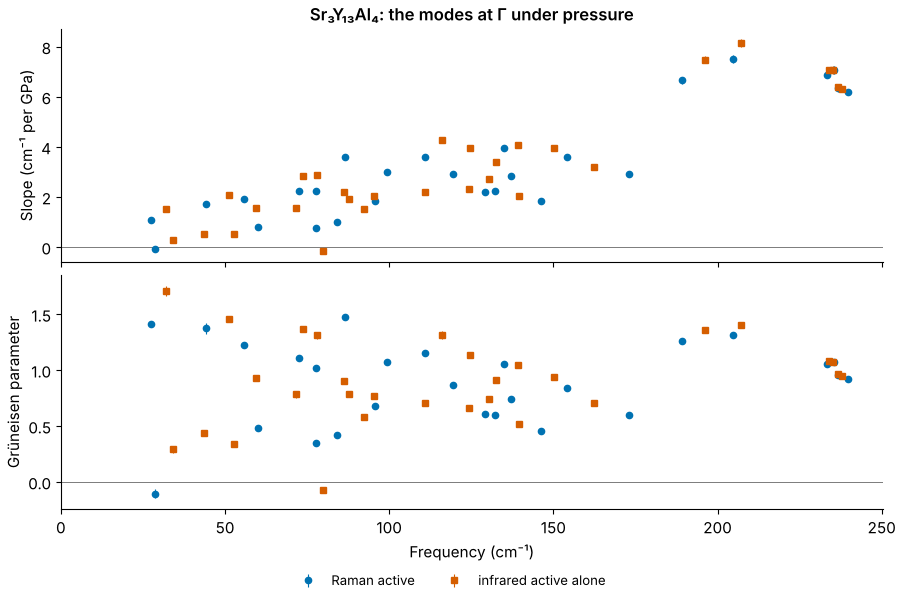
The slope with pressure (top) and the Grüneisen parameter (bottom) of each mode at Γ of ordering F1-1 (C2/m). An error bar is half the difference between the slopes from squeezing and from stretching.

The error bars are numerical, and rounded up. They leave out the functional's own error, which is usually the larger, and all effects of temperature.


```
Our DFT code, r²SCAN+rVV10, the stress and forces of a strained cell: 20 atoms (C2/m at rest), 11×6×2 k-points, 500 eV, 8 s (median of 12 runs) on one NVIDIA H100 GPU
Our DFT code, r²SCAN+rVV10, the forces in the squeezed cell: 20 atoms (C2/m at rest), 10×6×2 k-points, 500 eV, 4 s (median of 41 runs) on one NVIDIA H100 GPU
Our DFT code, r²SCAN+rVV10, the forces in the stretched cell: 20 atoms (C2/m at rest), 10×6×2 k-points, 500 eV, 5 s (median of 41 runs) on one NVIDIA H100 GPU
```

## Thermal expansion and heat capacity of polymorph F1

The phonons here are calculated in the learned interatomic potential that was used for the structure search.

A harmonic crystal doesn't expand. A real one does because its frequencies change with strain, so that straining it can lower the phonons' free energy at the cost of some elastic energy. Two routes are taken. The first expands to first order about the static structure, which gives every direction. The second finds the least of the free energy over several volumes, which also gives the bulk modulus against temperature, but it keeps the static shape of the cell at each volume. Neither includes the change of frequency that the phonons' own amplitudes bring.

Polymorph F1 is an ensemble of orderings. The values are for ordering F1-1 (C2/m, 20 atoms) and ordering F1-6 (P1, 60 atoms), which stand for 95% and 5% of its weight at 300 K, each for itself and for any uncalculated orderings that are assigned to it. Its values are their averages with those weights, scaled to add up to one, at every temperature, and a spread is their weighted standard deviation. Each is a periodic ordering, so disorder within a crystal isn't included.

### Ordering F1-1

The ordering (C2/m, 20 atoms) was taken from DFT and relaxed again in the learned potential, since phonons need a structure at rest in the forces that are used. Its volume went from 31.748 to 31.297 Å³ per atom, a change of −1.4%, and the furthest that an atom moved within the cell was 0.052 Å. The conventional cell is then a = 12.526, b = 3.760 and c = 26.720 Å, with α = 90.0°, β = 95.8° and γ = 90.0°.

The force constants come from moving each of the 20 atoms of the primitive cell by ±0.02 Å along three axes, in a supercell of 1200 atoms whose shortest repeat is 36.1 Å. On a mesh of 22×12×2 wave vectors, which avoids Γ, the frequencies reach 7.89 THz and average 3.87 THz. The lowest is 0.26 THz, so none is imaginary.

The mesh's modes are spread as follows, per atom of the crystal. Each mode is divided among the elements by their shares of its kinetic energy.

| Frequency (THz) | All | Al | Sr | Y |
| --- | --- | --- | --- | --- |
| 0.00 to 0.26 | 0.0002 | 0.0000 | 0.0000 | 0.0001 |
| 0.26 to 0.53 | 0.0044 | 0.0002 | 0.0020 | 0.0022 |
| 0.53 to 0.79 | 0.0085 | 0.0004 | 0.0033 | 0.0048 |
| 0.79 to 1.05 | 0.0407 | 0.0009 | 0.0284 | 0.0114 |
| 1.05 to 1.32 | 0.0489 | 0.0017 | 0.0274 | 0.0198 |
| 1.32 to 1.58 | 0.0644 | 0.0035 | 0.0200 | 0.0409 |
| 1.58 to 1.84 | 0.1129 | 0.0060 | 0.0354 | 0.0715 |
| 1.84 to 2.10 | 0.1411 | 0.0071 | 0.0430 | 0.0910 |
| 2.10 to 2.37 | 0.2133 | 0.0111 | 0.0538 | 0.1483 |
| 2.37 to 2.63 | 0.1892 | 0.0114 | 0.0358 | 0.1420 |
| 2.63 to 2.89 | 0.1903 | 0.0103 | 0.0308 | 0.1493 |
| 2.89 to 3.16 | 0.2070 | 0.0091 | 0.0362 | 0.1617 |
| 3.16 to 3.42 | 0.2282 | 0.0085 | 0.0343 | 0.1855 |
| 3.42 to 3.68 | 0.2284 | 0.0076 | 0.0425 | 0.1783 |
| 3.68 to 3.95 | 0.1674 | 0.0045 | 0.0350 | 0.1279 |
| 3.95 to 4.21 | 0.1697 | 0.0042 | 0.0140 | 0.1515 |
| 4.21 to 4.47 | 0.1424 | 0.0021 | 0.0055 | 0.1348 |
| 4.47 to 4.73 | 0.0663 | 0.0010 | 0.0016 | 0.0636 |
| 4.73 to 5.00 | 0.0877 | 0.0016 | 0.0007 | 0.0853 |
| 5.00 to 5.26 | 0.0708 | 0.0007 | 0.0002 | 0.0699 |
| 5.26 to 5.52 | 0.0218 | 0.0035 | 0.0001 | 0.0182 |
| 5.52 to 5.79 | 0.0498 | 0.0442 | 0.0000 | 0.0056 |
| 5.79 to 6.05 | 0.0466 | 0.0393 | 0.0000 | 0.0073 |
| 6.05 to 6.31 | 0.1000 | 0.0828 | 0.0000 | 0.0171 |
| 6.84 to 7.10 | 0.0655 | 0.0586 | 0.0000 | 0.0069 |
| 7.10 to 7.37 | 0.1663 | 0.1397 | 0.0000 | 0.0266 |
| 7.37 to 7.63 | 0.1235 | 0.1030 | 0.0000 | 0.0205 |
| 7.63 to 7.89 | 0.0447 | 0.0368 | 0.0000 | 0.0079 |

#### Heat capacity and entropy

With x = hν/kT, a mode adds k·x²eˣ/(eˣ − 1)² to the heat capacity, k[x/(eˣ − 1) − ln(1 − e⁻ˣ)] to the entropy, and hν/2 + kT ln(1 − e⁻ˣ) to the free energy. These are averaged over the mesh, and given per atom. The mean square frequency is 18.16 THz², which corresponds to a Debye temperature of (h/k)·√(5⟨ν²⟩/3) = 264 K.

| T (K) | Free energy (meV) | Energy (meV) | Entropy (k) | Cv (k) | Cv (J/(g K)) |
| --- | --- | --- | --- | --- | --- |
| 0 | 23.98 | 23.98 | 0.0000 | 0.0000 | 0.0000 |
| 30 | 23.82 | 24.42 | 0.2332 | 0.5733 | 0.0625 |
| 40 | 23.52 | 25.07 | 0.4491 | 0.9424 | 0.1027 |
| 50 | 23.03 | 26.03 | 0.6958 | 1.2724 | 0.1386 |
| 75 | 20.84 | 29.47 | 1.3356 | 1.8748 | 0.2042 |
| 100 | 17.31 | 33.94 | 1.9291 | 2.2380 | 0.2438 |
| 125 | 12.58 | 39.02 | 2.4543 | 2.4603 | 0.2680 |
| 150 | 6.78 | 44.48 | 2.9163 | 2.6018 | 0.2834 |
| 200 | −7.51 | 56.08 | 3.6894 | 2.7611 | 0.3008 |
| 250 | −24.80 | 68.16 | 4.3152 | 2.8422 | 0.3096 |
| 300 | −44.55 | 80.52 | 4.8378 | 2.8885 | 0.3146 |
| 350 | −66.38 | 93.03 | 5.2854 | 2.9172 | 0.3178 |
| 400 | −90.01 | 105.64 | 5.6763 | 2.9361 | 0.3198 |
| 450 | −115.23 | 118.32 | 6.0229 | 2.9493 | 0.3213 |
| 500 | −141.86 | 131.05 | 6.3342 | 2.9588 | 0.3223 |
| 600 | −198.85 | 156.61 | 6.8748 | 2.9713 | 0.3237 |
| 700 | −260.12 | 182.25 | 7.3334 | 2.9788 | 0.3245 |
| 800 | −325.06 | 207.94 | 7.7316 | 2.9838 | 0.3250 |
| 900 | −393.23 | 233.67 | 8.0832 | 2.9871 | 0.3254 |
| 1000 | −464.27 | 259.42 | 8.3981 | 2.9896 | 0.3257 |

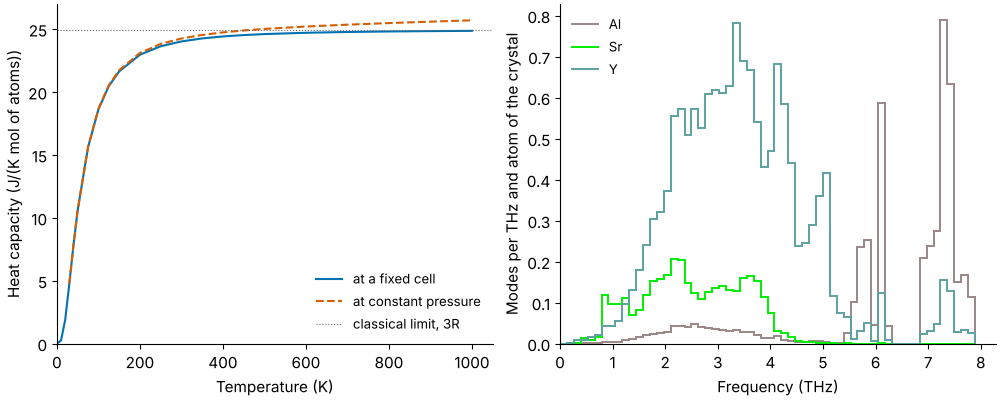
The lattice's heat capacity in ordering F1-1 (left), and the density of the phonons from which it comes, divided among the elements by their shares of each mode's kinetic energy (right).

#### Stiffness

The cell was strained by ±0.6% in each of the six Voigt directions, with shears as engineering strains, and its atoms were relaxed each time. x, y and z are the Cartesian axes in which the conventional cell's unit vectors are a = (1.000, 0.000, 0.000), b = (0.000, 1.000, 0.000), c = (−0.102, 0.000, 0.995). Stresses are in GPa, and positive in tension.

| Strain | xx | yy | zz | yz | xz | xy | Energy (meV/atom) | Largest shift (Å) |
| --- | --- | --- | --- | --- | --- | --- | --- | --- |
| +xx | 0.446 | 0.169 | 0.112 | 0.000 | −0.030 | 0.000 | 0.265 | 0.013 |
| −xx | −0.457 | −0.174 | −0.117 | 0.000 | 0.032 | 0.000 | 0.268 | 0.013 |
| +yy | 0.171 | 0.406 | 0.132 | 0.000 | −0.020 | 0.000 | 0.240 | 0.011 |
| −yy | −0.172 | −0.423 | −0.135 | 0.000 | 0.020 | 0.000 | 0.246 | 0.011 |
| +zz | 0.115 | 0.131 | 0.340 | 0.000 | 0.038 | 0.000 | 0.201 | 0.024 |
| −zz | −0.115 | −0.136 | −0.352 | 0.000 | −0.040 | 0.000 | 0.206 | 0.024 |
| +yz | 0.000 | 0.000 | −0.002 | 0.122 | 0.000 | −0.029 | 0.072 | 0.033 |
| −yz | −0.001 | 0.000 | −0.002 | −0.122 | 0.000 | 0.029 | 0.072 | 0.033 |
| +xz | −0.033 | −0.020 | 0.039 | 0.000 | 0.158 | 0.000 | 0.093 | 0.015 |
| −xz | 0.030 | 0.020 | −0.039 | 0.000 | −0.158 | 0.000 | 0.093 | 0.015 |
| +xy | −0.002 | −0.001 | −0.001 | −0.029 | 0.001 | 0.227 | 0.133 | 0.006 |
| −xy | −0.002 | −0.001 | −0.001 | 0.029 | 0.001 | −0.227 | 0.133 | 0.006 |

Each column of the stiffness is the difference between two such stresses over 0.012. So C₁₁ = (0.446 − (−0.457))/0.012 = 75.3 GPa. Making the matrix symmetric and giving it the relaxed structure's symmetry changes no entry by more than 0.1 GPa.

| C (GPa) | xx | yy | zz | yz | xz | xy |
| --- | --- | --- | --- | --- | --- | --- |
| xx | 75.3 | 28.6 | 19.1 | 0.0 | −5.2 | 0.0 |
| yy | 28.6 | 69.0 | 22.3 | 0.0 | −3.3 | 0.0 |
| zz | 19.1 | 22.3 | 57.7 | 0.0 | 6.5 | 0.0 |
| yz | 0.0 | 0.0 | 0.0 | 20.4 | 0.0 | −4.8 |
| xz | −5.2 | −3.3 | 6.5 | 0.0 | 26.4 | 0.0 |
| xy | 0.0 | 0.0 | 0.0 | −4.8 | 0.0 | 37.8 |

Its least eigenvalue is 19.1 GPa, so it resists every strain. Its inverse is the compliance S, and one over the sum of S's upper left nine entries is the static bulk modulus under even pressure, 37.1 GPa.

#### Grüneisen parameters

The force constants were calculated again in each of the twelve strained cells. A mode with eigenvector e and angular frequency ω then has γᵢ = −⟨e|∂D/∂εᵢ|e⟩/(2ω²) = −∂ln ω/∂εᵢ, where D is the dynamical matrix, and its volume parameter is the mean of γ along x, y and z. The optical modes at Γ are these. Each tensor is given the relaxed structure's symmetry, since a supercell can have less. Modes within 0.005 THz share their mean.

| Mode | THz | Mostly | γ xx | γ yy | γ zz | γ volume |
| --- | --- | --- | --- | --- | --- | --- |
| 4 | 0.86 | Y 74% | 0.68 | 0.26 | 1.95 | 0.96 |
| 5 | 0.88 | Y 88% | 1.23 | 0.25 | 0.13 | 0.54 |
| 6 | 0.96 | Sr 85% | 0.87 | −1.41 | 1.36 | 0.28 |
| 7 | 1.02 | Sr 52% | 1.55 | −0.35 | −0.14 | 0.35 |
| 8 | 1.35 | Sr 63% | 1.25 | −0.83 | 1.42 | 0.61 |
| 9 | 1.36 | Y 84% | −0.11 | 0.95 | 2.53 | 1.12 |
| 10 | 1.60 | Sr 53% | 0.21 | 0.37 | 1.51 | 0.70 |
| 11 | 1.66 | Y 60% | 1.77 | −0.10 | 0.06 | 0.58 |
| 12 | 1.74 | Sr 69% | 1.17 | −0.40 | 2.83 | 1.20 |
| 13 | 1.85 | Y 69% | 0.95 | −0.18 | 1.60 | 0.79 |
| 14 | 1.89 | Y 83% | 2.11 | −0.13 | 0.72 | 0.90 |
| 15 | 2.19 | Y 94% | 0.77 | 0.67 | 1.31 | 0.92 |
| 16 | 2.20 | Y 99% | 0.79 | 1.50 | 0.69 | 0.99 |
| 17 | 2.33 | Sr 64% | 0.42 | −0.44 | 0.98 | 0.32 |
| 18 | 2.35 | Y 99% | 0.66 | 1.42 | 1.42 | 1.17 |
| 19 | 2.42 | Y 95% | 0.70 | 1.26 | 0.89 | 0.95 |
| 20 | 2.45 | Sr 54% | 1.77 | 0.10 | 0.20 | 0.69 |
| 21 | 2.45 | Y 79% | 0.43 | −2.77 | 1.85 | −0.16 |
| 22 | 2.58 | Y 66% | 1.18 | −1.14 | 1.40 | 0.48 |
| 23 | 2.61 | Y 94% | 0.76 | 0.84 | 1.11 | 0.90 |
| 24 | 2.69 | Y 70% | 0.78 | 0.29 | 1.44 | 0.84 |
| 25 | 2.69 | Y 55% | 0.78 | 0.29 | 1.44 | 0.84 |
| 26 | 2.84 | Y 95% | 1.32 | 0.48 | 0.82 | 0.87 |
| 27 | 2.87 | Y 92% | 0.57 | 0.39 | 0.99 | 0.65 |
| 28 | 2.96 | Y 77% | 1.28 | 0.13 | 0.53 | 0.65 |
| 29 | 3.02 | Y 87% | 1.13 | 0.62 | 1.55 | 1.10 |
| 30 | 3.41 | Y 81% | 1.26 | 0.41 | 1.51 | 1.06 |
| 31 | 3.44 | Y 87% | 0.80 | 0.52 | 1.25 | 0.86 |
| 32 | 3.50 | Sr 54% | 1.62 | 0.51 | 1.39 | 1.18 |
| 33 | 3.71 | Y 72% | 0.72 | 0.61 | 1.87 | 1.07 |
| 34 | 3.75 | Y 62% | 1.54 | 0.41 | 1.55 | 1.17 |
| 35 | 3.78 | Y 99% | 1.10 | 0.69 | 0.56 | 0.78 |
| 36 | 3.93 | Y 87% | 0.27 | 0.03 | 1.95 | 0.75 |
| 37 | 3.96 | Y 93% | 1.02 | 0.32 | 0.93 | 0.76 |
| 38 | 4.00 | Y 99% | 0.95 | 0.58 | 0.70 | 0.74 |
| 39 | 4.04 | Y 96% | 2.24 | 0.60 | 0.46 | 1.10 |
| 40 | 4.06 | Y 93% | 1.83 | 0.50 | 0.63 | 0.99 |
| 41 | 4.16 | Y 94% | 2.23 | 0.30 | 0.73 | 1.09 |
| 42 | 4.18 | Y 95% | 1.27 | 0.53 | 0.89 | 0.90 |
| 43 | 4.26 | Y 99% | 0.86 | 0.49 | 0.57 | 0.64 |
| 44 | 4.47 | Y 100% | 0.78 | 0.41 | 0.51 | 0.57 |
| 45 | 4.62 | Y 99% | 2.31 | 0.37 | 0.79 | 1.16 |
| 46 | 4.77 | Y 95% | 1.14 | 0.22 | 1.31 | 0.89 |
| 47 | 5.11 | Y 97% | 0.51 | 0.15 | 1.35 | 0.67 |
| 48 | 5.41 | Y 99% | 0.42 | 0.23 | 1.21 | 0.62 |
| 49 | 5.49 | Al 91% | 0.45 | 1.26 | 2.29 | 1.34 |
| 50 | 5.76 | Al 80% | 0.57 | 1.24 | 2.13 | 1.31 |
| 51 | 6.10 | Al 77% | 0.61 | 1.25 | 1.54 | 1.13 |
| 52 | 6.15 | Al 73% | 0.60 | 1.31 | 1.78 | 1.23 |
| 53 | 6.91 | Al 92% | 1.39 | 1.38 | 0.78 | 1.18 |
| 54 | 6.93 | Al 92% | 1.35 | 1.41 | 0.82 | 1.19 |
| 55 | 6.95 | Al 92% | 1.38 | 1.40 | 0.80 | 1.20 |
| 56 | 6.96 | Al 91% | 1.36 | 1.44 | 0.85 | 1.21 |
| 57 | 7.19 | Al 83% | 1.44 | 1.93 | 0.16 | 1.18 |
| 58 | 7.19 | Al 83% | 1.44 | 1.93 | 0.16 | 1.18 |
| 59 | 7.29 | Al 83% | 1.71 | 1.96 | 0.36 | 1.34 |
| 60 | 7.32 | Al 81% | 1.63 | 1.88 | 0.28 | 1.26 |

Over the whole mesh, with the branches numbered by frequency at each wave vector:

| Branch | Range (THz) | Mean γ | Its standard deviation | Heat capacity at 300 K (k) | Mostly |
| --- | --- | --- | --- | --- | --- |
| 1 | 0.26 to 1.22 | 0.87 | 0.65 | 0.998 | Sr 82% |
| 2 | 0.30 to 1.73 | 0.98 | 0.51 | 0.996 | Y 66% |
| 3 | 0.48 to 1.83 | 0.78 | 0.28 | 0.995 | Y 62% |
| 4 | 0.70 to 2.01 | 0.81 | 0.23 | 0.994 | Y 54% |
| 5 | 0.77 to 2.14 | 0.78 | 0.22 | 0.994 | Y 63% |
| 6 | 1.02 to 2.19 | 0.73 | 0.20 | 0.993 | Y 62% |
| 7 | 1.08 to 2.24 | 0.80 | 0.18 | 0.992 | Y 63% |
| 8 | 1.18 to 2.32 | 0.79 | 0.20 | 0.991 | Y 65% |
| 9 | 1.41 to 2.40 | 0.81 | 0.19 | 0.991 | Y 65% |
| 10 | 1.52 to 2.58 | 0.81 | 0.15 | 0.990 | Y 69% |
| 11 | 1.68 to 2.65 | 0.81 | 0.12 | 0.989 | Y 71% |
| 12 | 1.79 to 2.71 | 0.80 | 0.18 | 0.988 | Y 74% |
| 13 | 1.89 to 2.75 | 0.80 | 0.17 | 0.988 | Y 74% |
| 14 | 1.96 to 2.83 | 0.76 | 0.14 | 0.987 | Y 77% |
| 15 | 2.12 to 2.88 | 0.82 | 0.15 | 0.986 | Y 79% |
| 16 | 2.20 to 2.92 | 0.81 | 0.14 | 0.986 | Y 80% |
| 17 | 2.23 to 2.98 | 0.81 | 0.14 | 0.985 | Y 80% |
| 18 | 2.33 to 3.01 | 0.85 | 0.12 | 0.984 | Y 80% |
| 19 | 2.36 to 3.13 | 0.83 | 0.16 | 0.984 | Y 77% |
| 20 | 2.42 to 3.16 | 0.83 | 0.17 | 0.983 | Y 76% |
| 21 | 2.47 to 3.20 | 0.84 | 0.18 | 0.982 | Y 77% |
| 22 | 2.53 to 3.27 | 0.89 | 0.14 | 0.982 | Y 76% |
| 23 | 2.55 to 3.33 | 0.93 | 0.15 | 0.981 | Y 75% |
| 24 | 2.64 to 3.41 | 0.97 | 0.13 | 0.980 | Y 76% |
| 25 | 2.78 to 3.47 | 1.00 | 0.13 | 0.979 | Y 79% |
| 26 | 2.79 to 3.51 | 1.04 | 0.13 | 0.978 | Y 77% |
| 27 | 2.86 to 3.56 | 1.07 | 0.15 | 0.978 | Y 78% |
| 28 | 2.98 to 3.58 | 1.09 | 0.15 | 0.977 | Y 81% |
| 29 | 3.03 to 3.63 | 1.03 | 0.16 | 0.976 | Y 81% |
| 30 | 3.16 to 3.66 | 1.05 | 0.16 | 0.975 | Y 81% |
| 31 | 3.24 to 3.72 | 1.04 | 0.18 | 0.975 | Y 82% |
| 32 | 3.26 to 3.76 | 1.05 | 0.13 | 0.974 | Y 76% |
| 33 | 3.30 to 3.82 | 1.05 | 0.13 | 0.973 | Y 70% |
| 34 | 3.37 to 3.94 | 1.03 | 0.12 | 0.972 | Y 64% |
| 35 | 3.47 to 3.98 | 1.00 | 0.12 | 0.971 | Y 68% |
| 36 | 3.60 to 4.10 | 1.08 | 0.12 | 0.969 | Y 81% |
| 37 | 3.62 to 4.22 | 1.02 | 0.13 | 0.968 | Y 89% |
| 38 | 3.71 to 4.23 | 1.02 | 0.11 | 0.967 | Y 91% |
| 39 | 3.73 to 4.30 | 1.03 | 0.08 | 0.965 | Y 93% |
| 40 | 3.77 to 4.35 | 1.03 | 0.09 | 0.964 | Y 94% |
| 41 | 3.98 to 4.38 | 1.01 | 0.10 | 0.963 | Y 94% |
| 42 | 4.04 to 4.49 | 1.01 | 0.09 | 0.962 | Y 96% |
| 43 | 4.06 to 4.62 | 0.90 | 0.12 | 0.959 | Y 96% |
| 44 | 4.35 to 4.70 | 0.85 | 0.10 | 0.957 | Y 96% |
| 45 | 4.39 to 4.88 | 0.90 | 0.09 | 0.954 | Y 96% |
| 46 | 4.77 to 5.00 | 0.79 | 0.07 | 0.950 | Y 98% |
| 47 | 4.89 to 5.15 | 0.77 | 0.10 | 0.947 | Y 98% |
| 48 | 5.04 to 5.45 | 0.77 | 0.14 | 0.944 | Y 99% |
| 49 | 5.49 to 5.79 | 1.39 | 0.05 | 0.934 | Al 90% |
| 50 | 5.77 to 5.93 | 1.36 | 0.06 | 0.930 | Al 84% |
| 51 | 6.05 to 6.17 | 1.06 | 0.04 | 0.924 | Al 84% |
| 52 | 6.06 to 6.20 | 1.10 | 0.06 | 0.924 | Al 82% |
| 53 | 6.91 to 7.34 | 1.16 | 0.03 | 0.897 | Al 87% |
| 54 | 6.92 to 7.34 | 1.17 | 0.02 | 0.897 | Al 87% |
| 55 | 6.94 to 7.46 | 1.19 | 0.06 | 0.895 | Al 87% |
| 56 | 6.94 to 7.47 | 1.20 | 0.06 | 0.895 | Al 86% |
| 57 | 7.19 to 7.66 | 1.13 | 0.09 | 0.891 | Al 84% |
| 58 | 7.20 to 7.75 | 1.11 | 0.08 | 0.890 | Al 83% |
| 59 | 7.29 to 7.85 | 1.18 | 0.13 | 0.888 | Al 82% |
| 60 | 7.32 to 7.89 | 1.16 | 0.09 | 0.887 | Al 81% |

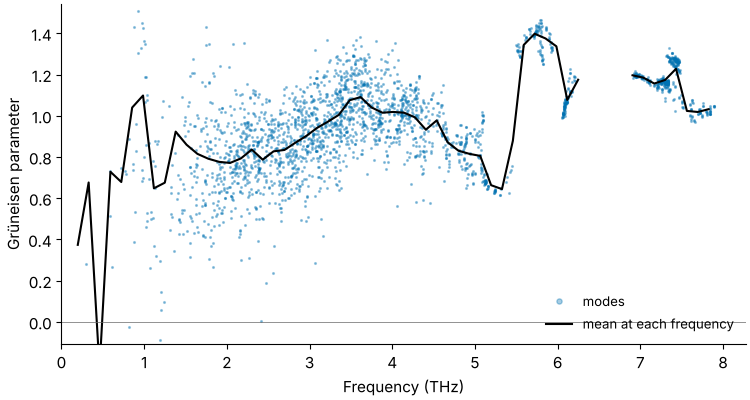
The volume Grüneisen parameters of 2,500 modes of ordering F1-1 picked at random from the mesh, of which 17 lie outside the plot. A positive one softens as the crystal swells. Modes with a negative one hold 0.2% of the heat capacity at 300 K.

#### Expansion to first order

Warming at a fixed cell builds up a thermal pressure, positive in compression, whose slope with temperature is Σ c·γᵢ/V over the modes, where c is a mode's heat capacity. Letting the cell yield turns that into α = S·Σ c·γ/V. At 300 K, Cv = 2.8885 k per atom and V = 31.297 Å³ per atom, so Cv/V = 1.2743 MPa/K.

| Direction | γ, weighted by heat capacity | Thermal pressure's slope (MPa/K) | α (10⁻⁶/K) |
| --- | --- | --- | --- |
| xx | 0.906 | 1.154 | 7.84 |
| yy | 1.088 | 1.386 | 13.65 |
| zz | 0.881 | 1.122 | 10.85 |
| yz | 0.000 | 0.000 | 0.00 |
| xz | 0.125 | 0.159 | 6.61 |
| xy | 0.000 | 0.000 | 0.00 |

The first three add up to a volume coefficient of 32.3×10⁻⁶/K, and the shears are engineering strains. The tensor's principal values are 5.7, 13.0, 13.6×10⁻⁶/K. Zero-point motion alone swells the static cell by 0.33% in volume. The heat capacity at constant pressure adds T·V·α·C·α, which is 0.0280 k per atom at 300 K.

| T (K) | γ = αBV/Cv | α along a (10⁻⁶/K) | along b | along c | α volume | Volume over the static one (%) | Cp (J/(K mol of atoms)) |
| --- | --- | --- | --- | --- | --- | --- | --- |
| 30 | 0.866 | 0.13 | 3.08 | 2.53 | 5.90 | 0.331 | 4.768 |
| 40 | 0.878 | 1.11 | 4.77 | 3.72 | 9.82 | 0.339 | 7.839 |
| 50 | 0.890 | 2.14 | 6.16 | 4.85 | 13.45 | 0.351 | 10.586 |
| 75 | 0.912 | 4.18 | 8.73 | 6.96 | 20.30 | 0.394 | 15.611 |
| 100 | 0.924 | 5.46 | 10.39 | 8.17 | 24.55 | 0.450 | 18.652 |
| 125 | 0.931 | 6.26 | 11.46 | 8.88 | 27.19 | 0.515 | 20.524 |
| 150 | 0.935 | 6.78 | 12.17 | 9.31 | 28.88 | 0.586 | 21.726 |
| 200 | 0.939 | 7.36 | 12.98 | 9.79 | 30.80 | 0.735 | 23.098 |
| 250 | 0.942 | 7.67 | 13.40 | 10.02 | 31.78 | 0.892 | 23.819 |
| 300 | 0.943 | 7.84 | 13.65 | 10.15 | 32.34 | 1.052 | 24.249 |
| 350 | 0.944 | 7.95 | 13.80 | 10.23 | 32.69 | 1.215 | 24.532 |
| 400 | 0.944 | 8.02 | 13.90 | 10.29 | 32.91 | 1.379 | 24.734 |
| 450 | 0.944 | 8.07 | 13.97 | 10.32 | 33.07 | 1.544 | 24.887 |
| 500 | 0.945 | 8.10 | 14.02 | 10.35 | 33.19 | 1.710 | 25.010 |
| 600 | 0.945 | 8.15 | 14.09 | 10.38 | 33.34 | 2.042 | 25.200 |
| 700 | 0.945 | 8.18 | 14.13 | 10.40 | 33.43 | 2.376 | 25.348 |
| 800 | 0.945 | 8.20 | 14.16 | 10.42 | 33.49 | 2.711 | 25.475 |
| 900 | 0.945 | 8.21 | 14.17 | 10.43 | 33.53 | 3.046 | 25.588 |
| 1000 | 0.945 | 8.22 | 14.19 | 10.43 | 33.56 | 3.382 | 25.693 |

Under 30 K the mesh is too coarse for the few modes that count.

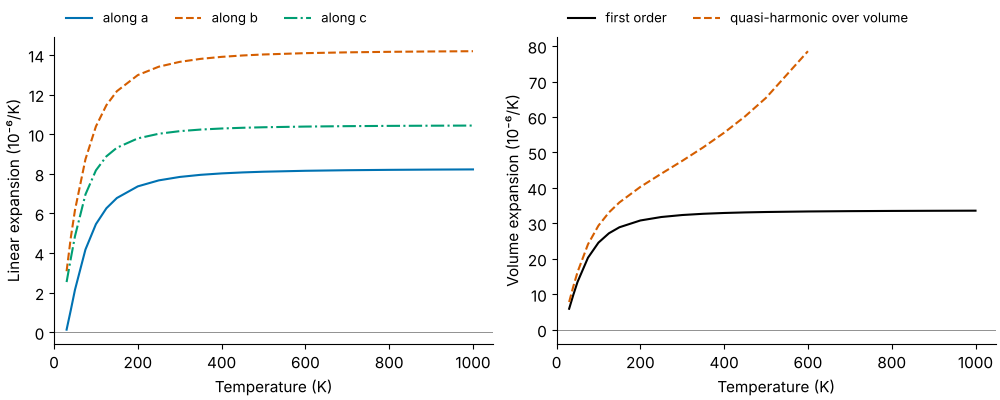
The coefficients of thermal expansion of ordering F1-1, along the conventional cell's axes to first order (left) and of its volume (right). The quasi-harmonic curve ends where its least free energy leaves the volumes in the fit, or at 1,000 K.

#### The quasi-harmonic approximation over volume

At each of these volumes the cell's shape and the atoms were relaxed in the static potential, and the phonons were calculated again. Energies are in meV per atom, the static one being measured from the static minimum.

| Change (%) | Volume (Å³/atom) | Static energy | Static pressure (GPa) | Lowest mode (THz) | Mean (THz) | Phonons' free energy at 0 K | 300 K | 600 K | 900 K | In the fit |
| --- | --- | --- | --- | --- | --- | --- | --- | --- | --- | --- |
| −3.5 | 30.201 | 4.66 | 1.399 | 0.26 | 3.997 | 24.80 | −41.94 | −193.80 | −385.70 | no |
| −2.0 | 30.671 | 1.49 | 0.774 | 0.26 | 3.939 | 24.44 | −43.09 | −196.02 | −389.02 | yes |
| −1.0 | 30.984 | 0.37 | 0.379 | 0.26 | 3.902 | 24.21 | −43.82 | −197.43 | −391.12 | yes |
| 0.0 | 31.297 | 0.00 | 0.000 | 0.26 | 3.865 | 23.98 | −44.55 | −198.85 | −393.23 | yes |
| 1.0 | 31.609 | 0.36 | −0.364 | 0.26 | 3.826 | 23.73 | −45.35 | −200.40 | −395.56 | yes |
| 2.0 | 31.922 | 1.41 | −0.714 | 0.25 | 3.788 | 23.50 | −46.14 | −201.95 | −397.86 | yes |
| 3.5 | 32.392 | 4.25 | −1.213 | 0.10 | 3.719 | 23.07 | −47.90 | −205.39 | −403.01 | yes |
| 5.0 | 32.861 | 8.45 | −1.641 | 0.63i | 3.644 | 22.63 | −48.12 | −204.75 | −401.14 | no |
| 7.0 | 33.487 | 15.79 | −2.104 | 0.77i | 3.580 | 22.25 | −48.94 | −206.03 | −402.78 | no |
| 9.5 | 34.270 | 27.48 | −2.677 | 0.34i | 3.518 | 21.83 | −52.01 | −213.04 | −414.10 | no |

Modes that are imaginary or under 0.1 THz are left out of the sums, and take their entropy with them. So the fit uses the longest run of volumes round the static one in which a real lowest mode keeps a third of its frequency, the share that is left out changes by under 0.05%, the cell relaxed, and the results lie on smooth curves.

The static energy is fitted by a third-order Birch–Murnaghan curve, which gives the calculated pressures within 0.01 GPa, and the phonons' free energy by a parabola, which misses it at 300 K by at most 0.120 meV per atom. Their sum F is least at the equilibrium volume. There B = V·∂²F/∂V², α = (∂s/∂V)/B with s the entropy, and Cp = Cv + T·V·B·α².

| T (K) | Volume (Å³/atom) | B (GPa) | α volume (10⁻⁶/K) | The same to first order | Cp (J/(K mol of atoms)) |
| --- | --- | --- | --- | --- | --- |
| 0 | 31.4013 | 36.2 | 0.0 | 0.0 | 0.000 |
| 50 | 31.4112 | 35.7 | 16.2 | 13.4 | 10.630 |
| 75 | 31.4275 | 35.3 | 24.1 | 20.3 | 15.663 |
| 100 | 31.4486 | 34.8 | 29.4 | 24.6 | 18.709 |
| 125 | 31.4732 | 34.3 | 33.1 | 27.2 | 20.586 |
| 150 | 31.5003 | 33.8 | 35.9 | 28.9 | 21.794 |
| 200 | 31.5605 | 32.7 | 40.3 | 30.8 | 23.190 |
| 250 | 31.6272 | 31.6 | 44.0 | 31.8 | 23.950 |
| 300 | 31.6995 | 30.5 | 47.6 | 32.3 | 24.436 |
| 350 | 31.7783 | 29.3 | 51.4 | 32.7 | 24.795 |
| 400 | 31.8635 | 28.1 | 55.6 | 32.9 | 25.099 |
| 450 | 31.9556 | 26.9 | 60.2 | 33.1 | 25.384 |
| 500 | 32.0558 | 25.7 | 65.4 | 33.2 | 25.678 |
| 600 | 32.2865 | 23.1 | 78.5 | 33.3 | 26.381 |

By 700 K the least free energy has left the volumes in the fit, and no value is given.

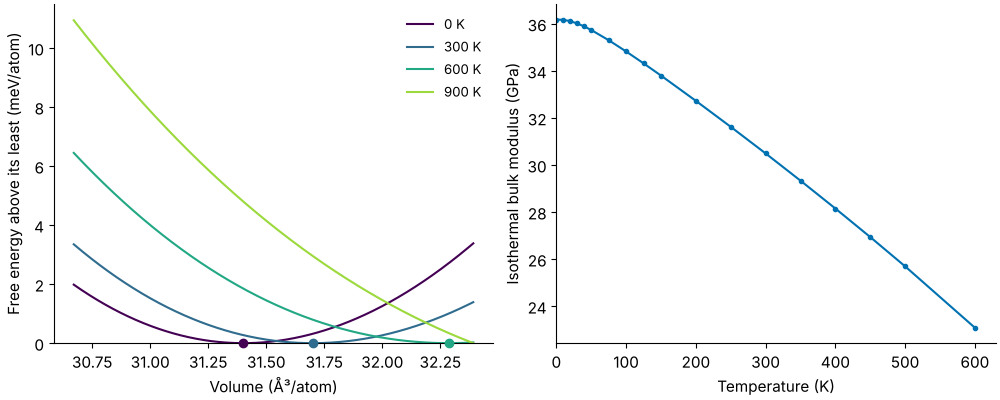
The fitted quasi-harmonic free energy of ordering F1-1 against volume, each curve measured from its own lowest value, with a dot on each minimum that lies inside the range (left). The bulk modulus is the curvature at the minimum (right).

#### Error bars

The first-order calculation was repeated with a supercell of 640 atoms, a mesh of 16×10×2 and strains of ±1.0%. Its lowest mode is 0.28 THz. At 300 K the two runs give the following.

| Run | α along a (10⁻⁶/K) | along b | along c | α volume | γ = αBV/Cv | Static B (GPa) | Cp (J/(K mol of atoms)) | Entropy (J/(K mol of atoms)) |
| --- | --- | --- | --- | --- | --- | --- | --- | --- |
| Main | 7.84 | 13.65 | 10.15 | 32.34 | 0.94 | 37.15 | 24.25 | 40.22 |
| Repeated | 7.75 | 13.82 | 9.68 | 31.98 | 0.93 | 37.14 | 24.25 | 40.22 |

The fit over volume was repeated without an outer volume.

| Fit | B (GPa) | α volume (10⁻⁶/K) |
| --- | --- | --- |
| All volumes | 30.49 | 47.62 |
| Without the smallest | 28.78 | 49.62 |
| Without the largest | 34.39 | 36.58 |

The potential was tested against r²SCAN+rVV10 in a cell of 20 atoms of ordering F1-1, at rest and with every atom moved at random by about 0.06 Å along each axis, one way and then the opposite way. The part of the forces that changes sign is harmonic, and the part that keeps its sign is anharmonic.

| Part | DFT's rms force (eV/Å) | The potential's over DFT's, by least squares | Rms miss |
| --- | --- | --- | --- |
| Harmonic | 0.2599 | 0.99 | 6% |
| Anharmonic | 0.0250 | 0.97 | 19% |

Scaling each set of constants to match DFT gives a further row. The expansion goes as the cubic constants over the square of the harmonic ones, γ as their plain ratio, B as the harmonic ones, and the entropy as −1.5R times their logarithm.

| Value | Source | Arithmetic | Change |
| --- | --- | --- | --- |
| Volume expansion, first order (10⁻⁶/K) | supercell, mesh and strain | 31.98 − 32.34 | −0.36 |
| Volume expansion, first order (10⁻⁶/K) | the two theories | 47.62 − 32.34 | 15.28 |
| Volume expansion, first order (10⁻⁶/K) | the overall force ratio to DFT | 32.34 × (0.99²/0.97 − 1) | 0.34 |
| Volume expansion, quasi-harmonic over volume (10⁻⁶/K) | the two theories | 32.34 − 47.62 | −15.28 |
| Volume expansion, quasi-harmonic over volume (10⁻⁶/K) | the fit's range | 36.58 − 47.62 | −11.04 |
| Volume expansion, quasi-harmonic over volume (10⁻⁶/K) | the overall force ratio to DFT | 47.62 × (0.99²/0.97 − 1) | 0.50 |
| Grüneisen parameter, αBV/Cv | supercell, mesh and strain | 0.93 − 0.94 | −0.01 |
| Grüneisen parameter, αBV/Cv | the two theories | 15.28 × 0.0292, which is BV/Cv in 10⁶ K | 0.45 |
| Grüneisen parameter, αBV/Cv | the overall force ratio to DFT | 0.94 × (0.99/0.97 − 1) | 0.02 |
| Cp (J/(K mol of atoms)) | supercell, mesh and strain | 24.25 − 24.25 | 0.00 |
| Cp (J/(K mol of atoms)) | the expansion's bar | 2 × 15.29/32.34 × 0.23, which is Cp − Cv | 0.22 |
| Vibrational entropy (J/(K mol of atoms)) | supercell, mesh and strain | 40.22 − 40.22 | 0.00 |
| Vibrational entropy (J/(K mol of atoms)) | the overall force ratio to DFT | 1.5R × ln 0.99 | −0.13 |
| Static bulk modulus (GPa) | supercell, mesh and strain | 37.14 − 37.15 | −0.01 |
| Static bulk modulus (GPa) | the overall force ratio to DFT | 37.15 × (1/0.99 − 1) | 0.38 |
| Bulk modulus, quasi-harmonic over volume (GPa) | the fit's range | 34.39 − 30.49 | 3.90 |
| Bulk modulus, quasi-harmonic over volume (GPa) | the overall force ratio to DFT | 30.49 × (1/0.99 − 1) | 0.31 |

A value's bar is the root of the sum of the squares of its changes, and at least one in the last place that is printed.

### Ordering F1-6

The ordering (P1, 60 atoms) was taken from DFT and relaxed again in the learned potential, since phonons need a structure at rest in the forces that are used. Its volume went from 31.748 to 31.264 Å³ per atom, a change of −1.5%, and the furthest that an atom moved within the cell was 0.069 Å. The conventional cell is then a = 8.432, b = 8.434 and c = 26.659 Å, with α = 85.9°, β = 85.8° and γ = 83.8°.

The force constants come from moving each of the 60 atoms of the primitive cell by ±0.02 Å along three axes, in a supercell of 1320 atoms whose shortest repeat is 36.6 Å. On a mesh of 10×10×4 wave vectors, which avoids Γ, the frequencies reach 7.89 THz and average 3.84 THz. The lowest is 0.18 THz, so none is imaginary.

The mesh's modes are spread as follows, per atom of the crystal. Each mode is divided among the elements by their shares of its kinetic energy.

| Frequency (THz) | All | Al | Sr | Y |
| --- | --- | --- | --- | --- |
| 0.00 to 0.26 | 0.0004 | 0.0000 | 0.0001 | 0.0003 |
| 0.26 to 0.53 | 0.0042 | 0.0002 | 0.0015 | 0.0025 |
| 0.53 to 0.79 | 0.0107 | 0.0004 | 0.0049 | 0.0053 |
| 0.79 to 1.05 | 0.0287 | 0.0009 | 0.0155 | 0.0122 |
| 1.05 to 1.32 | 0.0533 | 0.0018 | 0.0266 | 0.0249 |
| 1.32 to 1.58 | 0.0799 | 0.0039 | 0.0276 | 0.0484 |
| 1.58 to 1.84 | 0.1190 | 0.0063 | 0.0363 | 0.0765 |
| 1.84 to 2.11 | 0.1462 | 0.0076 | 0.0426 | 0.0960 |
| 2.11 to 2.37 | 0.2031 | 0.0115 | 0.0466 | 0.1450 |
| 2.37 to 2.63 | 0.1964 | 0.0113 | 0.0407 | 0.1443 |
| 2.63 to 2.89 | 0.1972 | 0.0102 | 0.0381 | 0.1488 |
| 2.89 to 3.16 | 0.2012 | 0.0092 | 0.0376 | 0.1544 |
| 3.16 to 3.42 | 0.2238 | 0.0082 | 0.0378 | 0.1778 |
| 3.42 to 3.68 | 0.2186 | 0.0075 | 0.0380 | 0.1731 |
| 3.68 to 3.95 | 0.1718 | 0.0046 | 0.0336 | 0.1336 |
| 3.95 to 4.21 | 0.1871 | 0.0043 | 0.0160 | 0.1668 |
| 4.21 to 4.47 | 0.1236 | 0.0018 | 0.0033 | 0.1185 |
| 4.47 to 4.74 | 0.0745 | 0.0012 | 0.0013 | 0.0720 |
| 4.74 to 5.00 | 0.0750 | 0.0013 | 0.0004 | 0.0733 |
| 5.00 to 5.26 | 0.0682 | 0.0005 | 0.0002 | 0.0675 |
| 5.26 to 5.53 | 0.0278 | 0.0100 | 0.0002 | 0.0177 |
| 5.53 to 5.79 | 0.0533 | 0.0466 | 0.0003 | 0.0064 |
| 5.79 to 6.05 | 0.0803 | 0.0673 | 0.0004 | 0.0126 |
| 6.05 to 6.32 | 0.0477 | 0.0386 | 0.0001 | 0.0089 |
| 6.32 to 6.58 | 0.0080 | 0.0068 | 0.0000 | 0.0012 |
| 6.84 to 7.11 | 0.0753 | 0.0668 | 0.0001 | 0.0084 |
| 7.11 to 7.37 | 0.1747 | 0.1461 | 0.0001 | 0.0284 |
| 7.37 to 7.63 | 0.1110 | 0.0928 | 0.0001 | 0.0181 |
| 7.63 to 7.89 | 0.0390 | 0.0319 | 0.0000 | 0.0071 |

#### Heat capacity and entropy

With x = hν/kT, a mode adds k·x²eˣ/(eˣ − 1)² to the heat capacity, k[x/(eˣ − 1) − ln(1 − e⁻ˣ)] to the entropy, and hν/2 + kT ln(1 − e⁻ˣ) to the free energy. These are averaged over the mesh, and given per atom. The mean square frequency is 17.96 THz², which corresponds to a Debye temperature of (h/k)·√(5⟨ν²⟩/3) = 263 K.

| T (K) | Free energy (meV) | Energy (meV) | Entropy (k) | Cv (k) | Cv (J/(g K)) |
| --- | --- | --- | --- | --- | --- |
| 0 | 23.83 | 23.83 | 0.0000 | 0.0000 | 0.0000 |
| 30 | 23.67 | 24.28 | 0.2355 | 0.5815 | 0.0633 |
| 40 | 23.38 | 24.94 | 0.4542 | 0.9526 | 0.1038 |
| 50 | 22.88 | 25.91 | 0.7032 | 1.2830 | 0.1398 |
| 75 | 20.67 | 29.37 | 1.3471 | 1.8838 | 0.2052 |
| 100 | 17.11 | 33.85 | 1.9428 | 2.2449 | 0.2445 |
| 125 | 12.35 | 38.95 | 2.4694 | 2.4655 | 0.2686 |
| 150 | 6.52 | 44.42 | 2.9322 | 2.6058 | 0.2839 |
| 200 | −7.85 | 56.03 | 3.7063 | 2.7636 | 0.3010 |
| 250 | −25.21 | 68.13 | 4.3325 | 2.8439 | 0.3098 |
| 300 | −45.03 | 80.49 | 4.8554 | 2.8897 | 0.3148 |
| 350 | −66.94 | 93.00 | 5.3031 | 2.9181 | 0.3179 |
| 400 | −90.65 | 105.62 | 5.6941 | 2.9368 | 0.3199 |
| 450 | −115.95 | 118.30 | 6.0408 | 2.9499 | 0.3213 |
| 500 | −142.66 | 131.03 | 6.3521 | 2.9592 | 0.3224 |
| 600 | −199.79 | 156.59 | 6.8928 | 2.9716 | 0.3237 |
| 700 | −261.22 | 182.23 | 7.3515 | 2.9791 | 0.3245 |
| 800 | −326.32 | 207.93 | 7.7496 | 2.9839 | 0.3250 |
| 900 | −394.65 | 233.66 | 8.1013 | 2.9873 | 0.3254 |
| 1000 | −465.84 | 259.41 | 8.4162 | 2.9897 | 0.3257 |

#### Stiffness

The cell was strained by ±0.6% in each of the six Voigt directions, with shears as engineering strains, and its atoms were relaxed each time. x, y and z are the Cartesian axes in which the conventional cell's unit vectors are a = (1.000, 0.001, −0.003), b = (0.107, 0.994, −0.003), c = (0.077, 0.066, 0.995). Stresses are in GPa, and positive in tension.

| Strain | xx | yy | zz | yz | xz | xy | Energy (meV/atom) | Largest shift (Å) |
| --- | --- | --- | --- | --- | --- | --- | --- | --- |
| +xx | 0.515 | 0.075 | 0.122 | −0.004 | 0.037 | −0.002 | 0.301 | 0.011 |
| −xx | −0.532 | −0.076 | −0.127 | 0.003 | −0.040 | 0.002 | 0.307 | 0.011 |
| +yy | 0.074 | 0.510 | 0.124 | 0.036 | −0.001 | 0.019 | 0.298 | 0.010 |
| −yy | −0.076 | −0.527 | −0.129 | −0.040 | 0.000 | −0.020 | 0.305 | 0.011 |
| +zz | 0.122 | 0.123 | 0.328 | −0.023 | −0.033 | −0.009 | 0.193 | 0.035 |
| −zz | −0.128 | −0.130 | −0.352 | 0.026 | 0.032 | 0.012 | 0.202 | 0.031 |
| +yz | −0.004 | 0.037 | −0.028 | 0.133 | 0.013 | 0.008 | 0.075 | 0.028 |
| −yz | 0.002 | −0.039 | 0.023 | −0.132 | −0.013 | −0.009 | 0.078 | 0.028 |
| +xz | 0.037 | −0.001 | −0.034 | 0.013 | 0.138 | 0.004 | 0.078 | 0.025 |
| −xz | −0.039 | 0.000 | 0.031 | −0.012 | −0.138 | −0.005 | 0.078 | 0.025 |
| +xy | −0.003 | 0.018 | −0.011 | 0.008 | 0.005 | 0.128 | 0.073 | 0.010 |
| −xy | 0.000 | −0.021 | 0.011 | −0.008 | −0.004 | −0.127 | 0.072 | 0.010 |

Each column of the stiffness is the difference between two such stresses over 0.012. So C₁₁ = (0.515 − (−0.532))/0.012 = 87.2 GPa. Making the matrix symmetric and giving it the relaxed structure's symmetry changes no entry by more than 0.2 GPa.

| C (GPa) | xx | yy | zz | yz | xz | xy |
| --- | --- | --- | --- | --- | --- | --- |
| xx | 87.2 | 12.6 | 20.8 | −0.5 | 6.4 | −0.3 |
| yy | 12.6 | 86.4 | 21.1 | 6.3 | −0.1 | 3.2 |
| zz | 20.8 | 21.1 | 56.7 | −4.2 | −5.5 | −1.8 |
| yz | −0.5 | 6.3 | −4.2 | 22.1 | 2.1 | 1.4 |
| xz | 6.4 | −0.1 | −5.5 | 2.1 | 22.9 | 0.7 |
| xy | −0.3 | 3.2 | −1.8 | 1.4 | 0.7 | 21.3 |

Its least eigenvalue is 19.5 GPa, so it resists every strain. Its inverse is the compliance S, and one over the sum of S's upper left nine entries is the static bulk modulus under even pressure, 36.9 GPa.

#### Grüneisen parameters

The force constants were calculated again in each of the twelve strained cells. A mode with eigenvector e and angular frequency ω then has γᵢ = −⟨e|∂D/∂εᵢ|e⟩/(2ω²) = −∂ln ω/∂εᵢ, where D is the dynamical matrix, and its volume parameter is the mean of γ along x, y and z. The optical modes at Γ are these. Modes within 0.005 THz share their mean.

| Mode | THz | Mostly | γ xx | γ yy | γ zz | γ volume |
| --- | --- | --- | --- | --- | --- | --- |
| 4 | 0.83 | Y 62% | 1.14 | 1.03 | 4.91 | 2.36 |
| 5 | 0.86 | Y 80% | 0.94 | 0.75 | 0.85 | 0.85 |
| 6 | 0.98 | Y 54% | 0.96 | 0.62 | 0.70 | 0.76 |
| 7 | 1.03 | Sr 68% | 0.47 | 0.36 | 3.42 | 1.41 |
| 8 | 1.19 | Sr 76% | 0.74 | −0.03 | 7.19 | 2.63 |
| 9 | 1.24 | Sr 65% | 0.43 | 0.71 | 8.20 | 3.11 |
| 10 | 1.34 | Y 59% | 0.65 | 0.77 | 4.40 | 1.94 |
| 11 | 1.45 | Sr 62% | 0.83 | 0.45 | 3.66 | 1.65 |
| 12 | 1.53 | Y 86% | 2.64 | 2.98 | −0.80 | 1.61 |
| 13 | 1.56 | Y 71% | 1.79 | 1.38 | 0.34 | 1.17 |
| 14 | 1.58 | Y 70% | 1.03 | 2.21 | 0.74 | 1.33 |
| 15 | 1.58 | Y 83% | 1.88 | 2.32 | −0.20 | 1.34 |
| 16 | 1.60 | Y 55% | 1.54 | 0.92 | 2.05 | 1.50 |
| 17 | 1.63 | Y 72% | 1.59 | 2.09 | 0.81 | 1.50 |
| 18 | 1.65 | Y 54% | 0.40 | 0.43 | 1.80 | 0.88 |
| 19 | 1.73 | Y 57% | 1.22 | 1.37 | 0.09 | 0.89 |
| 20 | 1.80 | Y 67% | 1.06 | 1.51 | 0.50 | 1.02 |
| 21 | 1.83 | Sr 54% | 1.27 | 1.70 | 2.83 | 1.94 |
| 22 | 1.85 | Y 73% | 1.13 | 0.85 | 1.22 | 1.07 |
| 23 | 1.86 | Y 63% | 2.20 | 2.36 | 0.81 | 1.79 |
| 24 | 1.88 | Y 73% | 1.63 | 1.18 | 0.87 | 1.23 |
| 25 | 1.90 | Y 75% | 1.12 | 1.89 | 0.84 | 1.28 |
| 26 | 1.91 | Y 72% | 1.45 | 2.24 | 0.74 | 1.48 |
| 27 | 1.96 | Y 76% | 1.68 | 1.25 | 0.60 | 1.18 |
| 28 | 2.03 | Y 76% | 0.81 | 1.22 | 0.70 | 0.91 |
| 29 | 2.07 | Y 79% | 0.91 | 0.86 | 1.11 | 0.96 |
| 30 | 2.10 | Y 80% | 1.08 | 1.00 | 0.77 | 0.95 |
| 31 | 2.12 | Y 51% | 0.89 | 0.77 | 1.58 | 1.08 |
| 32 | 2.13 | Y 62% | 0.72 | 0.97 | 1.48 | 1.06 |
| 33 | 2.17 | Y 73% | 0.68 | 1.25 | 1.22 | 1.05 |
| 34 | 2.19 | Y 75% | 0.94 | 0.95 | 1.44 | 1.11 |
| 35 | 2.21 | Y 86% | 0.90 | 1.14 | 0.94 | 0.99 |
| 36 | 2.23 | Y 83% | 1.26 | 0.78 | 0.99 | 1.01 |
| 37 | 2.24 | Y 78% | 1.23 | 0.92 | 1.14 | 1.10 |
| 38 | 2.27 | Y 63% | 0.28 | 1.07 | 1.29 | 0.88 |
| 39 | 2.35 | Y 62% | −0.03 | 0.19 | 1.64 | 0.60 |
| 40 | 2.39 | Y 53% | 1.13 | 0.98 | 1.04 | 1.05 |
| 41 | 2.40 | Y 81% | 0.08 | −0.06 | 1.69 | 0.57 |
| 42 | 2.42 | Y 61% | 0.49 | 0.33 | 2.12 | 0.98 |
| 43 | 2.46 | Y 56% | 0.68 | 0.60 | 1.20 | 0.83 |
| 44 | 2.47 | Y 69% | 0.87 | 0.92 | 1.45 | 1.08 |
| 45 | 2.48 | Y 77% | 0.82 | 1.01 | 1.17 | 1.00 |
| 46 | 2.52 | Y 67% | 0.94 | 1.31 | 0.02 | 0.76 |
| 47 | 2.54 | Y 77% | 0.08 | 0.01 | 1.59 | 0.56 |
| 48 | 2.56 | Y 83% | 0.96 | 1.03 | 0.53 | 0.84 |
| 49 | 2.60 | Y 79% | 0.73 | 0.37 | 1.27 | 0.79 |
| 50 | 2.61 | Y 69% | 0.61 | 0.81 | 0.94 | 0.79 |
| 51 | 2.61 | Y 81% | 0.79 | 0.82 | 1.26 | 0.96 |
| 52 | 2.63 | Y 73% | 0.68 | 0.83 | 1.27 | 0.93 |
| 53 | 2.66 | Y 56% | 0.66 | 0.59 | 2.41 | 1.22 |
| 54 | 2.69 | Y 58% | 0.96 | 0.87 | 1.31 | 1.04 |
| 55 | 2.71 | Y 81% | 1.06 | 1.19 | 0.64 | 0.96 |
| 56 | 2.72 | Y 72% | 0.77 | 0.89 | 1.42 | 1.03 |
| 57 | 2.77 | Y 82% | 0.99 | 0.89 | 0.83 | 0.90 |
| 58 | 2.81 | Y 91% | 0.84 | 0.78 | 1.00 | 0.87 |
| 59 | 2.85 | Y 72% | 1.02 | 1.09 | 0.70 | 0.94 |
| 60 | 2.87 | Y 73% | 0.85 | 0.96 | 0.76 | 0.86 |
| 61 | 2.89 | Y 77% | 1.02 | 0.87 | 1.11 | 1.00 |
| 62 | 2.90 | Y 84% | 0.73 | 0.53 | 0.91 | 0.72 |
| 63 | 2.90 | Y 79% | 0.79 | 0.92 | 0.85 | 0.85 |
| 64 | 2.91 | Y 71% | 0.76 | 0.53 | 1.25 | 0.84 |
| 65 | 2.93 | Y 69% | 0.71 | 0.78 | 1.02 | 0.84 |
| 66 | 2.95 | Y 78% | 0.74 | 0.76 | 1.17 | 0.89 |
| 67 | 3.01 | Y 81% | 0.87 | 0.93 | 1.01 | 0.94 |
| 68 | 3.03 | Y 84% | 1.00 | 1.09 | 0.52 | 0.87 |
| 69 | 3.04 | Y 86% | 0.72 | 0.70 | 1.23 | 0.88 |
| 70 | 3.04 | Y 84% | 0.72 | 0.70 | 1.23 | 0.88 |
| 71 | 3.07 | Y 87% | 0.70 | 0.76 | 1.28 | 0.92 |
| 72 | 3.07 | Y 88% | 0.59 | 0.49 | 1.45 | 0.84 |
| 73 | 3.09 | Y 86% | 1.02 | 0.61 | 0.89 | 0.84 |
| 74 | 3.10 | Y 77% | 0.88 | 0.92 | 0.84 | 0.88 |
| 75 | 3.11 | Y 86% | 0.87 | 1.04 | 0.75 | 0.88 |
| 76 | 3.16 | Y 61% | 0.91 | 1.12 | 1.01 | 1.01 |
| 77 | 3.19 | Y 54% | 1.14 | 1.04 | 0.88 | 1.02 |
| 78 | 3.27 | Y 63% | 1.02 | 1.21 | 1.02 | 1.08 |
| 79 | 3.30 | Y 62% | 1.13 | 1.25 | 1.09 | 1.16 |
| 80 | 3.33 | Y 71% | 1.28 | 1.30 | 0.93 | 1.17 |
| 81 | 3.33 | Y 79% | 1.15 | 1.03 | 1.20 | 1.13 |
| 82 | 3.35 | Y 66% | 1.26 | 1.18 | 1.24 | 1.23 |
| 83 | 3.36 | Y 68% | 1.30 | 1.10 | 1.23 | 1.21 |
| 84 | 3.38 | Y 59% | 1.32 | 1.25 | 0.90 | 1.16 |
| 85 | 3.41 | Y 72% | 1.05 | 1.49 | 1.07 | 1.20 |
| 86 | 3.44 | Y 73% | 1.44 | 1.12 | 0.63 | 1.06 |
| 87 | 3.44 | Y 67% | 1.27 | 1.08 | 0.98 | 1.11 |
| 88 | 3.46 | Y 83% | 1.51 | 1.24 | 0.71 | 1.15 |
| 89 | 3.49 | Y 52% | 1.33 | 1.15 | 1.16 | 1.21 |
| 90 | 3.50 | Y 56% | 1.33 | 1.46 | 1.02 | 1.27 |
| 91 | 3.52 | Y 79% | 1.22 | 1.79 | 0.60 | 1.20 |
| 92 | 3.55 | Y 61% | 1.25 | 1.42 | 1.08 | 1.25 |
| 93 | 3.57 | Y 72% | 1.66 | 1.44 | 1.14 | 1.41 |
| 94 | 3.58 | Y 87% | 1.55 | 1.71 | 0.75 | 1.33 |
| 95 | 3.59 | Y 70% | 1.55 | 1.71 | 0.75 | 1.33 |
| 96 | 3.61 | Y 75% | 1.21 | 1.19 | 1.18 | 1.19 |
| 97 | 3.63 | Y 60% | 1.01 | 0.97 | 1.53 | 1.17 |
| 98 | 3.66 | Y 60% | 1.19 | 1.24 | 1.24 | 1.22 |
| 99 | 3.67 | Y 88% | 0.63 | 0.60 | 1.96 | 1.06 |
| 100 | 3.69 | Y 85% | 1.09 | 1.06 | 1.02 | 1.06 |
| 101 | 3.71 | Y 78% | 1.29 | 1.24 | 1.28 | 1.27 |
| 102 | 3.74 | Y 91% | 0.92 | 0.99 | 1.06 | 0.99 |
| 103 | 3.77 | Y 74% | 0.95 | 1.08 | 0.99 | 1.01 |
| 104 | 3.77 | Y 88% | 1.02 | 0.88 | 0.90 | 0.93 |
| 105 | 3.82 | Y 66% | 1.15 | 1.05 | 1.09 | 1.10 |
| 106 | 3.87 | Y 92% | 0.89 | 0.78 | 1.17 | 0.95 |
| 107 | 3.89 | Y 88% | 0.71 | 0.78 | 1.23 | 0.91 |
| 108 | 3.91 | Y 94% | 0.86 | 0.70 | 1.03 | 0.86 |
| 109 | 3.92 | Y 92% | 0.72 | 0.66 | 1.15 | 0.84 |
| 110 | 3.94 | Y 91% | 0.81 | 0.70 | 1.27 | 0.93 |
| 111 | 3.96 | Y 90% | 0.70 | 0.74 | 1.26 | 0.90 |
| 112 | 3.98 | Y 95% | 0.76 | 0.75 | 0.90 | 0.80 |
| 113 | 3.98 | Y 98% | 0.76 | 0.75 | 0.90 | 0.80 |
| 114 | 4.01 | Y 96% | 0.84 | 0.77 | 1.10 | 0.90 |
| 115 | 4.02 | Y 97% | 1.13 | 1.12 | 0.78 | 1.01 |
| 116 | 4.04 | Y 94% | 1.25 | 1.18 | 0.69 | 1.04 |
| 117 | 4.07 | Y 90% | 1.09 | 1.02 | 0.81 | 0.97 |
| 118 | 4.07 | Y 94% | 1.18 | 1.10 | 0.75 | 1.01 |
| 119 | 4.13 | Y 95% | 1.31 | 1.15 | 0.66 | 1.04 |
| 120 | 4.15 | Y 97% | 1.21 | 1.03 | 0.88 | 1.04 |
| 121 | 4.18 | Y 94% | 0.88 | 0.97 | 0.91 | 0.92 |
| 122 | 4.19 | Y 97% | 1.10 | 1.11 | 0.86 | 1.02 |
| 123 | 4.24 | Y 99% | 0.70 | 0.66 | 0.58 | 0.65 |
| 124 | 4.28 | Y 98% | 0.92 | 1.46 | 0.69 | 1.02 |
| 125 | 4.29 | Y 98% | 1.58 | 0.86 | 0.62 | 1.02 |
| 126 | 4.32 | Y 98% | 0.96 | 1.64 | 0.62 | 1.07 |
| 127 | 4.34 | Y 98% | 1.63 | 1.02 | 0.58 | 1.08 |
| 128 | 4.45 | Y 100% | 0.61 | 0.56 | 0.49 | 0.55 |
| 129 | 4.50 | Y 97% | 1.11 | 1.11 | 0.85 | 1.02 |
| 130 | 4.52 | Y 98% | 1.11 | 1.18 | 0.79 | 1.03 |
| 131 | 4.56 | Y 98% | 1.37 | 1.25 | 0.80 | 1.14 |
| 132 | 4.61 | Y 98% | 0.83 | 0.70 | 1.07 | 0.87 |
| 133 | 4.65 | Y 97% | 0.63 | 0.84 | 0.99 | 0.82 |
| 134 | 4.70 | Y 96% | 0.91 | 0.67 | 1.15 | 0.91 |
| 135 | 4.79 | Y 98% | 1.13 | 0.67 | 0.97 | 0.92 |
| 136 | 4.83 | Y 99% | 0.38 | 1.25 | 0.96 | 0.87 |
| 137 | 4.87 | Y 99% | 0.59 | 0.57 | 1.09 | 0.75 |
| 138 | 4.89 | Y 99% | 0.80 | 0.33 | 1.15 | 0.76 |
| 139 | 5.02 | Y 99% | 0.94 | 0.31 | 1.09 | 0.78 |
| 140 | 5.03 | Y 99% | 0.45 | 0.96 | 0.99 | 0.80 |
| 141 | 5.04 | Y 99% | 0.45 | 0.96 | 0.99 | 0.80 |
| 142 | 5.05 | Y 99% | 0.73 | 0.84 | 0.98 | 0.85 |
| 143 | 5.07 | Y 99% | 0.95 | 0.44 | 0.99 | 0.79 |
| 144 | 5.37 | Y 99% | 0.32 | 0.29 | 1.25 | 0.62 |
| 145 | 5.46 | Al 93% | 0.67 | 0.78 | 2.20 | 1.22 |
| 146 | 5.63 | Al 82% | 0.79 | 0.91 | 2.15 | 1.28 |
| 147 | 5.75 | Al 87% | 1.00 | 1.09 | 1.98 | 1.36 |
| 148 | 5.78 | Al 89% | 0.97 | 1.13 | 2.12 | 1.40 |
| 149 | 5.82 | Al 86% | 0.90 | 1.05 | 2.03 | 1.33 |
| 150 | 5.88 | Al 89% | 0.84 | 0.96 | 1.81 | 1.20 |
| 151 | 5.93 | Al 85% | 0.88 | 1.04 | 1.89 | 1.27 |
| 152 | 5.96 | Al 83% | 0.78 | 0.93 | 1.80 | 1.17 |
| 153 | 6.01 | Al 85% | 0.86 | 1.00 | 1.76 | 1.21 |
| 154 | 6.07 | Al 74% | 0.79 | 0.90 | 1.89 | 1.19 |
| 155 | 6.27 | Al 87% | 0.70 | 0.72 | 1.69 | 1.03 |
| 156 | 6.29 | Al 80% | 0.66 | 0.71 | 1.77 | 1.05 |
| 157 | 6.89 | Al 92% | 1.33 | 1.48 | 0.78 | 1.20 |
| 158 | 6.91 | Al 92% | 1.27 | 1.45 | 0.81 | 1.18 |
| 159 | 6.93 | Al 91% | 1.27 | 1.46 | 0.84 | 1.19 |
| 160 | 6.95 | Al 91% | 1.28 | 1.43 | 0.86 | 1.19 |
| 161 | 7.10 | Al 83% | 1.48 | 1.38 | 0.35 | 1.07 |
| 162 | 7.12 | Al 83% | 1.63 | 1.43 | 0.17 | 1.07 |
| 163 | 7.25 | Al 85% | 1.09 | 1.52 | 0.72 | 1.11 |
| 164 | 7.26 | Al 83% | 1.91 | 1.66 | 0.29 | 1.28 |
| 165 | 7.27 | Al 85% | 1.35 | 1.75 | 0.30 | 1.13 |
| 166 | 7.29 | Al 82% | 1.69 | 1.73 | 0.15 | 1.19 |
| 167 | 7.31 | Al 85% | 1.57 | 1.42 | 0.30 | 1.09 |
| 168 | 7.34 | Al 85% | 1.71 | 1.31 | 0.27 | 1.10 |
| 169 | 7.36 | Al 86% | 1.19 | 1.43 | 0.62 | 1.08 |
| 170 | 7.39 | Al 86% | 1.18 | 1.40 | 0.67 | 1.08 |
| 171 | 7.41 | Al 85% | 1.46 | 1.80 | 0.34 | 1.20 |
| 172 | 7.43 | Al 85% | 0.63 | 1.83 | 0.78 | 1.08 |
| 173 | 7.44 | Al 84% | 1.57 | 1.77 | 0.25 | 1.20 |
| 174 | 7.45 | Al 84% | 2.34 | 0.95 | 0.23 | 1.18 |
| 175 | 7.48 | Al 84% | 1.88 | 1.38 | 0.23 | 1.16 |
| 176 | 7.49 | Al 85% | 1.14 | 1.10 | 0.81 | 1.02 |
| 177 | 7.54 | Al 83% | 0.88 | 1.32 | 0.93 | 1.05 |
| 178 | 7.57 | Al 82% | 1.49 | 0.71 | 0.91 | 1.04 |
| 179 | 7.61 | Al 81% | 1.06 | 1.10 | 0.98 | 1.05 |
| 180 | 7.63 | Al 82% | 1.08 | 0.96 | 0.96 | 1.00 |

Over the whole mesh, with the branches numbered by frequency at each wave vector:

| Branch | Range (THz) | Mean γ | Its standard deviation | Heat capacity at 300 K (k) | Mostly |
| --- | --- | --- | --- | --- | --- |
| 1 | 0.18 to 1.02 | 2.36 | 1.58 | 0.999 | Sr 62% |
| 2 | 0.25 to 1.09 | 1.83 | 0.58 | 0.998 | Sr 53% |
| 3 | 0.39 to 1.29 | 1.50 | 0.47 | 0.998 | Sr 50% |
| 4 | 0.66 to 1.33 | 1.41 | 0.39 | 0.997 | Y 50% |
| 5 | 0.67 to 1.41 | 1.62 | 0.47 | 0.997 | Y 50% |
| 6 | 0.95 to 1.55 | 1.47 | 0.43 | 0.996 | Y 55% |
| 7 | 1.02 to 1.62 | 1.38 | 0.38 | 0.996 | Y 60% |
| 8 | 1.18 to 1.65 | 1.31 | 0.34 | 0.996 | Y 61% |
| 9 | 1.21 to 1.66 | 1.29 | 0.45 | 0.995 | Y 59% |
| 10 | 1.30 to 1.70 | 1.19 | 0.32 | 0.995 | Y 61% |
| 11 | 1.38 to 1.74 | 1.18 | 0.24 | 0.995 | Y 63% |
| 12 | 1.44 to 1.79 | 1.17 | 0.21 | 0.994 | Y 62% |
| 13 | 1.48 to 1.83 | 1.15 | 0.17 | 0.994 | Y 65% |
| 14 | 1.52 to 1.85 | 1.09 | 0.22 | 0.994 | Y 65% |
| 15 | 1.54 to 1.86 | 1.08 | 0.22 | 0.994 | Y 66% |
| 16 | 1.60 to 1.89 | 1.07 | 0.21 | 0.993 | Y 66% |
| 17 | 1.63 to 1.94 | 1.06 | 0.21 | 0.993 | Y 65% |
| 18 | 1.68 to 1.95 | 1.10 | 0.24 | 0.993 | Y 63% |
| 19 | 1.72 to 1.98 | 1.10 | 0.18 | 0.993 | Y 62% |
| 20 | 1.78 to 2.01 | 1.06 | 0.22 | 0.992 | Y 63% |
| 21 | 1.81 to 2.04 | 1.05 | 0.18 | 0.992 | Y 63% |
| 22 | 1.84 to 2.06 | 1.02 | 0.20 | 0.992 | Y 66% |
| 23 | 1.86 to 2.09 | 1.01 | 0.14 | 0.992 | Y 68% |
| 24 | 1.88 to 2.13 | 1.00 | 0.16 | 0.991 | Y 68% |
| 25 | 1.90 to 2.14 | 1.02 | 0.16 | 0.991 | Y 68% |
| 26 | 1.91 to 2.16 | 1.03 | 0.17 | 0.991 | Y 67% |
| 27 | 1.96 to 2.18 | 1.01 | 0.15 | 0.991 | Y 68% |
| 28 | 2.00 to 2.20 | 0.98 | 0.15 | 0.990 | Y 68% |
| 29 | 2.05 to 2.23 | 0.95 | 0.13 | 0.990 | Y 69% |
| 30 | 2.08 to 2.25 | 0.96 | 0.14 | 0.990 | Y 68% |
| 31 | 2.10 to 2.28 | 0.97 | 0.14 | 0.990 | Y 69% |
| 32 | 2.14 to 2.30 | 0.96 | 0.12 | 0.990 | Y 71% |
| 33 | 2.17 to 2.31 | 0.94 | 0.11 | 0.989 | Y 71% |
| 34 | 2.19 to 2.33 | 0.92 | 0.12 | 0.989 | Y 72% |
| 35 | 2.21 to 2.36 | 0.92 | 0.09 | 0.989 | Y 74% |
| 36 | 2.22 to 2.38 | 0.90 | 0.13 | 0.989 | Y 75% |
| 37 | 2.24 to 2.39 | 0.91 | 0.11 | 0.989 | Y 74% |
| 38 | 2.26 to 2.42 | 0.89 | 0.10 | 0.988 | Y 73% |
| 39 | 2.29 to 2.45 | 0.89 | 0.12 | 0.988 | Y 73% |
| 40 | 2.33 to 2.49 | 0.88 | 0.14 | 0.988 | Y 73% |
| 41 | 2.34 to 2.51 | 0.87 | 0.13 | 0.988 | Y 74% |
| 42 | 2.38 to 2.52 | 0.89 | 0.11 | 0.988 | Y 74% |
| 43 | 2.40 to 2.54 | 0.89 | 0.10 | 0.987 | Y 73% |
| 44 | 2.43 to 2.56 | 0.90 | 0.10 | 0.987 | Y 73% |
| 45 | 2.45 to 2.58 | 0.92 | 0.10 | 0.987 | Y 74% |
| 46 | 2.47 to 2.60 | 0.91 | 0.09 | 0.987 | Y 72% |
| 47 | 2.49 to 2.63 | 0.91 | 0.09 | 0.986 | Y 74% |
| 48 | 2.51 to 2.64 | 0.89 | 0.10 | 0.986 | Y 74% |
| 49 | 2.53 to 2.66 | 0.91 | 0.08 | 0.986 | Y 74% |
| 50 | 2.55 to 2.68 | 0.91 | 0.08 | 0.986 | Y 75% |
| 51 | 2.57 to 2.70 | 0.91 | 0.10 | 0.985 | Y 74% |
| 52 | 2.59 to 2.73 | 0.91 | 0.07 | 0.985 | Y 75% |
| 53 | 2.61 to 2.74 | 0.92 | 0.08 | 0.985 | Y 75% |
| 54 | 2.63 to 2.76 | 0.92 | 0.07 | 0.985 | Y 76% |
| 55 | 2.65 to 2.78 | 0.93 | 0.07 | 0.984 | Y 75% |
| 56 | 2.69 to 2.81 | 0.93 | 0.08 | 0.984 | Y 76% |
| 57 | 2.72 to 2.82 | 0.93 | 0.08 | 0.984 | Y 75% |
| 58 | 2.75 to 2.85 | 0.95 | 0.08 | 0.984 | Y 75% |
| 59 | 2.77 to 2.87 | 0.95 | 0.07 | 0.983 | Y 76% |
| 60 | 2.79 to 2.89 | 0.97 | 0.08 | 0.983 | Y 75% |
| 61 | 2.82 to 2.91 | 0.97 | 0.08 | 0.983 | Y 75% |
| 62 | 2.85 to 2.93 | 0.96 | 0.08 | 0.983 | Y 76% |
| 63 | 2.86 to 2.95 | 0.97 | 0.08 | 0.982 | Y 76% |
| 64 | 2.88 to 2.97 | 0.97 | 0.09 | 0.982 | Y 76% |
| 65 | 2.89 to 2.99 | 0.97 | 0.09 | 0.982 | Y 76% |
| 66 | 2.92 to 3.02 | 0.96 | 0.12 | 0.981 | Y 76% |
| 67 | 2.94 to 3.06 | 0.96 | 0.09 | 0.981 | Y 76% |
| 68 | 2.95 to 3.08 | 0.97 | 0.09 | 0.981 | Y 76% |
| 69 | 2.98 to 3.09 | 0.97 | 0.09 | 0.981 | Y 78% |
| 70 | 3.00 to 3.12 | 0.99 | 0.10 | 0.980 | Y 76% |
| 71 | 3.02 to 3.14 | 1.00 | 0.09 | 0.980 | Y 77% |
| 72 | 3.05 to 3.16 | 1.01 | 0.08 | 0.980 | Y 78% |
| 73 | 3.06 to 3.18 | 1.02 | 0.08 | 0.980 | Y 77% |
| 74 | 3.08 to 3.20 | 1.04 | 0.09 | 0.979 | Y 77% |
| 75 | 3.09 to 3.21 | 1.03 | 0.08 | 0.979 | Y 78% |
| 76 | 3.11 to 3.23 | 1.04 | 0.09 | 0.979 | Y 78% |
| 77 | 3.14 to 3.26 | 1.05 | 0.09 | 0.978 | Y 78% |
| 78 | 3.16 to 3.28 | 1.07 | 0.09 | 0.978 | Y 78% |
| 79 | 3.17 to 3.29 | 1.07 | 0.09 | 0.978 | Y 78% |
| 80 | 3.21 to 3.31 | 1.09 | 0.08 | 0.978 | Y 77% |
| 81 | 3.24 to 3.33 | 1.10 | 0.09 | 0.977 | Y 78% |
| 82 | 3.26 to 3.35 | 1.08 | 0.08 | 0.977 | Y 79% |
| 83 | 3.28 to 3.37 | 1.07 | 0.08 | 0.977 | Y 79% |
| 84 | 3.30 to 3.39 | 1.06 | 0.08 | 0.977 | Y 81% |
| 85 | 3.32 to 3.40 | 1.04 | 0.08 | 0.976 | Y 82% |
| 86 | 3.34 to 3.42 | 1.05 | 0.09 | 0.976 | Y 82% |
| 87 | 3.35 to 3.46 | 1.03 | 0.07 | 0.976 | Y 81% |
| 88 | 3.37 to 3.48 | 1.06 | 0.08 | 0.975 | Y 81% |
| 89 | 3.39 to 3.50 | 1.08 | 0.07 | 0.975 | Y 81% |
| 90 | 3.42 to 3.52 | 1.09 | 0.09 | 0.975 | Y 80% |
| 91 | 3.44 to 3.55 | 1.09 | 0.09 | 0.975 | Y 80% |
| 92 | 3.45 to 3.56 | 1.08 | 0.08 | 0.974 | Y 80% |
| 93 | 3.47 to 3.58 | 1.10 | 0.08 | 0.974 | Y 79% |
| 94 | 3.49 to 3.59 | 1.10 | 0.08 | 0.974 | Y 80% |
| 95 | 3.52 to 3.62 | 1.10 | 0.07 | 0.973 | Y 79% |
| 96 | 3.54 to 3.64 | 1.10 | 0.07 | 0.973 | Y 78% |
| 97 | 3.56 to 3.66 | 1.09 | 0.07 | 0.973 | Y 79% |
| 98 | 3.58 to 3.69 | 1.10 | 0.07 | 0.973 | Y 80% |
| 99 | 3.59 to 3.71 | 1.11 | 0.07 | 0.972 | Y 78% |
| 100 | 3.62 to 3.73 | 1.10 | 0.08 | 0.972 | Y 79% |
| 101 | 3.64 to 3.74 | 1.12 | 0.08 | 0.972 | Y 77% |
| 102 | 3.65 to 3.76 | 1.11 | 0.07 | 0.971 | Y 76% |
| 103 | 3.66 to 3.79 | 1.09 | 0.06 | 0.971 | Y 77% |
| 104 | 3.68 to 3.81 | 1.08 | 0.07 | 0.971 | Y 76% |
| 105 | 3.71 to 3.83 | 1.07 | 0.07 | 0.970 | Y 75% |
| 106 | 3.73 to 3.87 | 1.06 | 0.07 | 0.970 | Y 73% |
| 107 | 3.75 to 3.89 | 1.04 | 0.08 | 0.970 | Y 78% |
| 108 | 3.77 to 3.91 | 1.04 | 0.08 | 0.969 | Y 80% |
| 109 | 3.78 to 3.93 | 1.05 | 0.07 | 0.969 | Y 78% |
| 110 | 3.81 to 3.96 | 1.04 | 0.07 | 0.968 | Y 80% |
| 111 | 3.83 to 4.00 | 1.07 | 0.07 | 0.968 | Y 78% |
| 112 | 3.86 to 4.02 | 1.04 | 0.10 | 0.967 | Y 79% |
| 113 | 3.89 to 4.04 | 1.05 | 0.08 | 0.967 | Y 81% |
| 114 | 3.90 to 4.06 | 1.04 | 0.08 | 0.966 | Y 83% |
| 115 | 3.93 to 4.09 | 1.02 | 0.09 | 0.966 | Y 88% |
| 116 | 3.94 to 4.11 | 1.04 | 0.05 | 0.966 | Y 92% |
| 117 | 3.97 to 4.14 | 1.03 | 0.09 | 0.965 | Y 92% |
| 118 | 3.98 to 4.16 | 1.05 | 0.07 | 0.965 | Y 92% |
| 119 | 4.01 to 4.18 | 1.04 | 0.08 | 0.965 | Y 92% |
| 120 | 4.04 to 4.20 | 1.03 | 0.06 | 0.964 | Y 93% |
| 121 | 4.05 to 4.21 | 0.97 | 0.08 | 0.964 | Y 94% |
| 122 | 4.06 to 4.24 | 0.99 | 0.07 | 0.963 | Y 95% |
| 123 | 4.09 to 4.27 | 0.99 | 0.11 | 0.963 | Y 94% |
| 124 | 4.14 to 4.30 | 0.97 | 0.06 | 0.962 | Y 95% |
| 125 | 4.15 to 4.32 | 0.96 | 0.07 | 0.962 | Y 95% |
| 126 | 4.21 to 4.35 | 0.95 | 0.10 | 0.962 | Y 95% |
| 127 | 4.22 to 4.41 | 0.91 | 0.14 | 0.961 | Y 96% |
| 128 | 4.27 to 4.44 | 0.88 | 0.14 | 0.960 | Y 97% |
| 129 | 4.32 to 4.50 | 1.01 | 0.04 | 0.960 | Y 96% |
| 130 | 4.35 to 4.55 | 0.97 | 0.06 | 0.959 | Y 96% |
| 131 | 4.44 to 4.56 | 0.95 | 0.06 | 0.958 | Y 96% |
| 132 | 4.51 to 4.61 | 0.88 | 0.04 | 0.957 | Y 97% |
| 133 | 4.56 to 4.65 | 0.86 | 0.04 | 0.956 | Y 97% |
| 134 | 4.59 to 4.72 | 0.85 | 0.02 | 0.955 | Y 97% |
| 135 | 4.71 to 4.79 | 0.86 | 0.03 | 0.953 | Y 97% |
| 136 | 4.75 to 4.83 | 0.81 | 0.03 | 0.952 | Y 98% |
| 137 | 4.79 to 4.87 | 0.84 | 0.07 | 0.952 | Y 98% |
| 138 | 4.84 to 4.92 | 0.76 | 0.02 | 0.951 | Y 98% |
| 139 | 4.89 to 5.02 | 0.86 | 0.05 | 0.949 | Y 97% |
| 140 | 5.00 to 5.03 | 0.78 | 0.06 | 0.948 | Y 99% |
| 141 | 5.02 to 5.07 | 0.81 | 0.07 | 0.947 | Y 99% |
| 142 | 5.03 to 5.08 | 0.77 | 0.06 | 0.947 | Y 99% |
| 143 | 5.07 to 5.26 | 0.67 | 0.06 | 0.945 | Y 99% |
| 144 | 5.27 to 5.40 | 0.66 | 0.04 | 0.941 | Y 98% |
| 145 | 5.47 to 5.56 | 1.24 | 0.01 | 0.938 | Al 91% |
| 146 | 5.62 to 5.68 | 1.28 | 0.03 | 0.935 | Al 85% |
| 147 | 5.66 to 5.78 | 1.36 | 0.02 | 0.933 | Al 88% |
| 148 | 5.72 to 5.80 | 1.39 | 0.04 | 0.932 | Al 88% |
| 149 | 5.81 to 5.85 | 1.27 | 0.06 | 0.931 | Al 85% |
| 150 | 5.85 to 5.90 | 1.28 | 0.06 | 0.930 | Al 86% |
| 151 | 5.90 to 5.94 | 1.20 | 0.03 | 0.928 | Al 84% |
| 152 | 5.96 to 5.98 | 1.14 | 0.02 | 0.927 | Al 82% |
| 153 | 6.01 to 6.06 | 1.19 | 0.04 | 0.926 | Al 79% |
| 154 | 6.07 to 6.15 | 1.23 | 0.05 | 0.924 | Al 80% |
| 155 | 6.25 to 6.27 | 1.02 | 0.01 | 0.920 | Al 82% |
| 156 | 6.28 to 6.33 | 1.03 | 0.02 | 0.919 | Al 85% |
| 157 | 6.89 to 7.02 | 1.18 | 0.01 | 0.903 | Al 89% |
| 158 | 6.91 to 7.04 | 1.18 | 0.01 | 0.903 | Al 89% |
| 159 | 6.92 to 7.05 | 1.19 | 0.01 | 0.902 | Al 89% |
| 160 | 6.93 to 7.07 | 1.19 | 0.01 | 0.902 | Al 89% |
| 161 | 7.06 to 7.15 | 1.14 | 0.04 | 0.899 | Al 84% |
| 162 | 7.11 to 7.20 | 1.11 | 0.04 | 0.898 | Al 84% |
| 163 | 7.12 to 7.25 | 1.11 | 0.03 | 0.897 | Al 85% |
| 164 | 7.13 to 7.26 | 1.13 | 0.04 | 0.896 | Al 85% |
| 165 | 7.15 to 7.27 | 1.14 | 0.04 | 0.896 | Al 84% |
| 166 | 7.18 to 7.31 | 1.14 | 0.05 | 0.895 | Al 83% |
| 167 | 7.25 to 7.33 | 1.14 | 0.04 | 0.894 | Al 83% |
| 168 | 7.27 to 7.34 | 1.13 | 0.03 | 0.894 | Al 83% |
| 169 | 7.30 to 7.36 | 1.14 | 0.04 | 0.893 | Al 84% |
| 170 | 7.31 to 7.39 | 1.17 | 0.06 | 0.893 | Al 83% |
| 171 | 7.33 to 7.41 | 1.16 | 0.04 | 0.892 | Al 84% |
| 172 | 7.35 to 7.43 | 1.16 | 0.05 | 0.892 | Al 83% |
| 173 | 7.37 to 7.45 | 1.19 | 0.03 | 0.891 | Al 83% |
| 174 | 7.39 to 7.45 | 1.18 | 0.04 | 0.891 | Al 84% |
| 175 | 7.41 to 7.48 | 1.17 | 0.04 | 0.890 | Al 83% |
| 176 | 7.44 to 7.49 | 1.14 | 0.06 | 0.889 | Al 84% |
| 177 | 7.49 to 7.63 | 1.01 | 0.04 | 0.887 | Al 85% |
| 178 | 7.53 to 7.70 | 1.01 | 0.02 | 0.885 | Al 84% |
| 179 | 7.60 to 7.83 | 1.01 | 0.02 | 0.881 | Al 82% |
| 180 | 7.62 to 7.89 | 1.04 | 0.01 | 0.880 | Al 80% |

#### Expansion to first order

Warming at a fixed cell builds up a thermal pressure, positive in compression, whose slope with temperature is Σ c·γᵢ/V over the modes, where c is a mode's heat capacity. Letting the cell yield turns that into α = S·Σ c·γ/V. At 300 K, Cv = 2.8897 k per atom and V = 31.264 Å³ per atom, so Cv/V = 1.2761 MPa/K.

| Direction | γ, weighted by heat capacity | Thermal pressure's slope (MPa/K) | α (10⁻⁶/K) |
| --- | --- | --- | --- |
| xx | 0.981 | 1.252 | 8.33 |
| yy | 1.006 | 1.284 | 9.29 |
| zz | 1.170 | 1.494 | 19.48 |
| yz | −0.056 | −0.072 | −1.54 |
| xz | −0.047 | −0.060 | 0.12 |
| xy | −0.140 | −0.179 | −7.96 |

The first three add up to a volume coefficient of 37.1×10⁻⁶/K, and the shears are engineering strains. The tensor's principal values are 4.8, 12.8, 19.6×10⁻⁶/K. Zero-point motion alone swells the static cell by 0.35% in volume. The heat capacity at constant pressure adds T·V·α·C·α, which is 0.0360 k per atom at 300 K.

| T (K) | γ = αBV/Cv | α along a (10⁻⁶/K) | along b | along c | α volume | Volume over the static one (%) | Cp (J/(K mol of atoms)) |
| --- | --- | --- | --- | --- | --- | --- | --- |
| 30 | 1.206 | 0.70 | 0.71 | 6.71 | 8.40 | 0.355 | 4.837 |
| 40 | 1.143 | 1.66 | 1.72 | 9.26 | 13.05 | 0.365 | 7.926 |
| 50 | 1.115 | 2.62 | 2.70 | 11.31 | 17.13 | 0.381 | 10.679 |
| 75 | 1.088 | 4.55 | 4.66 | 14.66 | 24.57 | 0.433 | 15.696 |
| 100 | 1.080 | 5.83 | 5.95 | 16.44 | 29.05 | 0.501 | 18.727 |
| 125 | 1.076 | 6.65 | 6.77 | 17.45 | 31.80 | 0.577 | 20.592 |
| 150 | 1.075 | 7.19 | 7.31 | 18.06 | 33.55 | 0.659 | 21.789 |
| 200 | 1.073 | 7.81 | 7.93 | 18.73 | 35.52 | 0.832 | 23.161 |
| 250 | 1.072 | 8.13 | 8.26 | 19.05 | 36.52 | 1.013 | 23.888 |
| 300 | 1.072 | 8.32 | 8.44 | 19.24 | 37.10 | 1.197 | 24.326 |
| 350 | 1.071 | 8.43 | 8.56 | 19.35 | 37.45 | 1.383 | 24.618 |
| 400 | 1.071 | 8.51 | 8.63 | 19.42 | 37.69 | 1.571 | 24.830 |
| 450 | 1.071 | 8.56 | 8.68 | 19.47 | 37.85 | 1.760 | 24.993 |
| 500 | 1.071 | 8.60 | 8.72 | 19.51 | 37.97 | 1.950 | 25.126 |
| 600 | 1.071 | 8.65 | 8.77 | 19.56 | 38.12 | 2.330 | 25.338 |
| 700 | 1.071 | 8.68 | 8.80 | 19.59 | 38.21 | 2.712 | 25.509 |
| 800 | 1.071 | 8.70 | 8.82 | 19.61 | 38.28 | 3.094 | 25.658 |
| 900 | 1.071 | 8.72 | 8.84 | 19.62 | 38.32 | 3.477 | 25.794 |
| 1000 | 1.071 | 8.73 | 8.85 | 19.63 | 38.35 | 3.861 | 25.922 |

Under 30 K the mesh is too coarse for the few modes that count.

#### The quasi-harmonic approximation over volume

At each of these volumes the cell's shape and the atoms were relaxed in the static potential, and the phonons were calculated again. Energies are in meV per atom, the static one being measured from the static minimum.

| Change (%) | Volume (Å³/atom) | Static energy | Static pressure (GPa) | Lowest mode (THz) | Mean (THz) | Phonons' free energy at 0 K | 300 K | 600 K | 900 K | In the fit |
| --- | --- | --- | --- | --- | --- | --- | --- | --- | --- | --- |
| −3.5 | 30.169 | 4.71 | 1.420 | 0.18 | 3.983 | 24.71 | −42.16 | −194.21 | −386.32 | yes |
| −2.0 | 30.638 | 1.50 | 0.781 | 0.18 | 3.921 | 24.33 | −43.39 | −196.59 | −389.87 | yes |
| −1.0 | 30.951 | 0.37 | 0.381 | 0.18 | 3.882 | 24.08 | −44.18 | −198.13 | −392.17 | yes |
| 0.0 | 31.264 | 0.00 | 0.000 | 0.18 | 3.842 | 23.83 | −45.04 | −199.79 | −394.65 | yes |
| 1.0 | 31.576 | 0.35 | −0.358 | 0.18 | 3.801 | 23.58 | −45.94 | −201.55 | −397.27 | yes |
| 2.0 | 31.889 | 1.38 | −0.695 | 0.18 | 3.763 | 23.34 | −46.72 | −203.08 | −399.56 | yes |
| 3.5 | 32.358 | 4.11 | −1.157 | 0.18 | 3.707 | 23.00 | −48.03 | −205.63 | −403.36 | yes |
| 5.0 | 32.827 | 8.12 | −1.580 | 0.17 | 3.654 | 22.67 | −49.26 | −208.03 | −406.94 | yes |
| 7.0 | 33.452 | 15.23 | −2.045 | 0.17 | 3.587 | 22.25 | −50.98 | −211.41 | −412.00 | yes |
| 9.5 | 34.234 | 26.45 | −2.528 | 0.14 | 3.518 | 21.82 | −52.86 | −215.10 | −417.51 | yes |

The static energy is fitted by a third-order Birch–Murnaghan curve, which gives the calculated pressures within 0.04 GPa, and the phonons' free energy by a parabola, which misses it at 300 K by at most 0.093 meV per atom. Their sum F is least at the equilibrium volume. There B = V·∂²F/∂V², α = (∂s/∂V)/B with s the entropy, and Cp = Cv + T·V·B·α².

| T (K) | Volume (Å³/atom) | B (GPa) | α volume (10⁻⁶/K) | The same to first order | Cp (J/(K mol of atoms)) |
| --- | --- | --- | --- | --- | --- |
| 0 | 31.3632 | 36.6 | 0.0 | 0.0 | 0.000 |
| 50 | 31.3733 | 36.5 | 16.9 | 17.1 | 10.731 |
| 75 | 31.3896 | 36.3 | 24.4 | 24.6 | 15.748 |
| 100 | 31.4109 | 36.1 | 29.0 | 29.0 | 18.772 |
| 125 | 31.4353 | 35.9 | 31.9 | 31.8 | 20.630 |
| 150 | 31.4607 | 35.8 | 33.8 | 33.5 | 21.822 |
| 200 | 31.5166 | 35.4 | 36.2 | 35.5 | 23.185 |
| 250 | 31.5745 | 35.0 | 37.6 | 36.5 | 23.907 |
| 300 | 31.6345 | 34.6 | 38.6 | 37.1 | 24.343 |
| 350 | 31.6964 | 34.2 | 39.4 | 37.5 | 24.636 |
| 400 | 31.7594 | 33.8 | 40.1 | 37.7 | 24.850 |
| 450 | 31.8235 | 33.4 | 40.7 | 37.8 | 25.019 |
| 500 | 31.8895 | 33.0 | 41.3 | 38.0 | 25.159 |
| 600 | 32.0226 | 32.2 | 42.5 | 38.1 | 25.390 |
| 700 | 32.1608 | 31.4 | 43.6 | 38.2 | 25.588 |
| 800 | 32.3041 | 30.5 | 44.8 | 38.3 | 25.772 |
| 900 | 32.4504 | 29.7 | 46.0 | 38.3 | 25.953 |
| 1000 | 32.6028 | 28.9 | 47.3 | 38.3 | 26.135 |

#### Error bars

The first-order calculation was repeated with a supercell of 660 atoms, a mesh of 8×8×2 and strains of ±1.0%. Its lowest mode is 0.27 THz. At 300 K the two runs give the following.

| Run | α along a (10⁻⁶/K) | along b | along c | α volume | γ = αBV/Cv | Static B (GPa) | Cp (J/(K mol of atoms)) | Entropy (J/(K mol of atoms)) |
| --- | --- | --- | --- | --- | --- | --- | --- | --- |
| Main | 8.32 | 8.44 | 19.24 | 37.10 | 1.07 | 36.86 | 24.33 | 40.37 |
| Repeated | 8.76 | 9.05 | 16.79 | 35.82 | 1.03 | 36.87 | 24.30 | 40.37 |

The fit over volume was repeated without an outer volume.

| Fit | B (GPa) | α volume (10⁻⁶/K) |
| --- | --- | --- |
| All volumes | 34.58 | 38.60 |
| Without the smallest | 35.07 | 38.53 |
| Without the largest | 34.24 | 39.07 |

The potential was tested against r²SCAN+rVV10 in a cell of 60 atoms of ordering F1-6, at rest and with every atom moved at random by about 0.06 Å along each axis, one way and then the opposite way. The part of the forces that changes sign is harmonic, and the part that keeps its sign is anharmonic.

| Part | DFT's rms force (eV/Å) | The potential's over DFT's, by least squares | Rms miss |
| --- | --- | --- | --- |
| Harmonic | 0.2904 | 0.99 | 7% |
| Anharmonic | 0.0279 | 0.97 | 18% |

Scaling each set of constants to match DFT gives a further row. The expansion goes as the cubic constants over the square of the harmonic ones, γ as their plain ratio, B as the harmonic ones, and the entropy as −1.5R times their logarithm.

| Value | Source | Arithmetic | Change |
| --- | --- | --- | --- |
| Volume expansion, first order (10⁻⁶/K) | supercell, mesh and strain | 35.82 − 37.10 | −1.28 |
| Volume expansion, first order (10⁻⁶/K) | the two theories | 38.60 − 37.10 | 1.50 |
| Volume expansion, first order (10⁻⁶/K) | the overall force ratio to DFT | 37.10 × (0.99²/0.97 − 1) | 0.39 |
| Volume expansion, quasi-harmonic over volume (10⁻⁶/K) | the two theories | 37.10 − 38.60 | −1.50 |
| Volume expansion, quasi-harmonic over volume (10⁻⁶/K) | the fit's range | 39.07 − 38.60 | 0.47 |
| Volume expansion, quasi-harmonic over volume (10⁻⁶/K) | the overall force ratio to DFT | 38.60 × (0.99²/0.97 − 1) | 0.40 |
| Grüneisen parameter, αBV/Cv | supercell, mesh and strain | 1.03 − 1.07 | −0.04 |
| Grüneisen parameter, αBV/Cv | the two theories | 1.50 × 0.0289, which is BV/Cv in 10⁶ K | 0.04 |
| Grüneisen parameter, αBV/Cv | the overall force ratio to DFT | 1.07 × (0.99/0.97 − 1) | 0.02 |
| Cp (J/(K mol of atoms)) | supercell, mesh and strain | 24.30 − 24.33 | −0.03 |
| Cp (J/(K mol of atoms)) | the expansion's bar | 2 × 2.01/37.10 × 0.30, which is Cp − Cv | 0.03 |
| Vibrational entropy (J/(K mol of atoms)) | supercell, mesh and strain | 40.37 − 40.37 | 0.00 |
| Vibrational entropy (J/(K mol of atoms)) | the overall force ratio to DFT | 1.5R × ln 0.99 | −0.13 |
| Static bulk modulus (GPa) | supercell, mesh and strain | 36.87 − 36.86 | 0.01 |
| Static bulk modulus (GPa) | the overall force ratio to DFT | 36.86 × (1/0.99 − 1) | 0.37 |
| Bulk modulus, quasi-harmonic over volume (GPa) | the fit's range | 35.07 − 34.58 | 0.49 |
| Bulk modulus, quasi-harmonic over volume (GPa) | the overall force ratio to DFT | 34.58 × (1/0.99 − 1) | 0.35 |

A value's bar is the root of the sum of the squares of its changes, and at least one in the last place that is printed.

### The polymorph's values

| At 300 K | Value | Error bar | The bar covers | Spread among orderings |
| --- | --- | --- | --- | --- |
| Volume expansion, first order (10⁻⁶/K) | 32.6 | ±14.6 | supercell, mesh and strain; the two theories; the overall force ratio to DFT | 1.0 |
| Volume expansion, quasi-harmonic over volume (10⁻⁶/K) | 47.2 | ±18.0 | the two theories; the fit's range; the overall force ratio to DFT | 2.0 |
| Grüneisen parameter, αBV/Cv | 0.95 | ±0.43 | supercell, mesh and strain; the two theories; the overall force ratio to DFT | 0.03 |
| Cp (J/(K mol of atoms)) | 24.25 | ±0.21 | supercell, mesh and strain; the expansion's bar | 0.02 |
| Vibrational entropy (J/(K mol of atoms)) | 40.23 | ±0.13 | supercell, mesh and strain; the overall force ratio to DFT | 0.03 |
| Static bulk modulus (GPa) | 37.1 | ±0.4 | supercell, mesh and strain; the overall force ratio to DFT | 0.1 |
| Bulk modulus, quasi-harmonic over volume (GPa) | 30.7 | ±3.7 | the fit's range; the overall force ratio to DFT | 0.9 |
| Cp (J/(g K)) | 0.318 | ±0.003 | supercell, mesh and strain; the expansion's bar | 0.000 |
| Debye temperature of the hot limit, from the mean square frequency (K) | 264 | not calculated | nothing | 0 |

The linear expansion of ordering F1-1 at 300 K, to first order and in 10⁻⁶/K, is:

| Run | Along a | Along b | Along c | Least principal value | Middle | Greatest |
| --- | --- | --- | --- | --- | --- | --- |
| Main | 7.8 | 13.6 | 10.2 | 5.7 | 13.0 | 13.6 |
| Repeated with other settings | 7.8 | 13.8 | 9.7 | 5.4 | 12.8 | 13.8 |

Each error bar is the weighted mean of the orderings' own. No bar covers anharmonicity beyond the quasi-harmonic level or the functional's error. The test against DFT enters only as overall ratios of the forces in a fixed cell, and strains nothing, so the potential's error can be far over these bars, most of all in the bulk modulus. Values above room temperature assume that the phase survives. The electrons' heat capacity is left out.

## Thermal conductivity of the lattice of polymorph F1

The phonons here are calculated in the learned interatomic potential that was used for the structure search.

Phonons carry heat in two ways. Each mode travels as a particle until it is scattered, which gives κ = Σ c·v·v·τ/V from its heat capacity c, group velocity v and lifetime τ. Where branches lie closer together than their widths, heat also passes between them like a wave. That second part, the coherence, comes from the terms of the Green–Kubo formula that join two different branches at one wave vector, each weighted by a Lorentzian of their difference in frequency with the sum of their widths. It is negligible in simple crystals, but its share grows with temperature, and it can dominate in large or soft cells. Both need the modes' widths, and so the cubic part of the energy.

Polymorph F1 is an ensemble of orderings. The values are for ordering F1-1 (C2/m, 20 atoms) and ordering F1-6 (P1, 60 atoms), which stand for 95% and 5% of its weight at 300 K, each for itself and for any uncalculated orderings that are assigned to it. Its values are their averages with those weights, scaled to add up to one, at every temperature, and a spread is their weighted standard deviation. Each is a periodic ordering, so disorder within a crystal isn't included.

### Ordering F1-1

The structure (20 atoms in the primitive cell) is at rest in the potential, and its harmonic constants come from a supercell of 1200 atoms.

#### How anharmonic it is

Six supercells were drawn at each temperature from the harmonic phonons' own distribution of displacements, with zero-point motion and without modes under 0.3 THz. The measure is the rms of the force that the harmonic constants miss, over the rms of the whole force. The test's supercell is smaller than the phonons', and has harmonic constants of its own. Perturbation theory is taken here to be rough where that passes 0.4.

| T (K) | All atoms | Al | Sr | Y |
| --- | --- | --- | --- | --- |
| 100 | 0.124 | 0.126 | 0.122 | 0.123 |
| 300 | 0.190 | 0.216 | 0.180 | 0.184 |
| 600 | 0.267 | 0.298 | 0.251 | 0.260 |

#### Third-order force constants

Each atom of the primitive cell was moved by ±0.03 Å along each axis, together with each atom within 6.96 Å of it, in a supercell of 240 atoms. That took 38,016 supercells. From the force F on a third atom, Φ = −[F(+,+) − F(+,−) − F(−,+) + F(−,−)]/(4h²), where h is the step. The constants were kept for the 28,362 ordered sets of three atoms, the first in the primitive cell, that all lie within that range of one another. They should not depend on the order of the three, and averaging over the orders changed them by 4.99%. They should also sum to zero over any one atom, since moving the whole crystal costs nothing. The cut-off breaks that rule slightly, and restoring it changed them by 2.38%.

#### Widths

A mode decays into two others, or merges with one, at a rate given by the golden rule, and its width is that rate over 2π. The sum runs over a mesh of 480 wave vectors, of which 136 are distinct, with tetrahedra for the conservation of energy. Natural isotopes add a width that doesn't depend on temperature. Widths here are full widths in THz, and a lifetime is τ = 1/(2π × width). These are the optical modes at Γ. The rule fails for a mode that is wider than its frequency, and overstates the isotopes' width in a flat branch.

| Mode | THz | Width at 100 K | 300 K | 600 K | From isotopes | Lifetime at 300 K (ps) |
| --- | --- | --- | --- | --- | --- | --- |
| 4 | 0.86 | 0.0044 | 0.0151 | 0.0306 | 0.0000 | 10.5 |
| 5 | 0.88 | 0.0052 | 0.0169 | 0.0341 | 0.0000 | 9.41 |
| 6 | 0.96 | 0.0105 | 0.0344 | 0.0694 | 0.0000 | 4.63 |
| 7 | 1.02 | 0.0041 | 0.0140 | 0.0283 | 0.0000 | 11.4 |
| 8 | 1.35 | 0.0142 | 0.0468 | 0.0946 | 0.0000 | 3.40 |
| 9 | 1.36 | 0.0037 | 0.0123 | 0.0249 | 0.0000 | 12.9 |
| 10 | 1.60 | 0.0048 | 0.0162 | 0.0327 | 0.0000 | 9.83 |
| 11 | 1.66 | 0.0088 | 0.0294 | 0.0594 | 0.0000 | 5.41 |
| 12 | 1.74 | 0.0111 | 0.0373 | 0.0755 | 0.0001 | 4.27 |
| 13 | 1.85 | 0.0092 | 0.0324 | 0.0660 | 0.0000 | 4.91 |
| 14 | 1.89 | 0.0087 | 0.0298 | 0.0603 | 0.0000 | 5.35 |
| 15 | 2.19 | 0.0089 | 0.0290 | 0.0585 | 0.0000 | 5.49 |
| 16 | 2.20 | 0.0082 | 0.0305 | 0.0623 | 0.0000 | 5.22 |
| 17 | 2.33 | 0.0112 | 0.0354 | 0.0713 | 0.0001 | 4.48 |
| 18 | 2.35 | 0.0080 | 0.0292 | 0.0597 | 0.0000 | 5.44 |
| 19 | 2.42 | 0.0106 | 0.0401 | 0.0820 | 0.0000 | 3.97 |
| 20 | 2.45 | 0.0117 | 0.0373 | 0.0752 | 0.0001 | 4.25 |
| 21 | 2.45 | 0.0102 | 0.0362 | 0.0737 | 0.0000 | 4.39 |
| 22 | 2.58 | 0.0190 | 0.0630 | 0.1273 | 0.0000 | 2.53 |
| 23 | 2.61 | 0.0112 | 0.0426 | 0.0872 | 0.0000 | 3.74 |
| 24 | 2.69 | 0.0150 | 0.0481 | 0.0970 | 0.0000 | 3.30 |
| 25 | 2.69 | 0.0196 | 0.0607 | 0.1218 | 0.0001 | 2.62 |
| 26 | 2.84 | 0.0082 | 0.0293 | 0.0597 | 0.0000 | 5.43 |
| 27 | 2.87 | 0.0087 | 0.0321 | 0.0655 | 0.0000 | 4.96 |
| 28 | 2.96 | 0.0106 | 0.0331 | 0.0665 | 0.0001 | 4.80 |
| 29 | 3.02 | 0.0127 | 0.0401 | 0.0808 | 0.0000 | 3.96 |
| 30 | 3.41 | 0.0142 | 0.0425 | 0.0850 | 0.0001 | 3.74 |
| 31 | 3.44 | 0.0112 | 0.0346 | 0.0696 | 0.0000 | 4.59 |
| 32 | 3.50 | 0.0128 | 0.0378 | 0.0755 | 0.0003 | 4.18 |
| 33 | 3.71 | 0.0178 | 0.0532 | 0.1064 | 0.0001 | 2.99 |
| 34 | 3.75 | 0.0157 | 0.0459 | 0.0917 | 0.0001 | 3.46 |
| 35 | 3.78 | 0.0087 | 0.0278 | 0.0562 | 0.0000 | 5.71 |
| 36 | 3.93 | 0.0186 | 0.0551 | 0.1102 | 0.0000 | 2.89 |
| 37 | 3.96 | 0.0146 | 0.0441 | 0.0884 | 0.0000 | 3.61 |
| 38 | 4.00 | 0.0106 | 0.0346 | 0.0699 | 0.0000 | 4.60 |
| 39 | 4.04 | 0.0204 | 0.0603 | 0.1204 | 0.0000 | 2.64 |
| 40 | 4.06 | 0.0212 | 0.0626 | 0.1250 | 0.0000 | 2.54 |
| 41 | 4.16 | 0.0144 | 0.0429 | 0.0858 | 0.0000 | 3.71 |
| 42 | 4.18 | 0.0198 | 0.0581 | 0.1160 | 0.0000 | 2.74 |
| 43 | 4.26 | 0.0134 | 0.0468 | 0.0953 | 0.0000 | 3.40 |
| 44 | 4.47 | 0.0153 | 0.0521 | 0.1057 | 0.0000 | 3.06 |
| 45 | 4.62 | 0.0277 | 0.0800 | 0.1596 | 0.0000 | 1.99 |
| 46 | 4.77 | 0.0259 | 0.0746 | 0.1488 | 0.0000 | 2.13 |
| 47 | 5.11 | 0.0258 | 0.0731 | 0.1455 | 0.0000 | 2.18 |
| 48 | 5.41 | 0.0238 | 0.0664 | 0.1318 | 0.0000 | 2.40 |
| 49 | 5.49 | 0.0657 | 0.1846 | 0.3670 | 0.0000 | 0.862 |
| 50 | 5.76 | 0.0647 | 0.1769 | 0.3506 | 0.0000 | 0.900 |
| 51 | 6.10 | 0.0606 | 0.1617 | 0.3195 | 0.0000 | 0.984 |
| 52 | 6.15 | 0.0600 | 0.1589 | 0.3139 | 0.0000 | 1.00 |
| 53 | 6.91 | 0.0324 | 0.0836 | 0.1645 | 0.0000 | 1.90 |
| 54 | 6.93 | 0.0341 | 0.0880 | 0.1732 | 0.0000 | 1.81 |
| 55 | 6.95 | 0.0310 | 0.0799 | 0.1572 | 0.0000 | 1.99 |
| 56 | 6.96 | 0.0281 | 0.0727 | 0.1431 | 0.0000 | 2.19 |
| 57 | 7.19 | 0.0350 | 0.0884 | 0.1736 | 0.0000 | 1.80 |
| 58 | 7.19 | 0.0347 | 0.0877 | 0.1721 | 0.0000 | 1.82 |
| 59 | 7.29 | 0.0336 | 0.0846 | 0.1661 | 0.0000 | 1.88 |
| 60 | 7.32 | 0.0397 | 0.1002 | 0.1966 | 0.0000 | 1.59 |

Over the whole mesh at 300 K, with the branches numbered by frequency and the means weighted by heat capacity:

| Branch | Mean THz | Heat capacity (kJ/(m³ K)) | Mean speed (km/s) | Mean width (THz) | Particle conductivity (mW/(m K)) |
| --- | --- | --- | --- | --- | --- |
| 1 | 0.93 | 22.0 | 0.803 | 0.0418 | 104.9 |
| 2 | 1.32 | 21.9 | 1.164 | 0.0421 | 147.4 |
| 3 | 1.51 | 21.9 | 1.041 | 0.0411 | 137.5 |
| 4 | 1.63 | 21.9 | 1.044 | 0.0438 | 71.9 |
| 5 | 1.72 | 21.9 | 1.085 | 0.0395 | 84.2 |
| 6 | 1.81 | 21.9 | 1.016 | 0.0401 | 55.1 |
| 7 | 1.91 | 21.9 | 0.978 | 0.0405 | 57.1 |
| 8 | 2.01 | 21.9 | 0.981 | 0.0397 | 50.1 |
| 9 | 2.09 | 21.9 | 0.839 | 0.0391 | 36.4 |
| 10 | 2.18 | 21.8 | 0.889 | 0.0386 | 35.0 |
| 11 | 2.25 | 21.8 | 0.888 | 0.0360 | 42.5 |
| 12 | 2.33 | 21.8 | 0.782 | 0.0364 | 26.4 |
| 13 | 2.39 | 21.8 | 0.713 | 0.0368 | 22.6 |
| 14 | 2.46 | 21.8 | 0.773 | 0.0352 | 25.9 |
| 15 | 2.53 | 21.8 | 0.695 | 0.0348 | 20.2 |
| 16 | 2.58 | 21.7 | 0.716 | 0.0397 | 20.7 |
| 17 | 2.64 | 21.7 | 0.715 | 0.0413 | 19.9 |
| 18 | 2.70 | 21.7 | 0.653 | 0.0413 | 18.2 |
| 19 | 2.75 | 21.7 | 0.782 | 0.0436 | 22.8 |
| 20 | 2.82 | 21.7 | 0.861 | 0.0473 | 24.3 |
| 21 | 2.88 | 21.7 | 0.795 | 0.0475 | 21.2 |
| 22 | 2.94 | 21.7 | 0.837 | 0.0496 | 23.4 |
| 23 | 3.01 | 21.6 | 0.759 | 0.0546 | 17.0 |
| 24 | 3.08 | 21.6 | 0.684 | 0.0527 | 14.7 |
| 25 | 3.14 | 21.6 | 0.720 | 0.0542 | 16.4 |
| 26 | 3.20 | 21.6 | 0.663 | 0.0553 | 15.2 |
| 27 | 3.25 | 21.6 | 0.685 | 0.0553 | 14.2 |
| 28 | 3.31 | 21.5 | 0.503 | 0.0569 | 8.0 |
| 29 | 3.37 | 21.5 | 0.597 | 0.0556 | 11.0 |
| 30 | 3.43 | 21.5 | 0.522 | 0.0535 | 7.2 |
| 31 | 3.48 | 21.5 | 0.511 | 0.0520 | 8.2 |
| 32 | 3.54 | 21.5 | 0.632 | 0.0508 | 12.1 |
| 33 | 3.61 | 21.5 | 0.536 | 0.0505 | 10.1 |
| 34 | 3.67 | 21.4 | 0.582 | 0.0518 | 9.9 |
| 35 | 3.73 | 21.4 | 0.586 | 0.0519 | 10.5 |
| 36 | 3.82 | 21.4 | 0.638 | 0.0560 | 10.6 |
| 37 | 3.91 | 21.4 | 0.598 | 0.0540 | 10.0 |
| 38 | 3.99 | 21.3 | 0.586 | 0.0537 | 9.8 |
| 39 | 4.07 | 21.3 | 0.581 | 0.0561 | 9.8 |
| 40 | 4.15 | 21.3 | 0.492 | 0.0573 | 7.5 |
| 41 | 4.21 | 21.2 | 0.369 | 0.0588 | 4.0 |
| 42 | 4.29 | 21.2 | 0.370 | 0.0568 | 4.3 |
| 43 | 4.41 | 21.2 | 0.426 | 0.0567 | 5.2 |
| 44 | 4.52 | 21.1 | 0.362 | 0.0580 | 3.6 |
| 45 | 4.70 | 21.0 | 0.462 | 0.0582 | 5.6 |
| 46 | 4.89 | 21.0 | 0.263 | 0.0591 | 1.8 |
| 47 | 5.07 | 20.9 | 0.196 | 0.0620 | 1.0 |
| 48 | 5.21 | 20.8 | 0.301 | 0.0636 | 2.5 |
| 49 | 5.67 | 20.6 | 0.266 | 0.2182 | 0.6 |
| 50 | 5.84 | 20.5 | 0.145 | 0.1875 | 0.2 |
| 51 | 6.10 | 20.4 | 0.110 | 0.1779 | 0.1 |
| 52 | 6.12 | 20.4 | 0.151 | 0.1725 | 0.2 |
| 53 | 7.17 | 19.8 | 0.304 | 0.0752 | 2.1 |
| 54 | 7.19 | 19.8 | 0.322 | 0.0750 | 2.6 |
| 55 | 7.23 | 19.8 | 0.392 | 0.0745 | 3.2 |
| 56 | 7.25 | 19.7 | 0.346 | 0.0742 | 2.9 |
| 57 | 7.39 | 19.7 | 0.396 | 0.0798 | 3.6 |
| 58 | 7.42 | 19.6 | 0.404 | 0.0849 | 3.7 |
| 59 | 7.51 | 19.6 | 0.404 | 0.0822 | 4.2 |
| 60 | 7.55 | 19.6 | 0.425 | 0.0948 | 3.9 |

The heat capacity comes to 1.27 MJ/(m³ K), and the last column to 1.33 W/(m K). The mean mode moves at 0.61 km/s and has a width of 0.062 THz, against a mean spacing between branches of 7.89/60 = 0.13 THz. Weighted by the particle conductivity, the median speed is 1.63 km/s, the median lifetime 5.1 ps and the median mean free path 7.9 nm.

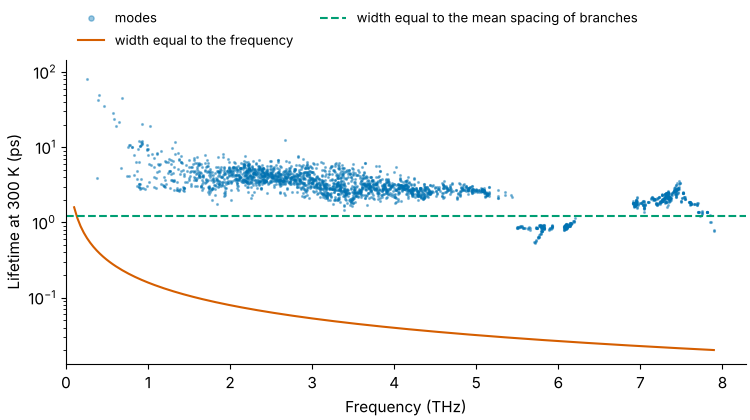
The lifetimes at 300 K of 2,500 modes of ordering F1-1, picked at random from the mesh's distinct wave vectors. Modes below the dashed line overlap their neighbours, as do some above it where branches crowd. Below the solid line a mode would hardly oscillate, and none of those drawn lies there.

#### The conductivity

Conductivities are in W/(m K). x, y and z are the Cartesian axes in which the conventional cell's unit vectors are a = (1.000, 0.000, 0.000), b = (0.000, 1.000, 0.000), c = (−0.102, 0.000, 0.995).

| T (K) | xx | yy | zz | yz | xz | xy | Mean as particles | Mean between branches | Mean in total | Width ÷ frequency, capped at 100%, mean by heat capacity |
| --- | --- | --- | --- | --- | --- | --- | --- | --- | --- | --- |
| 50 | 8.467 | 13.152 | 4.743 | 0.000 | −0.193 | 0.000 | 8.695 | 0.093 | 8.788 | 0.2% |
| 100 | 3.804 | 6.706 | 2.164 | 0.000 | −0.009 | 0.000 | 4.053 | 0.172 | 4.225 | 0.6% |
| 150 | 2.550 | 4.623 | 1.479 | 0.000 | 0.016 | 0.000 | 2.668 | 0.216 | 2.884 | 0.9% |
| 200 | 1.964 | 3.583 | 1.166 | 0.000 | 0.026 | 0.000 | 1.993 | 0.245 | 2.238 | 1.1% |
| 300 | 1.401 | 2.539 | 0.875 | 0.000 | 0.036 | 0.000 | 1.325 | 0.280 | 1.605 | 1.7% |
| 400 | 1.127 | 2.014 | 0.740 | 0.000 | 0.041 | 0.000 | 0.993 | 0.300 | 1.294 | 2.3% |
| 500 | 0.965 | 1.697 | 0.663 | 0.000 | 0.044 | 0.000 | 0.794 | 0.314 | 1.108 | 2.9% |
| 600 | 0.857 | 1.483 | 0.613 | 0.000 | 0.046 | 0.000 | 0.662 | 0.322 | 0.984 | 3.4% |
| 750 | 0.749 | 1.265 | 0.565 | 0.000 | 0.047 | 0.000 | 0.530 | 0.330 | 0.860 | 4.3% |
| 900 | 0.677 | 1.117 | 0.532 | 0.000 | 0.048 | 0.000 | 0.441 | 0.334 | 0.775 | 5.2% |

At 300 K the principal values are 0.873, 1.40 and 2.54, and the terms between branches give 17% of the mean. From 300 to 600 K the mean goes as T to the power −0.71, where particles with a classical heat capacity would give −1. The value at 50 K hangs on few modes, and is the least sure.

With the heat capacity C, the mean conductivity gives the diffusivity κ/C, which sets how fast a change of temperature spreads, and the effusivity √(κC), which sets how much heat a surface takes up.

| T (K) | κ (W/(m K)) | C (MJ/(m³ K)) | Diffusivity (mm²/s) | Effusivity (W √s/(m² K)) |
| --- | --- | --- | --- | --- |
| 100 | 4.22 | 0.987 | 4.28 | 2040 |
| 300 | 1.61 | 1.27 | 1.26 | 1430 |
| 600 | 0.984 | 1.31 | 0.751 | 1140 |

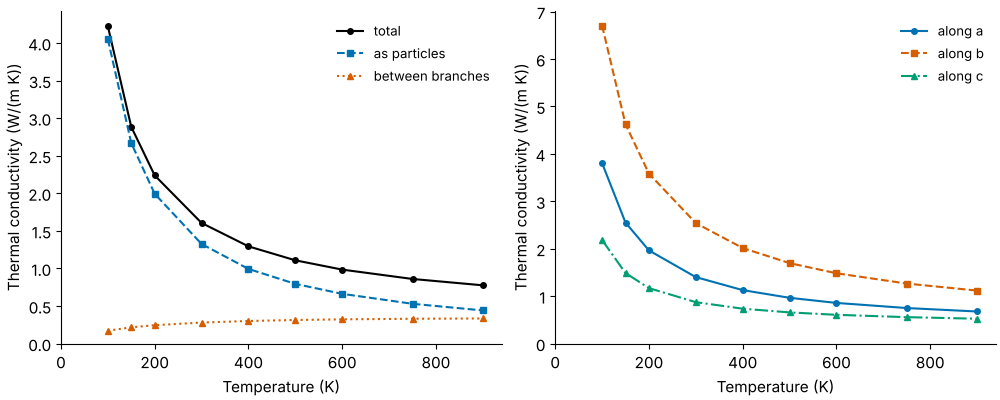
The lattice's thermal conductivity of ordering F1-1, from the first run (on a mesh, with Lorentzian lines), as the mean over directions with its two parts (left), and in total along the conventional cell's axes (right).

#### Which phonons carry it

| Frequency (THz) | Particle conductivity at 300 K (mW/(m K)) |
| --- | --- |
| 0.00 to 0.39 | 31.0 |
| 0.39 to 0.79 | 216.8 |
| 0.79 to 1.18 | 169.8 |
| 1.18 to 1.58 | 165.6 |
| 1.58 to 1.97 | 162.6 |
| 1.97 to 2.37 | 126.7 |
| 2.37 to 2.76 | 134.4 |
| 2.76 to 3.16 | 115.8 |
| 3.16 to 3.55 | 72.8 |
| 3.55 to 3.95 | 50.9 |
| 3.95 to 4.34 | 33.5 |
| 4.34 to 4.74 | 10.5 |
| 4.74 to 5.13 | 5.0 |
| 5.13 to 5.53 | 2.4 |
| 5.53 to 5.92 | 0.8 |
| 5.92 to 6.32 | 0.3 |
| 6.32 to 6.71 | 0.0 |
| 6.71 to 7.11 | 2.8 |
| 7.11 to 7.50 | 13.5 |
| 7.50 to 7.90 | 10.0 |

| Mean free path up to (nm) | Share of the particle conductivity |
| --- | --- |
| 0.48 | 0.2% |
| 0.96 | 1.2% |
| 1.9 | 7.2% |
| 3.9 | 25.2% |
| 7.7 | 49.3% |
| 15 | 66.7% |
| 31 | 78.7% |
| 62 | 86.1% |
| 124 | 92.9% |

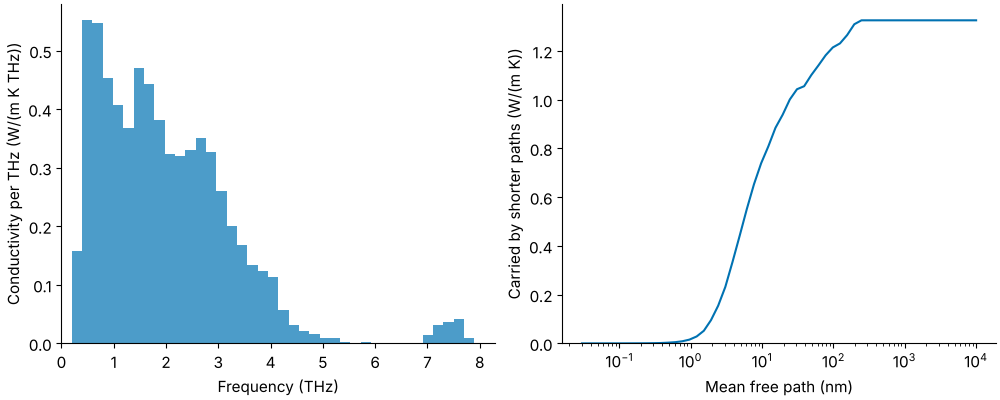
Which phonons of ordering F1-1 carry the particle part of the conductivity at 300 K, by frequency (left) and accumulated over mean free path (right). Half of it comes from under 1.8 THz, and half from paths shorter than 7.9 nm.

Walls a distance L apart add a rate of about v/L to each mode. This is the mean conductivity with them, taking the terms between branches as unchanged, beside that of an isotopically pure crystal.

| T (K) | Large crystal | L = 10 nm | L = 30 nm | L = 100 nm | L = 1,000 nm | No isotopes |
| --- | --- | --- | --- | --- | --- | --- |
| 100 | 4.22 | 1.27 | 2.05 | 2.89 | 3.91 | 4.23 |
| 300 | 1.61 | 0.950 | 1.20 | 1.40 | 1.57 | 1.61 |
| 600 | 0.984 | 0.741 | 0.845 | 0.921 | 0.976 | 0.985 |

#### Convergence

At 300 K, as means over directions in W/(m K):

| Run | Wave vectors | Range of the constants (Å) | As particles | Between branches | Total |
| --- | --- | --- | --- | --- | --- |
| Main | 480 | 6.96 | 1.325 | 0.280 | 1.605 |
| Coarser mesh | 132 | 6.96 | 1.107 | 0.305 | 1.412 |
| Coarser mesh and shorter range | 132 | 5.82 | 1.155 | 0.302 | 1.457 |

The bar below also uses the test against r²SCAN+rVV10 that was made for the thermal expansion, in which the potential's harmonic forces were 0.99 times DFT's, and its anharmonic ones 0.97 times.

The runs' differences give an error bar on the mean at 300 K. Where the finer mesh gives more, what a mesh misses is taken to go as its spacing. The particle part goes as the harmonic constants to the power 3.5, over the square of the cubic ones, and the coherence roughly as the root of the harmonic ones. Scaling each set to match DFT's forces gives the last two rows.

| Source | Arithmetic | Change (W/(m K)) |
| --- | --- | --- |
| Mesh, carried on to an endless one | (1.605 − 1.412)/(∛(480/132) − 1) | 0.359 |
| Range of the constants | 1.457 − 1.412 | 0.045 |
| The potential against DFT, in the particle part | 1.325 × (0.97²/0.99^3.5 − 1) | −0.034 |
| The potential against DFT, in the coherence | 0.280 × (1/√0.99 − 1) | 0.001 |

The root of the sum of their squares is 0.363 W/(m K).

A finite mesh misses the longest sound waves, and relaxation times treat collisions that keep the crystal momentum as if they resisted the flow. Both tend to make the value too low, and leaving out four-phonon scattering and defects makes it too high.

### Ordering F1-6

The structure (60 atoms in the primitive cell) is at rest in the potential, and its harmonic constants come from a supercell of 1320 atoms.

#### How anharmonic it is

Six supercells were drawn at each temperature from the harmonic phonons' own distribution of displacements, with zero-point motion and without modes under 0.3 THz. The measure is the rms of the force that the harmonic constants miss, over the rms of the whole force. The test's supercell is smaller than the phonons', and has harmonic constants of its own. Perturbation theory is taken here to be rough where that passes 0.4.

| T (K) | All atoms | Al | Sr | Y |
| --- | --- | --- | --- | --- |
| 100 | 0.121 | 0.125 | 0.119 | 0.120 |
| 300 | 0.191 | 0.204 | 0.188 | 0.187 |
| 600 | 0.273 | 0.311 | 0.255 | 0.263 |

#### Third-order force constants

Each atom of the primitive cell was moved by ±0.03 Å along each axis, together with each atom within 6.88 Å of it, in a supercell of 240 atoms. That took 112,104 supercells. From the force F on a third atom, Φ = −[F(+,+) − F(+,−) − F(−,+) + F(−,−)]/(4h²), where h is the step. The constants were kept for the 82,482 ordered sets of three atoms, the first in the primitive cell, that all lie within that range of one another. They should not depend on the order of the three, and averaging over the orders changed them by 6.36%. They should also sum to zero over any one atom, since moving the whole crystal costs nothing. The cut-off breaks that rule slightly, and restoring it changed them by 2.90%.

#### Widths

A mode decays into two others, or merges with one, at a rate given by the golden rule, and its width is that rate over 2π. The sum runs over a mesh of 108 wave vectors, of which 56 are distinct, with tetrahedra for the conservation of energy. Natural isotopes add a width that doesn't depend on temperature. Widths here are full widths in THz, and a lifetime is τ = 1/(2π × width). These are the optical modes at Γ. The rule fails for a mode that is wider than its frequency, and overstates the isotopes' width in a flat branch.

| Mode | THz | Width at 100 K | 300 K | 600 K | From isotopes | Lifetime at 300 K (ps) |
| --- | --- | --- | --- | --- | --- | --- |
| 4 | 0.83 | 0.0066 | 0.0213 | 0.0430 | 0.0000 | 7.47 |
| 5 | 0.86 | 0.0052 | 0.0170 | 0.0344 | 0.0000 | 9.34 |
| 6 | 0.98 | 0.0048 | 0.0161 | 0.0326 | 0.0000 | 9.88 |
| 7 | 1.03 | 0.0097 | 0.0323 | 0.0652 | 0.0000 | 4.93 |
| 8 | 1.19 | 0.0187 | 0.0607 | 0.1223 | 0.0000 | 2.62 |
| 9 | 1.24 | 0.0174 | 0.0562 | 0.1132 | 0.0000 | 2.83 |
| 10 | 1.34 | 0.0118 | 0.0382 | 0.0769 | 0.0000 | 4.17 |
| 11 | 1.45 | 0.0178 | 0.0584 | 0.1179 | 0.0001 | 2.72 |
| 12 | 1.53 | 0.0144 | 0.0487 | 0.0987 | 0.0000 | 3.26 |
| 13 | 1.56 | 0.0127 | 0.0427 | 0.0865 | 0.0000 | 3.72 |
| 14 | 1.58 | 0.0176 | 0.0588 | 0.1189 | 0.0000 | 2.71 |
| 15 | 1.58 | 0.0135 | 0.0461 | 0.0935 | 0.0000 | 3.45 |
| 16 | 1.60 | 0.0116 | 0.0407 | 0.0827 | 0.0000 | 3.91 |
| 17 | 1.63 | 0.0153 | 0.0516 | 0.1046 | 0.0000 | 3.08 |
| 18 | 1.65 | 0.0078 | 0.0260 | 0.0525 | 0.0000 | 6.12 |
| 19 | 1.73 | 0.0162 | 0.0535 | 0.1081 | 0.0001 | 2.97 |
| 20 | 1.80 | 0.0147 | 0.0490 | 0.0991 | 0.0000 | 3.25 |
| 21 | 1.83 | 0.0204 | 0.0659 | 0.1327 | 0.0001 | 2.41 |
| 22 | 1.85 | 0.0119 | 0.0397 | 0.0803 | 0.0000 | 4.00 |
| 23 | 1.86 | 0.0144 | 0.0476 | 0.0961 | 0.0001 | 3.34 |
| 24 | 1.88 | 0.0120 | 0.0410 | 0.0831 | 0.0000 | 3.88 |
| 25 | 1.90 | 0.0120 | 0.0408 | 0.0826 | 0.0000 | 3.90 |
| 26 | 1.91 | 0.0166 | 0.0548 | 0.1108 | 0.0000 | 2.90 |
| 27 | 1.96 | 0.0140 | 0.0469 | 0.0948 | 0.0000 | 3.39 |
| 28 | 2.03 | 0.0133 | 0.0449 | 0.0909 | 0.0000 | 3.54 |
| 29 | 2.07 | 0.0123 | 0.0426 | 0.0864 | 0.0000 | 3.74 |
| 30 | 2.10 | 0.0119 | 0.0408 | 0.0828 | 0.0000 | 3.90 |
| 31 | 2.12 | 0.0131 | 0.0436 | 0.0882 | 0.0001 | 3.64 |
| 32 | 2.13 | 0.0117 | 0.0405 | 0.0823 | 0.0001 | 3.92 |
| 33 | 2.17 | 0.0114 | 0.0392 | 0.0795 | 0.0000 | 4.06 |
| 34 | 2.19 | 0.0119 | 0.0411 | 0.0835 | 0.0001 | 3.86 |
| 35 | 2.21 | 0.0111 | 0.0386 | 0.0784 | 0.0000 | 4.12 |
| 36 | 2.23 | 0.0115 | 0.0396 | 0.0803 | 0.0000 | 4.02 |
| 37 | 2.24 | 0.0122 | 0.0426 | 0.0866 | 0.0000 | 3.73 |
| 38 | 2.27 | 0.0138 | 0.0458 | 0.0927 | 0.0001 | 3.47 |
| 39 | 2.35 | 0.0131 | 0.0436 | 0.0881 | 0.0001 | 3.64 |
| 40 | 2.39 | 0.0128 | 0.0416 | 0.0839 | 0.0001 | 3.82 |
| 41 | 2.40 | 0.0113 | 0.0387 | 0.0785 | 0.0000 | 4.11 |
| 42 | 2.42 | 0.0145 | 0.0468 | 0.0944 | 0.0001 | 3.39 |
| 43 | 2.46 | 0.0123 | 0.0406 | 0.0820 | 0.0001 | 3.91 |
| 44 | 2.47 | 0.0128 | 0.0434 | 0.0880 | 0.0000 | 3.66 |
| 45 | 2.48 | 0.0134 | 0.0471 | 0.0958 | 0.0000 | 3.38 |
| 46 | 2.52 | 0.0128 | 0.0413 | 0.0833 | 0.0001 | 3.84 |
| 47 | 2.54 | 0.0143 | 0.0477 | 0.0965 | 0.0000 | 3.33 |
| 48 | 2.56 | 0.0104 | 0.0343 | 0.0692 | 0.0000 | 4.64 |
| 49 | 2.60 | 0.0131 | 0.0423 | 0.0853 | 0.0000 | 3.76 |
| 50 | 2.61 | 0.0127 | 0.0418 | 0.0844 | 0.0001 | 3.80 |
| 51 | 2.61 | 0.0114 | 0.0403 | 0.0819 | 0.0000 | 3.95 |
| 52 | 2.63 | 0.0122 | 0.0409 | 0.0829 | 0.0001 | 3.88 |
| 53 | 2.66 | 0.0130 | 0.0407 | 0.0819 | 0.0001 | 3.90 |
| 54 | 2.69 | 0.0133 | 0.0425 | 0.0857 | 0.0001 | 3.73 |
| 55 | 2.71 | 0.0126 | 0.0418 | 0.0846 | 0.0000 | 3.80 |
| 56 | 2.72 | 0.0122 | 0.0390 | 0.0785 | 0.0001 | 4.07 |
| 57 | 2.77 | 0.0101 | 0.0334 | 0.0675 | 0.0000 | 4.76 |
| 58 | 2.81 | 0.0079 | 0.0274 | 0.0557 | 0.0000 | 5.80 |
| 59 | 2.85 | 0.0127 | 0.0426 | 0.0862 | 0.0001 | 3.73 |
| 60 | 2.87 | 0.0130 | 0.0433 | 0.0876 | 0.0001 | 3.67 |
| 61 | 2.89 | 0.0113 | 0.0380 | 0.0770 | 0.0001 | 4.18 |
| 62 | 2.90 | 0.0105 | 0.0367 | 0.0747 | 0.0000 | 4.33 |
| 63 | 2.90 | 0.0127 | 0.0430 | 0.0872 | 0.0001 | 3.69 |
| 64 | 2.91 | 0.0122 | 0.0400 | 0.0809 | 0.0001 | 3.97 |
| 65 | 2.93 | 0.0162 | 0.0536 | 0.1083 | 0.0001 | 2.97 |
| 66 | 2.95 | 0.0162 | 0.0553 | 0.1121 | 0.0001 | 2.88 |
| 67 | 3.01 | 0.0170 | 0.0562 | 0.1138 | 0.0000 | 2.83 |
| 68 | 3.03 | 0.0144 | 0.0484 | 0.0980 | 0.0000 | 3.29 |
| 69 | 3.04 | 0.0188 | 0.0685 | 0.1398 | 0.0000 | 2.32 |
| 70 | 3.04 | 0.0169 | 0.0614 | 0.1253 | 0.0000 | 2.59 |
| 71 | 3.07 | 0.0189 | 0.0685 | 0.1399 | 0.0000 | 2.32 |
| 72 | 3.07 | 0.0179 | 0.0645 | 0.1318 | 0.0000 | 2.47 |
| 73 | 3.09 | 0.0174 | 0.0640 | 0.1309 | 0.0000 | 2.49 |
| 74 | 3.10 | 0.0175 | 0.0570 | 0.1152 | 0.0000 | 2.79 |
| 75 | 3.11 | 0.0140 | 0.0495 | 0.1010 | 0.0000 | 3.21 |
| 76 | 3.16 | 0.0195 | 0.0613 | 0.1234 | 0.0001 | 2.59 |
| 77 | 3.19 | 0.0183 | 0.0581 | 0.1170 | 0.0001 | 2.74 |
| 78 | 3.27 | 0.0176 | 0.0544 | 0.1091 | 0.0001 | 2.92 |
| 79 | 3.30 | 0.0213 | 0.0658 | 0.1322 | 0.0001 | 2.41 |
| 80 | 3.33 | 0.0196 | 0.0606 | 0.1217 | 0.0001 | 2.62 |
| 81 | 3.33 | 0.0177 | 0.0536 | 0.1074 | 0.0001 | 2.97 |
| 82 | 3.35 | 0.0209 | 0.0638 | 0.1279 | 0.0002 | 2.49 |
| 83 | 3.36 | 0.0203 | 0.0623 | 0.1251 | 0.0001 | 2.55 |
| 84 | 3.38 | 0.0205 | 0.0624 | 0.1251 | 0.0001 | 2.55 |
| 85 | 3.41 | 0.0211 | 0.0666 | 0.1341 | 0.0001 | 2.39 |
| 86 | 3.44 | 0.0168 | 0.0522 | 0.1049 | 0.0001 | 3.04 |
| 87 | 3.44 | 0.0181 | 0.0546 | 0.1093 | 0.0002 | 2.91 |
| 88 | 3.46 | 0.0206 | 0.0636 | 0.1277 | 0.0001 | 2.50 |
| 89 | 3.49 | 0.0196 | 0.0599 | 0.1201 | 0.0002 | 2.65 |
| 90 | 3.50 | 0.0207 | 0.0632 | 0.1267 | 0.0002 | 2.51 |
| 91 | 3.52 | 0.0200 | 0.0628 | 0.1263 | 0.0001 | 2.53 |
| 92 | 3.55 | 0.0197 | 0.0600 | 0.1202 | 0.0003 | 2.64 |
| 93 | 3.57 | 0.0223 | 0.0689 | 0.1384 | 0.0002 | 2.31 |
| 94 | 3.58 | 0.0192 | 0.0608 | 0.1225 | 0.0000 | 2.61 |
| 95 | 3.59 | 0.0194 | 0.0595 | 0.1195 | 0.0002 | 2.67 |
| 96 | 3.61 | 0.0189 | 0.0569 | 0.1139 | 0.0001 | 2.79 |
| 97 | 3.63 | 0.0239 | 0.0720 | 0.1443 | 0.0002 | 2.20 |
| 98 | 3.66 | 0.0213 | 0.0641 | 0.1285 | 0.0003 | 2.47 |
| 99 | 3.67 | 0.0186 | 0.0565 | 0.1132 | 0.0000 | 2.82 |
| 100 | 3.69 | 0.0200 | 0.0614 | 0.1233 | 0.0001 | 2.59 |
| 101 | 3.71 | 0.0188 | 0.0589 | 0.1185 | 0.0001 | 2.69 |
| 102 | 3.74 | 0.0166 | 0.0508 | 0.1020 | 0.0000 | 3.13 |
| 103 | 3.77 | 0.0163 | 0.0494 | 0.0989 | 0.0002 | 3.21 |
| 104 | 3.77 | 0.0145 | 0.0448 | 0.0899 | 0.0001 | 3.55 |
| 105 | 3.82 | 0.0199 | 0.0593 | 0.1185 | 0.0001 | 2.68 |
| 106 | 3.87 | 0.0179 | 0.0548 | 0.1099 | 0.0000 | 2.90 |
| 107 | 3.89 | 0.0201 | 0.0600 | 0.1201 | 0.0000 | 2.65 |
| 108 | 3.91 | 0.0175 | 0.0535 | 0.1074 | 0.0000 | 2.97 |
| 109 | 3.92 | 0.0173 | 0.0519 | 0.1039 | 0.0000 | 3.07 |
| 110 | 3.94 | 0.0175 | 0.0531 | 0.1063 | 0.0000 | 3.00 |
| 111 | 3.96 | 0.0174 | 0.0527 | 0.1055 | 0.0000 | 3.02 |
| 112 | 3.98 | 0.0173 | 0.0525 | 0.1052 | 0.0000 | 3.03 |
| 113 | 3.98 | 0.0131 | 0.0434 | 0.0878 | 0.0000 | 3.67 |
| 114 | 4.01 | 0.0174 | 0.0522 | 0.1046 | 0.0000 | 3.05 |
| 115 | 4.02 | 0.0197 | 0.0617 | 0.1241 | 0.0000 | 2.58 |
| 116 | 4.04 | 0.0185 | 0.0571 | 0.1147 | 0.0000 | 2.79 |
| 117 | 4.07 | 0.0193 | 0.0582 | 0.1166 | 0.0000 | 2.73 |
| 118 | 4.07 | 0.0203 | 0.0618 | 0.1239 | 0.0000 | 2.58 |
| 119 | 4.13 | 0.0186 | 0.0558 | 0.1118 | 0.0000 | 2.85 |
| 120 | 4.15 | 0.0233 | 0.0723 | 0.1454 | 0.0000 | 2.20 |
| 121 | 4.18 | 0.0216 | 0.0641 | 0.1282 | 0.0000 | 2.48 |
| 122 | 4.19 | 0.0233 | 0.0734 | 0.1478 | 0.0000 | 2.17 |
| 123 | 4.24 | 0.0138 | 0.0471 | 0.0957 | 0.0000 | 3.38 |
| 124 | 4.28 | 0.0216 | 0.0683 | 0.1376 | 0.0000 | 2.33 |
| 125 | 4.29 | 0.0234 | 0.0727 | 0.1461 | 0.0000 | 2.19 |
| 126 | 4.32 | 0.0201 | 0.0640 | 0.1292 | 0.0000 | 2.49 |
| 127 | 4.34 | 0.0206 | 0.0653 | 0.1316 | 0.0000 | 2.44 |
| 128 | 4.45 | 0.0162 | 0.0560 | 0.1139 | 0.0000 | 2.84 |
| 129 | 4.50 | 0.0187 | 0.0567 | 0.1136 | 0.0000 | 2.81 |
| 130 | 4.52 | 0.0221 | 0.0658 | 0.1316 | 0.0000 | 2.42 |
| 131 | 4.56 | 0.0270 | 0.0782 | 0.1560 | 0.0000 | 2.04 |
| 132 | 4.61 | 0.0234 | 0.0686 | 0.1370 | 0.0000 | 2.32 |
| 133 | 4.65 | 0.0228 | 0.0668 | 0.1334 | 0.0000 | 2.38 |
| 134 | 4.70 | 0.0264 | 0.0765 | 0.1527 | 0.0000 | 2.08 |
| 135 | 4.79 | 0.0218 | 0.0639 | 0.1277 | 0.0000 | 2.49 |
| 136 | 4.83 | 0.0217 | 0.0632 | 0.1261 | 0.0000 | 2.52 |
| 137 | 4.87 | 0.0239 | 0.0687 | 0.1369 | 0.0000 | 2.32 |
| 138 | 4.89 | 0.0235 | 0.0673 | 0.1342 | 0.0000 | 2.36 |
| 139 | 5.02 | 0.0223 | 0.0641 | 0.1276 | 0.0000 | 2.48 |
| 140 | 5.03 | 0.0194 | 0.0562 | 0.1120 | 0.0000 | 2.83 |
| 141 | 5.04 | 0.0224 | 0.0641 | 0.1277 | 0.0000 | 2.48 |
| 142 | 5.05 | 0.0207 | 0.0592 | 0.1181 | 0.0000 | 2.69 |
| 143 | 5.07 | 0.0219 | 0.0627 | 0.1249 | 0.0000 | 2.54 |
| 144 | 5.37 | 0.0248 | 0.0698 | 0.1387 | 0.0000 | 2.28 |
| 145 | 5.46 | 0.0681 | 0.1940 | 0.3862 | 0.0000 | 0.821 |
| 146 | 5.63 | 0.0779 | 0.2202 | 0.4382 | 0.0000 | 0.723 |
| 147 | 5.75 | 0.0829 | 0.2329 | 0.4630 | 0.0000 | 0.683 |
| 148 | 5.78 | 0.0849 | 0.2371 | 0.4712 | 0.0000 | 0.671 |
| 149 | 5.82 | 0.0726 | 0.2020 | 0.4011 | 0.0000 | 0.788 |
| 150 | 5.88 | 0.0750 | 0.2106 | 0.4187 | 0.0000 | 0.756 |
| 151 | 5.93 | 0.0636 | 0.1748 | 0.3467 | 0.0000 | 0.910 |
| 152 | 5.96 | 0.0681 | 0.1875 | 0.3720 | 0.0000 | 0.849 |
| 153 | 6.01 | 0.0641 | 0.1784 | 0.3543 | 0.0000 | 0.892 |
| 154 | 6.07 | 0.0640 | 0.1728 | 0.3420 | 0.0000 | 0.921 |
| 155 | 6.27 | 0.0570 | 0.1528 | 0.3021 | 0.0000 | 1.04 |
| 156 | 6.29 | 0.0598 | 0.1596 | 0.3154 | 0.0000 | 0.997 |
| 157 | 6.89 | 0.0352 | 0.0909 | 0.1789 | 0.0000 | 1.75 |
| 158 | 6.91 | 0.0304 | 0.0785 | 0.1546 | 0.0000 | 2.03 |
| 159 | 6.93 | 0.0316 | 0.0817 | 0.1608 | 0.0000 | 1.95 |
| 160 | 6.95 | 0.0298 | 0.0771 | 0.1517 | 0.0000 | 2.06 |
| 161 | 7.10 | 0.0387 | 0.0990 | 0.1946 | 0.0000 | 1.61 |
| 162 | 7.12 | 0.0356 | 0.0905 | 0.1778 | 0.0000 | 1.76 |
| 163 | 7.25 | 0.0327 | 0.0839 | 0.1650 | 0.0000 | 1.90 |
| 164 | 7.26 | 0.0350 | 0.0883 | 0.1733 | 0.0000 | 1.80 |
| 165 | 7.27 | 0.0278 | 0.0705 | 0.1383 | 0.0000 | 2.26 |
| 166 | 7.29 | 0.0350 | 0.0885 | 0.1738 | 0.0000 | 1.80 |
| 167 | 7.31 | 0.0343 | 0.0878 | 0.1725 | 0.0000 | 1.81 |
| 168 | 7.34 | 0.0255 | 0.0644 | 0.1265 | 0.0000 | 2.47 |
| 169 | 7.36 | 0.0286 | 0.0732 | 0.1439 | 0.0000 | 2.17 |
| 170 | 7.39 | 0.0277 | 0.0708 | 0.1391 | 0.0000 | 2.25 |
| 171 | 7.41 | 0.0243 | 0.0612 | 0.1200 | 0.0000 | 2.60 |
| 172 | 7.43 | 0.0290 | 0.0739 | 0.1453 | 0.0000 | 2.15 |
| 173 | 7.44 | 0.0231 | 0.0579 | 0.1136 | 0.0000 | 2.75 |
| 174 | 7.45 | 0.0211 | 0.0530 | 0.1040 | 0.0000 | 3.00 |
| 175 | 7.48 | 0.0214 | 0.0536 | 0.1051 | 0.0000 | 2.97 |
| 176 | 7.49 | 0.0299 | 0.0765 | 0.1504 | 0.0000 | 2.08 |
| 177 | 7.54 | 0.0317 | 0.0814 | 0.1599 | 0.0000 | 1.96 |
| 178 | 7.57 | 0.0325 | 0.0834 | 0.1639 | 0.0000 | 1.91 |
| 179 | 7.61 | 0.0340 | 0.0871 | 0.1713 | 0.0000 | 1.83 |
| 180 | 7.63 | 0.0263 | 0.0673 | 0.1322 | 0.0000 | 2.37 |

Over the whole mesh at 300 K, with the branches numbered by frequency and the means weighted by heat capacity:

| Branch | Mean THz | Heat capacity (kJ/(m³ K)) | Mean speed (km/s) | Mean width (THz) | Particle conductivity (mW/(m K)) |
| --- | --- | --- | --- | --- | --- |
| 1 | 0.73 | 7.3 | 1.306 | 0.0351 | 55.8 |
| 2 | 0.91 | 7.3 | 1.105 | 0.0356 | 78.5 |
| 3 | 1.04 | 7.3 | 1.199 | 0.0337 | 54.5 |
| 4 | 1.13 | 7.3 | 1.068 | 0.0357 | 32.8 |
| 5 | 1.21 | 7.3 | 1.142 | 0.0386 | 42.0 |
| 6 | 1.30 | 7.3 | 0.897 | 0.0414 | 17.3 |
| 7 | 1.35 | 7.3 | 0.928 | 0.0413 | 15.4 |
| 8 | 1.41 | 7.3 | 0.927 | 0.0433 | 12.6 |
| 9 | 1.47 | 7.3 | 0.806 | 0.0438 | 9.8 |
| 10 | 1.52 | 7.3 | 0.672 | 0.0428 | 6.0 |
| 11 | 1.57 | 7.3 | 0.655 | 0.0440 | 6.0 |
| 12 | 1.61 | 7.3 | 0.670 | 0.0430 | 5.5 |
| 13 | 1.65 | 7.3 | 0.522 | 0.0439 | 3.0 |
| 14 | 1.69 | 7.3 | 0.558 | 0.0438 | 3.4 |
| 15 | 1.73 | 7.3 | 0.641 | 0.0432 | 7.0 |
| 16 | 1.76 | 7.3 | 0.499 | 0.0448 | 3.1 |
| 17 | 1.79 | 7.3 | 0.562 | 0.0419 | 4.3 |
| 18 | 1.83 | 7.3 | 0.585 | 0.0435 | 4.8 |
| 19 | 1.87 | 7.3 | 0.517 | 0.0441 | 4.2 |
| 20 | 1.91 | 7.3 | 0.485 | 0.0421 | 3.3 |
| 21 | 1.94 | 7.3 | 0.472 | 0.0439 | 2.8 |
| 22 | 1.97 | 7.3 | 0.513 | 0.0426 | 3.6 |
| 23 | 1.99 | 7.3 | 0.490 | 0.0415 | 3.2 |
| 24 | 2.02 | 7.3 | 0.507 | 0.0401 | 4.0 |
| 25 | 2.04 | 7.3 | 0.454 | 0.0416 | 2.8 |
| 26 | 2.07 | 7.3 | 0.477 | 0.0417 | 4.3 |
| 27 | 2.10 | 7.3 | 0.406 | 0.0393 | 2.5 |
| 28 | 2.12 | 7.3 | 0.389 | 0.0408 | 1.9 |
| 29 | 2.15 | 7.3 | 0.437 | 0.0410 | 2.5 |
| 30 | 2.17 | 7.3 | 0.398 | 0.0411 | 1.9 |
| 31 | 2.20 | 7.3 | 0.330 | 0.0402 | 1.4 |
| 32 | 2.22 | 7.3 | 0.305 | 0.0397 | 1.3 |
| 33 | 2.24 | 7.3 | 0.293 | 0.0403 | 1.1 |
| 34 | 2.26 | 7.3 | 0.323 | 0.0401 | 1.3 |
| 35 | 2.28 | 7.3 | 0.328 | 0.0398 | 1.4 |
| 36 | 2.31 | 7.3 | 0.327 | 0.0397 | 1.4 |
| 37 | 2.32 | 7.3 | 0.317 | 0.0392 | 1.2 |
| 38 | 2.34 | 7.3 | 0.321 | 0.0392 | 1.6 |
| 39 | 2.36 | 7.3 | 0.333 | 0.0407 | 1.6 |
| 40 | 2.38 | 7.3 | 0.384 | 0.0399 | 2.5 |
| 41 | 2.41 | 7.3 | 0.366 | 0.0392 | 1.8 |
| 42 | 2.43 | 7.3 | 0.319 | 0.0399 | 1.3 |
| 43 | 2.45 | 7.3 | 0.344 | 0.0413 | 1.5 |
| 44 | 2.47 | 7.3 | 0.446 | 0.0410 | 2.7 |
| 45 | 2.49 | 7.3 | 0.385 | 0.0427 | 1.8 |
| 46 | 2.52 | 7.3 | 0.405 | 0.0420 | 2.1 |
| 47 | 2.54 | 7.3 | 0.364 | 0.0421 | 1.5 |
| 48 | 2.57 | 7.3 | 0.322 | 0.0430 | 1.1 |
| 49 | 2.59 | 7.3 | 0.353 | 0.0426 | 1.5 |
| 50 | 2.61 | 7.3 | 0.384 | 0.0428 | 1.7 |
| 51 | 2.63 | 7.3 | 0.431 | 0.0422 | 2.2 |
| 52 | 2.65 | 7.3 | 0.451 | 0.0431 | 2.2 |
| 53 | 2.67 | 7.2 | 0.435 | 0.0428 | 2.1 |
| 54 | 2.70 | 7.2 | 0.392 | 0.0432 | 1.9 |
| 55 | 2.72 | 7.2 | 0.357 | 0.0421 | 1.5 |
| 56 | 2.74 | 7.2 | 0.358 | 0.0428 | 1.5 |
| 57 | 2.77 | 7.2 | 0.381 | 0.0431 | 1.9 |
| 58 | 2.79 | 7.2 | 0.417 | 0.0440 | 2.1 |
| 59 | 2.82 | 7.2 | 0.326 | 0.0432 | 1.2 |
| 60 | 2.84 | 7.2 | 0.343 | 0.0437 | 1.3 |
| 61 | 2.86 | 7.2 | 0.298 | 0.0437 | 1.0 |
| 62 | 2.88 | 7.2 | 0.304 | 0.0445 | 1.1 |
| 63 | 2.90 | 7.2 | 0.284 | 0.0450 | 0.9 |
| 64 | 2.92 | 7.2 | 0.394 | 0.0470 | 1.7 |
| 65 | 2.94 | 7.2 | 0.352 | 0.0476 | 1.3 |
| 66 | 2.96 | 7.2 | 0.291 | 0.0475 | 0.9 |
| 67 | 2.98 | 7.2 | 0.381 | 0.0481 | 1.5 |
| 68 | 3.00 | 7.2 | 0.384 | 0.0498 | 1.4 |
| 69 | 3.03 | 7.2 | 0.342 | 0.0511 | 1.1 |
| 70 | 3.05 | 7.2 | 0.323 | 0.0538 | 1.0 |
| 71 | 3.07 | 7.2 | 0.376 | 0.0533 | 1.4 |
| 72 | 3.10 | 7.2 | 0.361 | 0.0519 | 1.3 |
| 73 | 3.12 | 7.2 | 0.318 | 0.0539 | 1.0 |
| 74 | 3.14 | 7.2 | 0.403 | 0.0537 | 1.5 |
| 75 | 3.16 | 7.2 | 0.334 | 0.0548 | 1.1 |
| 76 | 3.18 | 7.2 | 0.306 | 0.0588 | 0.8 |
| 77 | 3.20 | 7.2 | 0.256 | 0.0565 | 0.6 |
| 78 | 3.22 | 7.2 | 0.334 | 0.0569 | 1.0 |
| 79 | 3.24 | 7.2 | 0.333 | 0.0576 | 1.0 |
| 80 | 3.26 | 7.2 | 0.286 | 0.0606 | 0.7 |
| 81 | 3.28 | 7.2 | 0.233 | 0.0576 | 0.5 |
| 82 | 3.30 | 7.2 | 0.259 | 0.0596 | 0.6 |
| 83 | 3.32 | 7.2 | 0.243 | 0.0589 | 0.5 |
| 84 | 3.34 | 7.2 | 0.266 | 0.0585 | 0.6 |
| 85 | 3.36 | 7.2 | 0.235 | 0.0594 | 0.5 |
| 86 | 3.38 | 7.2 | 0.295 | 0.0617 | 0.7 |
| 87 | 3.40 | 7.2 | 0.275 | 0.0628 | 0.6 |
| 88 | 3.41 | 7.2 | 0.240 | 0.0633 | 0.4 |
| 89 | 3.43 | 7.2 | 0.214 | 0.0639 | 0.4 |
| 90 | 3.45 | 7.2 | 0.256 | 0.0653 | 0.5 |
| 91 | 3.47 | 7.2 | 0.270 | 0.0637 | 0.5 |
| 92 | 3.49 | 7.2 | 0.250 | 0.0641 | 0.5 |
| 93 | 3.51 | 7.2 | 0.291 | 0.0606 | 0.7 |
| 94 | 3.53 | 7.2 | 0.249 | 0.0607 | 0.5 |
| 95 | 3.56 | 7.2 | 0.251 | 0.0590 | 0.5 |
| 96 | 3.58 | 7.2 | 0.282 | 0.0603 | 0.7 |
| 97 | 3.60 | 7.2 | 0.291 | 0.0598 | 0.7 |
| 98 | 3.62 | 7.2 | 0.254 | 0.0600 | 0.5 |
| 99 | 3.64 | 7.2 | 0.243 | 0.0587 | 0.5 |
| 100 | 3.66 | 7.2 | 0.246 | 0.0594 | 0.5 |
| 101 | 3.68 | 7.2 | 0.236 | 0.0595 | 0.5 |
| 102 | 3.70 | 7.1 | 0.297 | 0.0589 | 0.7 |
| 103 | 3.72 | 7.1 | 0.298 | 0.0568 | 0.7 |
| 104 | 3.74 | 7.1 | 0.290 | 0.0571 | 0.8 |
| 105 | 3.76 | 7.1 | 0.326 | 0.0576 | 0.9 |
| 106 | 3.79 | 7.1 | 0.331 | 0.0581 | 1.1 |
| 107 | 3.81 | 7.1 | 0.360 | 0.0598 | 1.1 |
| 108 | 3.84 | 7.1 | 0.301 | 0.0567 | 0.8 |
| 109 | 3.86 | 7.1 | 0.283 | 0.0604 | 0.6 |
| 110 | 3.90 | 7.1 | 0.394 | 0.0570 | 1.4 |
| 111 | 3.93 | 7.1 | 0.369 | 0.0586 | 1.4 |
| 112 | 3.96 | 7.1 | 0.329 | 0.0598 | 0.9 |
| 113 | 3.98 | 7.1 | 0.331 | 0.0594 | 1.1 |
| 114 | 4.01 | 7.1 | 0.287 | 0.0605 | 0.8 |
| 115 | 4.03 | 7.1 | 0.309 | 0.0583 | 0.9 |
| 116 | 4.05 | 7.1 | 0.291 | 0.0589 | 1.0 |
| 117 | 4.08 | 7.1 | 0.356 | 0.0574 | 1.3 |
| 118 | 4.09 | 7.1 | 0.255 | 0.0606 | 0.6 |
| 119 | 4.11 | 7.1 | 0.298 | 0.0608 | 0.8 |
| 120 | 4.14 | 7.1 | 0.250 | 0.0611 | 0.5 |
| 121 | 4.17 | 7.1 | 0.223 | 0.0619 | 0.4 |
| 122 | 4.19 | 7.1 | 0.283 | 0.0619 | 0.7 |
| 123 | 4.22 | 7.1 | 0.368 | 0.0584 | 1.6 |
| 124 | 4.24 | 7.1 | 0.264 | 0.0641 | 0.6 |
| 125 | 4.27 | 7.1 | 0.262 | 0.0640 | 0.6 |
| 126 | 4.29 | 7.1 | 0.277 | 0.0651 | 0.7 |
| 127 | 4.33 | 7.1 | 0.273 | 0.0630 | 0.7 |
| 128 | 4.36 | 7.1 | 0.294 | 0.0611 | 0.8 |
| 129 | 4.41 | 7.1 | 0.253 | 0.0655 | 0.5 |
| 130 | 4.44 | 7.1 | 0.267 | 0.0647 | 0.7 |
| 131 | 4.51 | 7.0 | 0.180 | 0.0635 | 0.3 |
| 132 | 4.55 | 7.0 | 0.201 | 0.0587 | 0.4 |
| 133 | 4.59 | 7.0 | 0.165 | 0.0599 | 0.2 |
| 134 | 4.67 | 7.0 | 0.284 | 0.0654 | 0.7 |
| 135 | 4.74 | 7.0 | 0.155 | 0.0576 | 0.2 |
| 136 | 4.79 | 7.0 | 0.204 | 0.0603 | 0.3 |
| 137 | 4.83 | 7.0 | 0.148 | 0.0601 | 0.2 |
| 138 | 4.89 | 7.0 | 0.155 | 0.0617 | 0.2 |
| 139 | 4.95 | 7.0 | 0.238 | 0.0575 | 0.4 |
| 140 | 5.02 | 7.0 | 0.090 | 0.0617 | 0.1 |
| 141 | 5.05 | 7.0 | 0.060 | 0.0617 | 0.0 |
| 142 | 5.07 | 7.0 | 0.051 | 0.0627 | 0.0 |
| 143 | 5.14 | 7.0 | 0.430 | 0.0633 | 1.4 |
| 144 | 5.35 | 6.9 | 0.256 | 0.0716 | 0.5 |
| 145 | 5.51 | 6.9 | 0.165 | 0.1969 | 0.1 |
| 146 | 5.65 | 6.9 | 0.089 | 0.2217 | 0.0 |
| 147 | 5.72 | 6.9 | 0.223 | 0.2380 | 0.1 |
| 148 | 5.76 | 6.9 | 0.170 | 0.2256 | 0.1 |
| 149 | 5.83 | 6.8 | 0.099 | 0.1953 | 0.0 |
| 150 | 5.87 | 6.8 | 0.147 | 0.1935 | 0.1 |
| 151 | 5.92 | 6.8 | 0.069 | 0.1982 | 0.0 |
| 152 | 5.97 | 6.8 | 0.045 | 0.1839 | 0.0 |
| 153 | 6.05 | 6.8 | 0.080 | 0.1750 | 0.0 |
| 154 | 6.10 | 6.8 | 0.179 | 0.1529 | 0.1 |
| 155 | 6.26 | 6.8 | 0.035 | 0.1564 | 0.0 |
| 156 | 6.31 | 6.8 | 0.086 | 0.1423 | 0.0 |
| 157 | 6.95 | 6.6 | 0.257 | 0.0911 | 0.3 |
| 158 | 6.96 | 6.6 | 0.277 | 0.0869 | 0.4 |
| 159 | 6.97 | 6.6 | 0.290 | 0.0860 | 0.5 |
| 160 | 7.00 | 6.6 | 0.327 | 0.0840 | 0.6 |
| 161 | 7.11 | 6.6 | 0.226 | 0.0881 | 0.4 |
| 162 | 7.14 | 6.6 | 0.187 | 0.0876 | 0.3 |
| 163 | 7.18 | 6.6 | 0.270 | 0.0868 | 0.5 |
| 164 | 7.21 | 6.6 | 0.244 | 0.0872 | 0.4 |
| 165 | 7.23 | 6.6 | 0.225 | 0.0870 | 0.5 |
| 166 | 7.26 | 6.6 | 0.381 | 0.0876 | 0.9 |
| 167 | 7.29 | 6.6 | 0.112 | 0.0850 | 0.1 |
| 168 | 7.30 | 6.6 | 0.119 | 0.0799 | 0.1 |
| 169 | 7.32 | 6.6 | 0.096 | 0.0772 | 0.1 |
| 170 | 7.34 | 6.6 | 0.102 | 0.0748 | 0.1 |
| 171 | 7.36 | 6.6 | 0.161 | 0.0710 | 0.3 |
| 172 | 7.38 | 6.6 | 0.149 | 0.0680 | 0.2 |
| 173 | 7.40 | 6.6 | 0.175 | 0.0664 | 0.3 |
| 174 | 7.41 | 6.6 | 0.144 | 0.0624 | 0.2 |
| 175 | 7.43 | 6.6 | 0.250 | 0.0630 | 0.8 |
| 176 | 7.46 | 6.5 | 0.052 | 0.0630 | 0.0 |
| 177 | 7.56 | 6.5 | 0.349 | 0.0872 | 0.7 |
| 178 | 7.63 | 6.5 | 0.381 | 0.0938 | 0.8 |
| 179 | 7.74 | 6.5 | 0.420 | 0.1162 | 0.9 |
| 180 | 7.79 | 6.5 | 0.449 | 0.1458 | 0.9 |

The heat capacity comes to 1.28 MJ/(m³ K), and the last column to 0.522 W/(m K). The mean mode moves at 0.35 km/s and has a width of 0.064 THz, against a mean spacing between branches of 7.89/180 = 0.044 THz. Weighted by the particle conductivity, the median speed is 1.70 km/s, the median lifetime 5.4 ps and the median mean free path 9.7 nm.

#### The conductivity

Conductivities are in W/(m K). x, y and z are the Cartesian axes in which the conventional cell's unit vectors are a = (1.000, 0.001, −0.003), b = (0.107, 0.994, −0.003), c = (0.077, 0.066, 0.995).

| T (K) | xx | yy | zz | yz | xz | xy | Mean as particles | Mean between branches | Mean in total | Width ÷ frequency, capped at 100%, mean by heat capacity |
| --- | --- | --- | --- | --- | --- | --- | --- | --- | --- | --- |
| 50 | 4.353 | 4.484 | 2.629 | 0.133 | 0.116 | −0.719 | 3.671 | 0.151 | 3.822 | 0.3% |
| 100 | 2.280 | 2.374 | 1.266 | 0.024 | 0.011 | −0.491 | 1.621 | 0.352 | 1.973 | 0.6% |
| 150 | 1.726 | 1.807 | 0.945 | 0.001 | −0.010 | −0.413 | 1.057 | 0.436 | 1.493 | 0.9% |
| 200 | 1.451 | 1.524 | 0.803 | −0.010 | −0.020 | −0.362 | 0.787 | 0.472 | 1.259 | 1.2% |
| 300 | 1.162 | 1.225 | 0.671 | −0.020 | −0.029 | −0.296 | 0.522 | 0.497 | 1.019 | 1.8% |
| 400 | 1.005 | 1.060 | 0.608 | −0.025 | −0.034 | −0.254 | 0.391 | 0.500 | 0.891 | 2.4% |
| 500 | 0.903 | 0.952 | 0.570 | −0.028 | −0.037 | −0.223 | 0.313 | 0.495 | 0.808 | 3.0% |
| 600 | 0.829 | 0.874 | 0.544 | −0.030 | −0.038 | −0.200 | 0.261 | 0.488 | 0.749 | 3.6% |
| 750 | 0.750 | 0.788 | 0.516 | −0.032 | −0.039 | −0.173 | 0.208 | 0.476 | 0.685 | 4.6% |
| 900 | 0.692 | 0.726 | 0.496 | −0.032 | −0.039 | −0.153 | 0.174 | 0.464 | 0.638 | 5.5% |

At 300 K the principal values are 0.666, 0.901 and 1.49, and the terms between branches give 49% of the mean. From 300 to 600 K the mean goes as T to the power −0.44, where particles with a classical heat capacity would give −1. The value at 50 K hangs on few modes, and is the least sure.

With the heat capacity C, the mean conductivity gives the diffusivity κ/C, which sets how fast a change of temperature spreads, and the effusivity √(κC), which sets how much heat a surface takes up.

| T (K) | κ (W/(m K)) | C (MJ/(m³ K)) | Diffusivity (mm²/s) | Effusivity (W √s/(m² K)) |
| --- | --- | --- | --- | --- |
| 100 | 1.97 | 0.991 | 1.99 | 1400 |
| 300 | 1.02 | 1.28 | 0.799 | 1140 |
| 600 | 0.749 | 1.31 | 0.571 | 990 |

#### Which phonons carry it

| Frequency (THz) | Particle conductivity at 300 K (mW/(m K)) |
| --- | --- |
| 0.00 to 0.39 | 24.0 |
| 0.39 to 0.79 | 116.6 |
| 0.79 to 1.18 | 117.6 |
| 1.18 to 1.58 | 69.7 |
| 1.58 to 1.97 | 46.3 |
| 1.97 to 2.37 | 36.4 |
| 2.37 to 2.76 | 31.9 |
| 2.76 to 3.16 | 23.2 |
| 3.16 to 3.55 | 12.2 |
| 3.55 to 3.95 | 13.2 |
| 3.95 to 4.34 | 13.2 |
| 4.34 to 4.74 | 3.7 |
| 4.74 to 5.13 | 2.0 |
| 5.13 to 5.53 | 1.4 |
| 5.53 to 5.92 | 0.3 |
| 5.92 to 6.32 | 0.2 |
| 6.32 to 6.71 | 0.0 |
| 6.71 to 7.10 | 2.3 |
| 7.10 to 7.50 | 4.7 |
| 7.50 to 7.89 | 3.3 |

| Mean free path up to (nm) | Share of the particle conductivity |
| --- | --- |
| 0.48 | 0.7% |
| 0.96 | 4.7% |
| 1.9 | 18.3% |
| 3.9 | 33.8% |
| 7.7 | 45.7% |
| 15 | 58.9% |
| 31 | 71.2% |
| 62 | 88.6% |
| 124 | 96.6% |

Walls a distance L apart add a rate of about v/L to each mode. This is the mean conductivity with them, taking the terms between branches as unchanged, beside that of an isotopically pure crystal.

| T (K) | Large crystal | L = 10 nm | L = 30 nm | L = 100 nm | L = 1,000 nm | No isotopes |
| --- | --- | --- | --- | --- | --- | --- |
| 100 | 1.97 | 0.825 | 1.11 | 1.43 | 1.85 | 1.98 |
| 300 | 1.02 | 0.761 | 0.853 | 0.936 | 1.01 | 1.02 |
| 600 | 0.749 | 0.651 | 0.692 | 0.724 | 0.746 | 0.749 |

#### Convergence

At 300 K, as means over directions in W/(m K):

| Run | Wave vectors | Range of the constants (Å) | As particles | Between branches | Total |
| --- | --- | --- | --- | --- | --- |
| Main | 108 | 6.88 | 0.522 | 0.497 | 1.019 |
| Coarser mesh | 25 | 6.88 | 0.439 | 0.512 | 0.950 |
| Coarser mesh and shorter range | 25 | 5.64 | 0.470 | 0.511 | 0.982 |

The bar below also uses the test against r²SCAN+rVV10 that was made for the thermal expansion, in which the potential's harmonic forces were 0.99 times DFT's, and its anharmonic ones 0.97 times.

The runs' differences give an error bar on the mean at 300 K. Where the finer mesh gives more, what a mesh misses is taken to go as its spacing. The particle part goes as the harmonic constants to the power 3.5, over the square of the cubic ones, and the coherence roughly as the root of the harmonic ones. Scaling each set to match DFT's forces gives the last two rows.

| Source | Arithmetic | Change (W/(m K)) |
| --- | --- | --- |
| Mesh, carried on to an endless one | (1.019 − 0.950)/(∛(108/25) − 1) | 0.110 |
| Range of the constants | 0.982 − 0.950 | 0.032 |
| The potential against DFT, in the particle part | 0.522 × (0.97²/0.99^3.5 − 1) | −0.013 |
| The potential against DFT, in the coherence | 0.497 × (1/√0.99 − 1) | 0.003 |

The root of the sum of their squares is 0.115 W/(m K).

A finite mesh misses the longest sound waves, and relaxation times treat collisions that keep the crystal momentum as if they resisted the flow. Both tend to make the value too low, and leaving out four-phonon scattering and defects makes it too high.

### The polymorph's values

| T (K) | Mean over directions (W/(m K)) | Share from coherence between branches | Spread among orderings |
| --- | --- | --- | --- |
| 100 | 4.11 | 4% | 0.50 |
| 200 | 2.19 | 12% | 0.22 |
| 300 | 1.58 | 18% | 0.13 |
| 600 | 0.972 | 34% | 0.052 |
| 900 | 0.768 | 44% | 0.030 |

At 300 K the mean is 1.6 ± 0.4 W/(m K). That bar is the mean's alone, and covers the mesh and the range of the third-order constants, and the potential's difference from DFT. It doesn't cover the harmonic supercell's size, four-phonon scattering, the shift of frequencies with temperature or defects, which may matter more.

At 300 K ordering F1-1 conducts 1.40, 2.54 and 0.873 W/(m K) along its conventional axes a, b and c. Half of its particle part comes from mean free paths under 7.9 nm, and grains of 30 nm would bring the average over the orderings down to 1.18 W/(m K).

The error bar is the weighted mean of the orderings' own, which are 0.363 for ordering F1-1 and 0.115 for ordering F1-6. In ordering F1-1 a coarser mesh changes the value at 300 K by −12%, so it isn't converged to better than that. This is the lattice's part alone. If it is a metal, as in the DFT that relaxed it, the electrons carry heat too and scatter the phonons, and both are left out. The values are for a perfect crystal, and assume that the phase survives at each temperature.



Further known sources of error: the mesh of k-points or wave vectors.

## Local structure and the atoms' vibrations of polymorph F1

The phonons here are calculated in the learned interatomic potential that was used for the structure search.

Total scattering and X-ray absorption fine structure see distances between atoms, blurred by vibration. Neighbours tend to move together, so the blur is less than their separate motions would give. For two atoms joined by the unit vector d, the mean square relative displacement is σ² = d·U₁·d + d·U₂·d − 2⟨(d·u₁)(d·u₂)⟩, where U is an atom's own mean square displacement and the last term is summed over all the phonons with their phases.

Polymorph F1 is an ensemble of orderings. This covers ordering F1-1 (C2/m, 20 atoms) and ordering F1-6 (P1, 60 atoms), which stand for 95% and 5% of its weight at 300 K, each for itself and for any uncalculated orderings that are assigned to it.

### Ordering F1-1

The phonons are the learned potential's, from a supercell of 1200 atoms and a mesh of 22×12×2 wave vectors. Distances are those of its static structure, with no thermal expansion.

#### Near contacts

Each row is a set of contacts that symmetry makes equal, in the first shell of its two elements. Two elements are listed if their shortest distance is within 1.25 times the larger of their nearest-neighbour distances. A shell ends at the widest gap in their distances that begins within 1.35 times the shortest. σ² is in Å². The last column is the share of the two atoms' separate motion at 300 K that their moving together removes.

| Pair | Length (Å) | In the primitive cell | σ² at 20 K | σ² at 100 K | σ² at 200 K | σ² at 300 K | σ² at 450 K | σ² at 600 K | Correlation |
| --- | --- | --- | --- | --- | --- | --- | --- | --- | --- |
| Al–Al | 3.760 | 2 | 0.0064 | 0.0085 | 0.0134 | 0.0189 | 0.0275 | 0.0363 | 12% |
| Al–Al | 3.760 | 2 | 0.0064 | 0.0085 | 0.0134 | 0.0189 | 0.0275 | 0.0363 | 14% |
| Sr–Al | 4.600 | 2 | 0.0064 | 0.0110 | 0.0194 | 0.0284 | 0.0420 | 0.0558 | 3% |
| Y–Al | 3.076 | 4 | 0.0038 | 0.0045 | 0.0067 | 0.0093 | 0.0134 | 0.0176 | 57% |
| Y–Al | 3.076 | 4 | 0.0038 | 0.0045 | 0.0067 | 0.0093 | 0.0134 | 0.0176 | 57% |
| Y–Al | 3.087 | 4 | 0.0039 | 0.0046 | 0.0068 | 0.0095 | 0.0137 | 0.0180 | 56% |
| Y–Al | 3.090 | 4 | 0.0039 | 0.0047 | 0.0070 | 0.0098 | 0.0142 | 0.0187 | 56% |
| Y–Al | 3.191 | 4 | 0.0045 | 0.0057 | 0.0088 | 0.0125 | 0.0182 | 0.0239 | 46% |
| Y–Al | 3.196 | 4 | 0.0046 | 0.0059 | 0.0094 | 0.0133 | 0.0194 | 0.0256 | 46% |
| Y–Al | 3.228 | 4 | 0.0047 | 0.0060 | 0.0095 | 0.0135 | 0.0197 | 0.0260 | 41% |
| Y–Al | 3.234 | 4 | 0.0047 | 0.0060 | 0.0095 | 0.0135 | 0.0198 | 0.0261 | 41% |
| Sr–Sr | 3.760 | 2 | 0.0037 | 0.0063 | 0.0112 | 0.0164 | 0.0244 | 0.0324 | 53% |
| Sr–Sr | 3.760 | 1 | 0.0038 | 0.0068 | 0.0122 | 0.0180 | 0.0267 | 0.0355 | 72% |
| Sr–Sr | 3.806 | 2 | 0.0041 | 0.0073 | 0.0134 | 0.0197 | 0.0293 | 0.0389 | 65% |
| Sr–Sr | 4.040 | 4 | 0.0046 | 0.0093 | 0.0173 | 0.0256 | 0.0382 | 0.0507 | 39% |
| Sr–Sr | 4.342 | 2 | 0.0049 | 0.0107 | 0.0201 | 0.0298 | 0.0444 | 0.0591 | 13% |
| Sr–Y | 3.684 | 4 | 0.0036 | 0.0062 | 0.0112 | 0.0164 | 0.0243 | 0.0323 | 43% |
| Sr–Y | 3.913 | 2 | 0.0043 | 0.0086 | 0.0160 | 0.0236 | 0.0351 | 0.0467 | 34% |
| Sr–Y | 3.943 | 4 | 0.0041 | 0.0078 | 0.0142 | 0.0210 | 0.0312 | 0.0415 | 29% |
| Sr–Y | 4.347 | 4 | 0.0057 | 0.0142 | 0.0271 | 0.0402 | 0.0601 | 0.0800 | 10% |
| Y–Y | 3.325 | 2 | 0.0027 | 0.0038 | 0.0063 | 0.0091 | 0.0135 | 0.0178 | 56% |
| Y–Y | 3.333 | 4 | 0.0027 | 0.0038 | 0.0064 | 0.0093 | 0.0137 | 0.0181 | 55% |
| Y–Y | 3.340 | 4 | 0.0027 | 0.0039 | 0.0065 | 0.0093 | 0.0138 | 0.0182 | 55% |
| Y–Y | 3.346 | 4 | 0.0027 | 0.0038 | 0.0064 | 0.0093 | 0.0137 | 0.0181 | 56% |
| Y–Y | 3.453 | 2 | 0.0031 | 0.0046 | 0.0079 | 0.0115 | 0.0170 | 0.0225 | 45% |
| Y–Y | 3.526 | 2 | 0.0033 | 0.0052 | 0.0091 | 0.0133 | 0.0196 | 0.0261 | 38% |
| Y–Y | 3.560 | 2 | 0.0032 | 0.0049 | 0.0085 | 0.0124 | 0.0184 | 0.0244 | 36% |
| Y–Y | 3.577 | 2 | 0.0032 | 0.0049 | 0.0086 | 0.0126 | 0.0186 | 0.0247 | 34% |
| Y–Y | 3.594 | 2 | 0.0032 | 0.0051 | 0.0089 | 0.0130 | 0.0193 | 0.0256 | 32% |
| Y–Y | 3.597 | 2 | 0.0032 | 0.0051 | 0.0090 | 0.0131 | 0.0193 | 0.0257 | 32% |
| Y–Y | 3.614 | 2 | 0.0033 | 0.0053 | 0.0093 | 0.0135 | 0.0201 | 0.0266 | 34% |
| Y–Y | 3.641 | 2 | 0.0033 | 0.0053 | 0.0093 | 0.0135 | 0.0200 | 0.0266 | 28% |
| Y–Y | 3.690 | 4 | 0.0035 | 0.0057 | 0.0102 | 0.0149 | 0.0221 | 0.0294 | 30% |
| Y–Y | 3.714 | 4 | 0.0034 | 0.0055 | 0.0097 | 0.0142 | 0.0210 | 0.0279 | 26% |
| Y–Y | 3.729 | 4 | 0.0034 | 0.0056 | 0.0099 | 0.0144 | 0.0214 | 0.0284 | 25% |
| Y–Y | 3.738 | 4 | 0.0035 | 0.0057 | 0.0101 | 0.0148 | 0.0220 | 0.0292 | 24% |
| Y–Y | 3.760 | 2 | 0.0038 | 0.0071 | 0.0128 | 0.0189 | 0.0281 | 0.0373 | 10% |
| Y–Y | 3.760 | 1 | 0.0037 | 0.0062 | 0.0112 | 0.0164 | 0.0243 | 0.0323 | 32% |
| Y–Y | 3.760 | 2 | 0.0038 | 0.0071 | 0.0129 | 0.0189 | 0.0281 | 0.0374 | 9% |
| Y–Y | 3.760 | 2 | 0.0036 | 0.0061 | 0.0109 | 0.0159 | 0.0236 | 0.0314 | 32% |
| Y–Y | 3.760 | 2 | 0.0037 | 0.0070 | 0.0126 | 0.0186 | 0.0276 | 0.0367 | 12% |
| Y–Y | 3.760 | 2 | 0.0038 | 0.0067 | 0.0120 | 0.0177 | 0.0263 | 0.0349 | 34% |
| Y–Y | 3.760 | 2 | 0.0036 | 0.0064 | 0.0116 | 0.0171 | 0.0253 | 0.0337 | 20% |

Where a shell is narrow, a measurement sees its thermal σ² and the static variance of its lengths added together. By kind, and split at any gap of over 0.2 Å, these are:

| Pair | Contacts in the primitive cell | Mean length (Å) | Static variance (Å²) | Thermal σ² at 20 K (Å²) | At 300 K | Range of lengths (Å) | Range of σ² at 300 K |
| --- | --- | --- | --- | --- | --- | --- | --- |
| Al–Al | 4 | 3.760 | 0.0000 | 0.0064 | 0.0189 | 3.760 to 3.760 | 0.0189 to 0.0189 |
| Sr–Al | 2 | 4.600 | 0.0000 | 0.0064 | 0.0284 | 4.600 to 4.600 | 0.0284 to 0.0284 |
| Y–Al | 32 | 3.147 | 0.0044 | 0.0042 | 0.0113 | 3.076 to 3.234 | 0.0093 to 0.0135 |
| Sr–Sr from 3.76 Å | 5 | 3.778 | 0.0005 | 0.0039 | 0.0180 | 3.760 to 3.806 | 0.0164 to 0.0197 |
| Sr–Sr from 4.04 Å | 4 | 4.040 | 0.0000 | 0.0046 | 0.0256 | 4.040 to 4.040 | 0.0256 to 0.0256 |
| Sr–Sr from 4.34 Å | 2 | 4.342 | 0.0000 | 0.0049 | 0.0298 | 4.342 to 4.342 | 0.0298 to 0.0298 |
| Sr–Y from 3.68 Å | 4 | 3.684 | 0.0000 | 0.0036 | 0.0164 | 3.684 to 3.684 | 0.0164 to 0.0164 |
| Sr–Y from 3.91 Å | 6 | 3.933 | 0.0002 | 0.0042 | 0.0218 | 3.913 to 3.943 | 0.0210 to 0.0236 |
| Sr–Y from 4.35 Å | 4 | 4.347 | 0.0000 | 0.0057 | 0.0402 | 4.347 to 4.347 | 0.0402 to 0.0402 |
| Y–Y | 59 | 3.597 | 0.0269 | 0.0033 | 0.0136 | 3.325 to 3.760 | 0.0091 to 0.0189 |

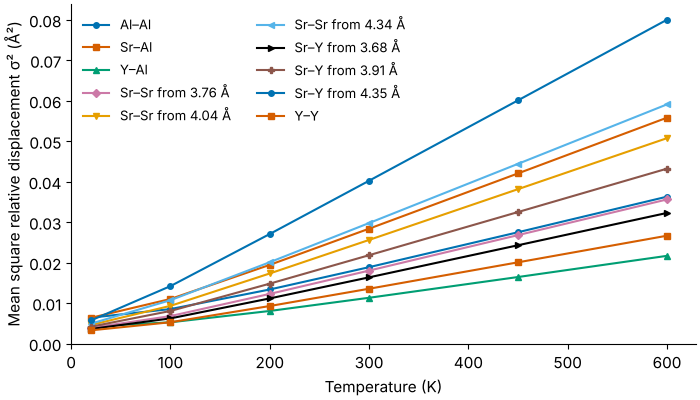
The mean σ² of each kind of near contact in ordering F1-1. A stiff bond has a small value that rises slowly.

#### Pair distribution

Every pair within 13.5 Å adds a Gaussian of variance σ² at its distance. With ρᵢⱼ(r) the pairs of two elements per Å and per atom, each counted from both of its atoms, ρ the atoms per Å³ and w an element's weight, G(r) = Σ wᵢ·wⱼ·ρᵢⱼ(r)/(⟨w⟩²·r) − 4πr·ρ. Here ρ = 1/31.297. For X-rays w is taken as the atomic number, and for neutrons it is the natural element's scattering length in pymatgen's table. At 300 K, in 1/Å²:

| r (Å) | X-rays | neutrons |
| --- | --- | --- |
| 1.20 | −0.48 | −0.48 |
| 1.30 | −0.52 | −0.52 |
| 1.40 | −0.56 | −0.56 |
| 1.50 | −0.60 | −0.60 |
| 1.60 | −0.64 | −0.64 |
| 1.70 | −0.68 | −0.68 |
| 1.80 | −0.72 | −0.72 |
| 1.90 | −0.76 | −0.76 |
| 2.00 | −0.80 | −0.80 |
| 2.10 | −0.84 | −0.84 |
| 2.20 | −0.88 | −0.88 |
| 2.30 | −0.92 | −0.92 |
| 2.40 | −0.96 | −0.96 |
| 2.50 | −1.00 | −1.00 |
| 2.60 | −1.04 | −1.04 |
| 2.70 | −1.08 | −1.08 |
| 2.80 | −1.11 | −1.10 |
| 2.90 | −0.97 | −0.91 |
| 3.00 | −0.36 | −0.11 |
| 3.10 | 0.31 | 0.73 |
| 3.20 | 0.83 | 1.17 |
| 3.30 | 1.72 | 1.84 |
| 3.40 | 1.66 | 1.64 |
| 3.50 | 1.69 | 1.60 |
| 3.60 | 3.06 | 2.89 |
| 3.70 | 3.90 | 3.68 |
| 3.80 | 2.93 | 2.73 |
| 3.90 | 1.17 | 1.04 |
| 4.00 | 0.03 | −0.02 |
| 4.10 | −0.45 | −0.44 |
| 4.20 | −0.73 | −0.70 |
| 4.30 | −1.00 | −0.99 |
| 4.40 | −1.25 | −1.26 |
| 4.50 | −1.47 | −1.48 |
| 4.60 | −1.62 | −1.63 |
| 4.70 | −1.65 | −1.65 |
| 4.80 | −1.52 | −1.53 |
| 4.90 | −1.23 | −1.25 |
| 5.00 | −0.54 | −0.59 |
| 5.10 | 0.58 | 0.51 |
| 5.20 | 1.23 | 1.13 |
| 5.30 | 0.64 | 0.56 |
| 5.40 | −0.38 | −0.38 |
| 5.50 | −0.84 | −0.71 |
| 5.60 | −0.92 | −0.71 |
| 5.70 | −1.22 | −1.04 |
| 5.80 | −1.64 | −1.53 |
| 5.90 | −1.71 | −1.59 |
| 6.00 | −1.18 | −0.97 |
| 6.10 | −0.13 | 0.15 |
| 6.20 | 1.10 | 1.33 |
| 6.30 | 2.77 | 2.84 |
| 6.40 | 4.98 | 4.88 |
| 6.50 | 5.69 | 5.50 |
| 6.60 | 3.66 | 3.50 |
| 6.70 | 1.03 | 0.93 |
| 6.80 | −0.42 | −0.49 |
| 6.90 | −1.11 | −1.19 |
| 7.00 | −1.54 | −1.63 |
| 7.10 | −1.75 | −1.83 |
| 7.20 | −1.78 | −1.85 |
| 7.30 | −1.62 | −1.69 |
| 7.40 | −1.29 | −1.36 |
| 7.50 | −1.13 | −1.19 |
| 7.60 | −1.44 | −1.47 |
| 7.70 | −1.95 | −1.93 |
| 7.80 | −2.20 | −2.16 |
| 7.90 | −1.94 | −1.88 |
| 8.00 | −1.06 | −0.98 |

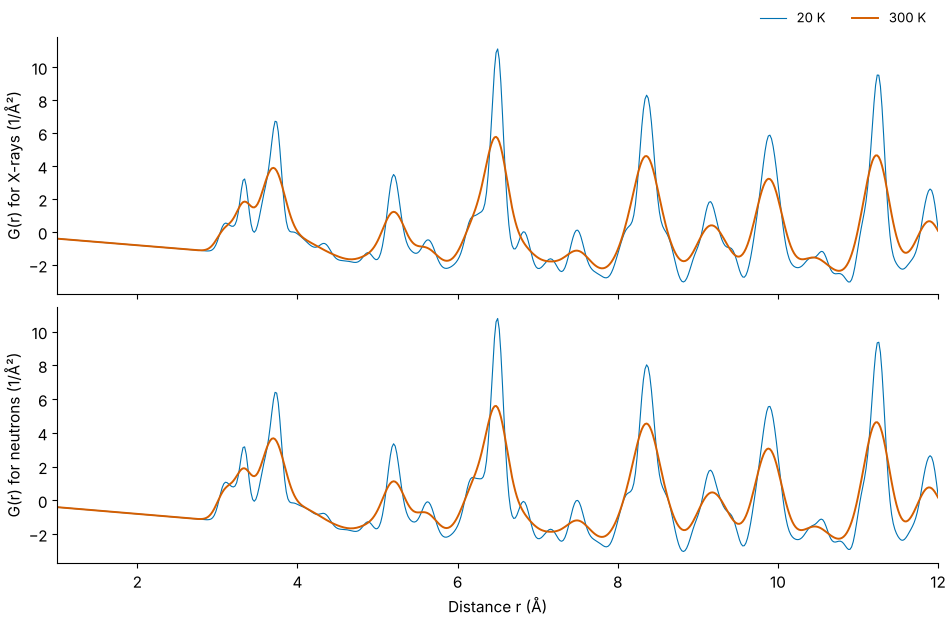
The reduced pair distribution function of ordering F1-1 at 20 and 300 K, weighted for X-rays and for neutrons. The peaks' widths come from harmonic vibration alone, with no instrument's blur.

#### Kinetic energies and isotopes

An atom's kinetic energy K is half of its share of every mode's energy, and its mean force constant is its mass times its mean square angular frequency. K exceeds the classical 3kT/2 by an amount that, when hot, goes as the force constant over the mass, so among one element's sites the stiffest draws the heavy isotopes most. Modes too soft to count elsewhere are given their classical energy here. For a nominal isotope one unit heavier than the element's mean mass m, whether or not it has one, ln β = (K/kT − 3/2)/(m + 1), to first order in the mass. For the first site below at 300 K that is (42.114/25.852 − 1.5)/(26.98 + 1) = 4.61×10⁻³. Between two phases at equilibrium the difference of their 1000 ln β is the vibrational part of the fractionation, per thousand. In the heaviest elements the nucleus's size matters more.

| Element | Atoms | Nearest neighbour (Å) | K at 20 K (meV) | K at 300 K | K at 600 K | Force constant (N/m) | 1000 ln β at 300 K | At 600 K |
| --- | --- | --- | --- | --- | --- | --- | --- | --- |
| Al | 2 | 3.076 | 19.235 | 42.114 | 79.249 | 73 | 4.61 | 1.17 |
| Al | 2 | 3.087 | 19.490 | 42.187 | 79.287 | 74 | 4.71 | 1.20 |
| Sr | 2 | 3.684 | 8.171 | 39.402 | 77.869 | 44 | 0.27 | 0.07 |
| Sr | 1 | 3.760 | 7.438 | 39.309 | 77.822 | 37 | 0.23 | 0.06 |
| Y | 2 | 3.076 | 11.309 | 40.016 | 78.180 | 88 | 0.53 | 0.13 |
| Y | 1 | 3.228 | 10.140 | 39.740 | 78.040 | 68 | 0.41 | 0.10 |
| Y | 2 | 3.076 | 11.356 | 40.028 | 78.186 | 89 | 0.54 | 0.14 |
| Y | 2 | 3.191 | 10.247 | 39.763 | 78.052 | 70 | 0.42 | 0.11 |
| Y | 2 | 3.087 | 11.421 | 40.038 | 78.191 | 90 | 0.54 | 0.14 |
| Y | 2 | 3.196 | 9.587 | 39.629 | 77.983 | 60 | 0.37 | 0.09 |
| Y | 2 | 3.090 | 10.788 | 39.894 | 78.118 | 79 | 0.48 | 0.12 |

### Ordering F1-6

The phonons are the learned potential's, from a supercell of 1320 atoms and a mesh of 10×10×4 wave vectors. Distances are those of its static structure, with no thermal expansion.

#### Near contacts

Each row is a set of contacts that symmetry makes equal, in the first shell of its two elements. Two elements are listed if their shortest distance is within 1.25 times the larger of their nearest-neighbour distances. A shell ends at the widest gap in their distances that begins within 1.35 times the shortest. σ² is in Å². The last column is the share of the two atoms' separate motion at 300 K that their moving together removes.

| Pair | Length (Å) | In the primitive cell | σ² at 20 K | σ² at 100 K | σ² at 200 K | σ² at 300 K | σ² at 450 K | σ² at 600 K | Correlation |
| --- | --- | --- | --- | --- | --- | --- | --- | --- | --- |
| Al–Al | 3.739 | 1 | 0.0068 | 0.0096 | 0.0154 | 0.0219 | 0.0320 | 0.0423 | 9% |
| Al–Al | 3.747 | 1 | 0.0065 | 0.0086 | 0.0135 | 0.0191 | 0.0279 | 0.0368 | 11% |
| Al–Al | 3.747 | 1 | 0.0064 | 0.0086 | 0.0135 | 0.0190 | 0.0277 | 0.0366 | 11% |
| Al–Al | 3.747 | 1 | 0.0068 | 0.0095 | 0.0153 | 0.0217 | 0.0318 | 0.0420 | 9% |
| Al–Al | 3.748 | 1 | 0.0065 | 0.0086 | 0.0135 | 0.0191 | 0.0279 | 0.0368 | 11% |
| Al–Al | 3.750 | 1 | 0.0064 | 0.0087 | 0.0137 | 0.0194 | 0.0282 | 0.0372 | 14% |
| Al–Al | 3.758 | 1 | 0.0064 | 0.0085 | 0.0134 | 0.0189 | 0.0275 | 0.0363 | 12% |
| Al–Al | 3.758 | 1 | 0.0064 | 0.0086 | 0.0135 | 0.0191 | 0.0278 | 0.0367 | 14% |
| Al–Al | 3.759 | 1 | 0.0064 | 0.0086 | 0.0135 | 0.0191 | 0.0278 | 0.0367 | 14% |
| Al–Al | 3.761 | 1 | 0.0064 | 0.0085 | 0.0133 | 0.0188 | 0.0274 | 0.0362 | 12% |
| Al–Al | 3.771 | 1 | 0.0064 | 0.0085 | 0.0133 | 0.0187 | 0.0273 | 0.0360 | 12% |
| Al–Al | 3.780 | 1 | 0.0065 | 0.0088 | 0.0139 | 0.0196 | 0.0287 | 0.0378 | 14% |
| Sr–Al | 3.442 | 1 | 0.0052 | 0.0074 | 0.0122 | 0.0175 | 0.0257 | 0.0341 | 40% |
| Sr–Al | 3.444 | 1 | 0.0052 | 0.0074 | 0.0121 | 0.0174 | 0.0256 | 0.0339 | 39% |
| Sr–Al | 3.502 | 1 | 0.0056 | 0.0084 | 0.0143 | 0.0206 | 0.0304 | 0.0402 | 34% |
| Sr–Al | 3.515 | 1 | 0.0056 | 0.0086 | 0.0146 | 0.0211 | 0.0311 | 0.0413 | 33% |
| Y–Al | 3.054 | 1 | 0.0038 | 0.0046 | 0.0067 | 0.0093 | 0.0134 | 0.0177 | 60% |
| Y–Al | 3.054 | 1 | 0.0038 | 0.0046 | 0.0067 | 0.0093 | 0.0135 | 0.0177 | 60% |
| Y–Al | 3.062 | 1 | 0.0039 | 0.0047 | 0.0069 | 0.0096 | 0.0139 | 0.0182 | 60% |
| Y–Al | 3.062 | 1 | 0.0039 | 0.0047 | 0.0069 | 0.0096 | 0.0138 | 0.0182 | 60% |
| Y–Al | 3.069 | 1 | 0.0038 | 0.0045 | 0.0067 | 0.0092 | 0.0133 | 0.0175 | 60% |
| Y–Al | 3.071 | 1 | 0.0038 | 0.0045 | 0.0066 | 0.0092 | 0.0132 | 0.0174 | 57% |
| Y–Al | 3.071 | 1 | 0.0039 | 0.0046 | 0.0068 | 0.0095 | 0.0137 | 0.0180 | 59% |
| Y–Al | 3.072 | 1 | 0.0038 | 0.0046 | 0.0067 | 0.0093 | 0.0135 | 0.0177 | 59% |
| Y–Al | 3.072 | 1 | 0.0039 | 0.0046 | 0.0068 | 0.0095 | 0.0137 | 0.0180 | 59% |
| Y–Al | 3.073 | 1 | 0.0038 | 0.0045 | 0.0066 | 0.0092 | 0.0133 | 0.0175 | 57% |
| Y–Al | 3.074 | 1 | 0.0038 | 0.0045 | 0.0067 | 0.0092 | 0.0133 | 0.0175 | 57% |
| Y–Al | 3.074 | 1 | 0.0038 | 0.0045 | 0.0067 | 0.0092 | 0.0133 | 0.0175 | 57% |
| Y–Al | 3.075 | 1 | 0.0038 | 0.0045 | 0.0067 | 0.0093 | 0.0134 | 0.0176 | 57% |
| Y–Al | 3.076 | 1 | 0.0038 | 0.0046 | 0.0067 | 0.0093 | 0.0134 | 0.0176 | 57% |
| Y–Al | 3.076 | 1 | 0.0038 | 0.0045 | 0.0067 | 0.0093 | 0.0134 | 0.0176 | 57% |
| Y–Al | 3.077 | 1 | 0.0038 | 0.0046 | 0.0067 | 0.0093 | 0.0134 | 0.0177 | 57% |
| Y–Al | 3.077 | 1 | 0.0038 | 0.0046 | 0.0067 | 0.0093 | 0.0134 | 0.0177 | 57% |
| Y–Al | 3.078 | 1 | 0.0038 | 0.0046 | 0.0067 | 0.0093 | 0.0135 | 0.0177 | 57% |
| Y–Al | 3.078 | 1 | 0.0039 | 0.0047 | 0.0069 | 0.0096 | 0.0139 | 0.0182 | 59% |
| Y–Al | 3.079 | 1 | 0.0038 | 0.0046 | 0.0067 | 0.0093 | 0.0135 | 0.0177 | 57% |
| Y–Al | 3.079 | 1 | 0.0038 | 0.0046 | 0.0067 | 0.0093 | 0.0134 | 0.0177 | 57% |
| Y–Al | 3.079 | 1 | 0.0038 | 0.0046 | 0.0067 | 0.0093 | 0.0135 | 0.0177 | 57% |
| Y–Al | 3.079 | 1 | 0.0039 | 0.0047 | 0.0069 | 0.0096 | 0.0139 | 0.0183 | 59% |
| Y–Al | 3.079 | 1 | 0.0038 | 0.0046 | 0.0068 | 0.0094 | 0.0135 | 0.0178 | 57% |
| Y–Al | 3.081 | 1 | 0.0039 | 0.0046 | 0.0068 | 0.0094 | 0.0136 | 0.0179 | 57% |
| Y–Al | 3.081 | 1 | 0.0039 | 0.0046 | 0.0068 | 0.0094 | 0.0136 | 0.0178 | 56% |
| Y–Al | 3.081 | 1 | 0.0039 | 0.0046 | 0.0068 | 0.0094 | 0.0135 | 0.0178 | 57% |
| Y–Al | 3.081 | 1 | 0.0039 | 0.0046 | 0.0068 | 0.0094 | 0.0136 | 0.0179 | 56% |
| Y–Al | 3.082 | 1 | 0.0039 | 0.0046 | 0.0068 | 0.0094 | 0.0135 | 0.0178 | 57% |
| Y–Al | 3.082 | 1 | 0.0039 | 0.0046 | 0.0068 | 0.0094 | 0.0136 | 0.0178 | 56% |
| Y–Al | 3.083 | 1 | 0.0039 | 0.0046 | 0.0068 | 0.0095 | 0.0137 | 0.0180 | 57% |
| Y–Al | 3.084 | 1 | 0.0039 | 0.0046 | 0.0068 | 0.0095 | 0.0137 | 0.0180 | 56% |
| Y–Al | 3.085 | 1 | 0.0039 | 0.0046 | 0.0068 | 0.0095 | 0.0137 | 0.0180 | 57% |
| Y–Al | 3.085 | 1 | 0.0039 | 0.0046 | 0.0068 | 0.0095 | 0.0137 | 0.0180 | 57% |
| Y–Al | 3.085 | 1 | 0.0039 | 0.0046 | 0.0068 | 0.0095 | 0.0137 | 0.0180 | 57% |
| Y–Al | 3.086 | 1 | 0.0038 | 0.0046 | 0.0068 | 0.0095 | 0.0137 | 0.0180 | 56% |
| Y–Al | 3.087 | 1 | 0.0039 | 0.0048 | 0.0071 | 0.0099 | 0.0143 | 0.0188 | 57% |
| Y–Al | 3.087 | 1 | 0.0039 | 0.0047 | 0.0071 | 0.0098 | 0.0142 | 0.0187 | 58% |
| Y–Al | 3.087 | 1 | 0.0039 | 0.0046 | 0.0069 | 0.0095 | 0.0138 | 0.0181 | 56% |
| Y–Al | 3.088 | 1 | 0.0039 | 0.0047 | 0.0069 | 0.0096 | 0.0139 | 0.0182 | 56% |
| Y–Al | 3.090 | 1 | 0.0040 | 0.0049 | 0.0073 | 0.0102 | 0.0147 | 0.0194 | 58% |
| Y–Al | 3.095 | 1 | 0.0040 | 0.0049 | 0.0074 | 0.0103 | 0.0149 | 0.0197 | 57% |
| Y–Al | 3.098 | 1 | 0.0039 | 0.0048 | 0.0071 | 0.0099 | 0.0143 | 0.0188 | 55% |
| Y–Al | 3.099 | 1 | 0.0040 | 0.0048 | 0.0071 | 0.0099 | 0.0143 | 0.0189 | 55% |
| Y–Al | 3.101 | 1 | 0.0039 | 0.0047 | 0.0070 | 0.0097 | 0.0141 | 0.0185 | 55% |
| Y–Al | 3.101 | 1 | 0.0039 | 0.0047 | 0.0070 | 0.0098 | 0.0141 | 0.0186 | 55% |
| Y–Al | 3.111 | 1 | 0.0040 | 0.0049 | 0.0073 | 0.0102 | 0.0148 | 0.0195 | 55% |
| Y–Al | 3.111 | 1 | 0.0040 | 0.0049 | 0.0073 | 0.0102 | 0.0147 | 0.0194 | 55% |
| Y–Al | 3.143 | 1 | 0.0043 | 0.0053 | 0.0081 | 0.0114 | 0.0166 | 0.0219 | 52% |
| Y–Al | 3.148 | 1 | 0.0043 | 0.0054 | 0.0082 | 0.0116 | 0.0169 | 0.0222 | 52% |
| Y–Al | 3.149 | 1 | 0.0045 | 0.0056 | 0.0086 | 0.0122 | 0.0177 | 0.0234 | 52% |
| Y–Al | 3.151 | 1 | 0.0045 | 0.0056 | 0.0087 | 0.0123 | 0.0179 | 0.0236 | 52% |
| Y–Al | 3.167 | 1 | 0.0043 | 0.0054 | 0.0083 | 0.0117 | 0.0170 | 0.0224 | 49% |
| Y–Al | 3.168 | 1 | 0.0044 | 0.0055 | 0.0084 | 0.0118 | 0.0172 | 0.0227 | 49% |
| Y–Al | 3.168 | 1 | 0.0043 | 0.0054 | 0.0083 | 0.0117 | 0.0170 | 0.0225 | 49% |
| Y–Al | 3.169 | 1 | 0.0044 | 0.0055 | 0.0084 | 0.0118 | 0.0172 | 0.0227 | 49% |
| Y–Al | 3.177 | 1 | 0.0045 | 0.0056 | 0.0087 | 0.0123 | 0.0180 | 0.0237 | 49% |
| Y–Al | 3.180 | 1 | 0.0045 | 0.0057 | 0.0088 | 0.0125 | 0.0182 | 0.0240 | 49% |
| Y–Al | 3.186 | 1 | 0.0044 | 0.0057 | 0.0088 | 0.0125 | 0.0182 | 0.0240 | 48% |
| Y–Al | 3.189 | 1 | 0.0045 | 0.0057 | 0.0089 | 0.0126 | 0.0184 | 0.0243 | 47% |
| Y–Al | 3.203 | 1 | 0.0045 | 0.0058 | 0.0090 | 0.0128 | 0.0186 | 0.0246 | 46% |
| Y–Al | 3.203 | 1 | 0.0045 | 0.0058 | 0.0090 | 0.0128 | 0.0186 | 0.0246 | 46% |
| Y–Al | 3.206 | 1 | 0.0046 | 0.0059 | 0.0093 | 0.0132 | 0.0192 | 0.0254 | 47% |
| Y–Al | 3.206 | 1 | 0.0045 | 0.0059 | 0.0093 | 0.0132 | 0.0192 | 0.0254 | 47% |
| Y–Al | 3.215 | 1 | 0.0046 | 0.0058 | 0.0092 | 0.0130 | 0.0190 | 0.0250 | 44% |
| Y–Al | 3.215 | 1 | 0.0047 | 0.0061 | 0.0097 | 0.0138 | 0.0201 | 0.0266 | 45% |
| Y–Al | 3.215 | 1 | 0.0046 | 0.0059 | 0.0092 | 0.0131 | 0.0191 | 0.0252 | 43% |
| Y–Al | 3.215 | 1 | 0.0046 | 0.0059 | 0.0092 | 0.0130 | 0.0190 | 0.0251 | 44% |
| Y–Al | 3.216 | 1 | 0.0047 | 0.0061 | 0.0097 | 0.0138 | 0.0201 | 0.0265 | 45% |
| Y–Al | 3.218 | 1 | 0.0046 | 0.0059 | 0.0093 | 0.0132 | 0.0192 | 0.0254 | 43% |
| Y–Al | 3.219 | 1 | 0.0048 | 0.0066 | 0.0106 | 0.0151 | 0.0222 | 0.0293 | 44% |
| Y–Al | 3.220 | 1 | 0.0046 | 0.0059 | 0.0093 | 0.0132 | 0.0192 | 0.0254 | 43% |
| Y–Al | 3.222 | 1 | 0.0046 | 0.0059 | 0.0093 | 0.0132 | 0.0193 | 0.0255 | 43% |
| Y–Al | 3.222 | 1 | 0.0046 | 0.0059 | 0.0093 | 0.0132 | 0.0192 | 0.0254 | 44% |
| Y–Al | 3.223 | 1 | 0.0046 | 0.0060 | 0.0094 | 0.0133 | 0.0195 | 0.0257 | 43% |
| Y–Al | 3.224 | 1 | 0.0046 | 0.0059 | 0.0093 | 0.0132 | 0.0193 | 0.0255 | 44% |
| Y–Al | 3.224 | 1 | 0.0046 | 0.0060 | 0.0094 | 0.0133 | 0.0195 | 0.0257 | 42% |
| Y–Al | 3.225 | 1 | 0.0047 | 0.0060 | 0.0095 | 0.0134 | 0.0196 | 0.0258 | 42% |
| Y–Al | 3.225 | 1 | 0.0047 | 0.0060 | 0.0094 | 0.0134 | 0.0195 | 0.0258 | 42% |
| Y–Al | 3.226 | 1 | 0.0047 | 0.0060 | 0.0095 | 0.0134 | 0.0196 | 0.0259 | 42% |
| Y–Al | 3.226 | 1 | 0.0048 | 0.0066 | 0.0108 | 0.0154 | 0.0225 | 0.0298 | 43% |
| Y–Al | 3.227 | 1 | 0.0047 | 0.0060 | 0.0095 | 0.0135 | 0.0197 | 0.0260 | 42% |
| Y–Al | 3.232 | 1 | 0.0047 | 0.0061 | 0.0096 | 0.0136 | 0.0199 | 0.0263 | 41% |
| Y–Al | 3.232 | 1 | 0.0047 | 0.0060 | 0.0095 | 0.0135 | 0.0197 | 0.0260 | 43% |
| Y–Al | 3.232 | 1 | 0.0047 | 0.0060 | 0.0095 | 0.0135 | 0.0197 | 0.0260 | 43% |
| Y–Al | 3.233 | 1 | 0.0047 | 0.0060 | 0.0095 | 0.0135 | 0.0197 | 0.0260 | 42% |
| Y–Al | 3.233 | 1 | 0.0047 | 0.0060 | 0.0095 | 0.0134 | 0.0196 | 0.0259 | 42% |
| Y–Al | 3.233 | 1 | 0.0047 | 0.0060 | 0.0095 | 0.0135 | 0.0198 | 0.0261 | 42% |
| Y–Al | 3.233 | 1 | 0.0047 | 0.0060 | 0.0096 | 0.0135 | 0.0198 | 0.0261 | 42% |
| Y–Al | 3.233 | 1 | 0.0047 | 0.0061 | 0.0096 | 0.0136 | 0.0199 | 0.0262 | 41% |
| Y–Al | 3.234 | 1 | 0.0047 | 0.0061 | 0.0096 | 0.0136 | 0.0199 | 0.0262 | 42% |
| Y–Al | 3.234 | 1 | 0.0047 | 0.0060 | 0.0096 | 0.0136 | 0.0198 | 0.0262 | 42% |
| Sr–Sr | 3.666 | 1 | 0.0036 | 0.0058 | 0.0103 | 0.0151 | 0.0225 | 0.0298 | 64% |
| Sr–Sr | 3.698 | 1 | 0.0038 | 0.0064 | 0.0115 | 0.0169 | 0.0251 | 0.0334 | 69% |
| Sr–Sr | 3.711 | 1 | 0.0037 | 0.0064 | 0.0116 | 0.0170 | 0.0252 | 0.0335 | 70% |
| Sr–Sr | 3.735 | 1 | 0.0038 | 0.0066 | 0.0119 | 0.0175 | 0.0260 | 0.0345 | 69% |
| Sr–Sr | 3.768 | 1 | 0.0038 | 0.0066 | 0.0119 | 0.0174 | 0.0258 | 0.0343 | 59% |
| Sr–Sr | 3.798 | 1 | 0.0040 | 0.0073 | 0.0133 | 0.0195 | 0.0290 | 0.0385 | 62% |
| Sr–Sr | 3.829 | 1 | 0.0039 | 0.0069 | 0.0125 | 0.0183 | 0.0273 | 0.0362 | 45% |
| Sr–Sr | 3.830 | 1 | 0.0040 | 0.0073 | 0.0133 | 0.0195 | 0.0291 | 0.0386 | 63% |
| Sr–Sr | 3.841 | 1 | 0.0041 | 0.0073 | 0.0133 | 0.0196 | 0.0291 | 0.0387 | 61% |
| Sr–Sr | 3.849 | 1 | 0.0039 | 0.0071 | 0.0129 | 0.0189 | 0.0281 | 0.0374 | 54% |
| Sr–Sr | 3.894 | 1 | 0.0041 | 0.0079 | 0.0144 | 0.0212 | 0.0316 | 0.0420 | 47% |
| Sr–Sr | 3.926 | 1 | 0.0042 | 0.0078 | 0.0143 | 0.0211 | 0.0314 | 0.0418 | 45% |
| Sr–Sr | 3.933 | 1 | 0.0042 | 0.0079 | 0.0144 | 0.0213 | 0.0317 | 0.0421 | 43% |
| Sr–Sr | 3.938 | 1 | 0.0041 | 0.0073 | 0.0133 | 0.0196 | 0.0292 | 0.0388 | 40% |
| Sr–Sr | 3.945 | 1 | 0.0043 | 0.0081 | 0.0149 | 0.0220 | 0.0327 | 0.0435 | 44% |
| Sr–Sr | 3.955 | 1 | 0.0043 | 0.0081 | 0.0149 | 0.0220 | 0.0328 | 0.0436 | 45% |
| Sr–Sr | 4.001 | 1 | 0.0042 | 0.0080 | 0.0148 | 0.0218 | 0.0324 | 0.0430 | 35% |
| Sr–Sr | 4.004 | 1 | 0.0045 | 0.0088 | 0.0163 | 0.0241 | 0.0359 | 0.0477 | 43% |
| Sr–Sr | 4.032 | 1 | 0.0046 | 0.0091 | 0.0168 | 0.0249 | 0.0370 | 0.0493 | 51% |
| Sr–Sr | 4.033 | 1 | 0.0047 | 0.0097 | 0.0180 | 0.0266 | 0.0397 | 0.0528 | 43% |
| Sr–Sr | 4.062 | 1 | 0.0045 | 0.0090 | 0.0166 | 0.0245 | 0.0365 | 0.0486 | 38% |
| Sr–Sr | 4.077 | 1 | 0.0047 | 0.0098 | 0.0182 | 0.0269 | 0.0402 | 0.0534 | 36% |
| Sr–Sr | 4.120 | 1 | 0.0044 | 0.0087 | 0.0161 | 0.0237 | 0.0353 | 0.0470 | 29% |
| Sr–Sr | 4.121 | 1 | 0.0044 | 0.0085 | 0.0157 | 0.0232 | 0.0345 | 0.0459 | 29% |
| Sr–Sr | 4.152 | 1 | 0.0046 | 0.0092 | 0.0170 | 0.0251 | 0.0374 | 0.0498 | 26% |
| Sr–Sr | 4.154 | 1 | 0.0046 | 0.0092 | 0.0171 | 0.0253 | 0.0377 | 0.0501 | 26% |
| Sr–Sr | 4.275 | 1 | 0.0053 | 0.0120 | 0.0226 | 0.0336 | 0.0501 | 0.0667 | 25% |
| Sr–Sr | 4.360 | 1 | 0.0055 | 0.0127 | 0.0240 | 0.0356 | 0.0532 | 0.0708 | 18% |
| Sr–Sr | 4.376 | 1 | 0.0051 | 0.0111 | 0.0209 | 0.0309 | 0.0461 | 0.0614 | 17% |
| Sr–Sr | 4.431 | 1 | 0.0053 | 0.0119 | 0.0226 | 0.0335 | 0.0499 | 0.0664 | 13% |
| Sr–Sr | 4.455 | 1 | 0.0052 | 0.0114 | 0.0214 | 0.0317 | 0.0473 | 0.0629 | 14% |
| Sr–Y | 3.586 | 1 | 0.0035 | 0.0057 | 0.0102 | 0.0149 | 0.0221 | 0.0294 | 43% |
| Sr–Y | 3.597 | 1 | 0.0035 | 0.0058 | 0.0103 | 0.0151 | 0.0224 | 0.0298 | 43% |
| Sr–Y | 3.610 | 1 | 0.0034 | 0.0055 | 0.0097 | 0.0142 | 0.0210 | 0.0279 | 50% |
| Sr–Y | 3.613 | 1 | 0.0034 | 0.0056 | 0.0099 | 0.0144 | 0.0214 | 0.0284 | 50% |
| Sr–Y | 3.677 | 1 | 0.0036 | 0.0062 | 0.0110 | 0.0162 | 0.0240 | 0.0319 | 35% |
| Sr–Y | 3.678 | 1 | 0.0036 | 0.0061 | 0.0109 | 0.0160 | 0.0238 | 0.0316 | 35% |
| Sr–Y | 3.705 | 1 | 0.0039 | 0.0070 | 0.0127 | 0.0187 | 0.0278 | 0.0369 | 58% |
| Sr–Y | 3.725 | 1 | 0.0037 | 0.0062 | 0.0111 | 0.0163 | 0.0242 | 0.0322 | 46% |
| Sr–Y | 3.742 | 1 | 0.0037 | 0.0064 | 0.0115 | 0.0168 | 0.0250 | 0.0332 | 44% |
| Sr–Y | 3.757 | 1 | 0.0041 | 0.0073 | 0.0132 | 0.0195 | 0.0290 | 0.0385 | 56% |
| Sr–Y | 3.807 | 1 | 0.0036 | 0.0060 | 0.0108 | 0.0158 | 0.0235 | 0.0312 | 35% |
| Sr–Y | 3.817 | 1 | 0.0036 | 0.0061 | 0.0109 | 0.0160 | 0.0238 | 0.0316 | 34% |
| Sr–Y | 3.820 | 1 | 0.0039 | 0.0070 | 0.0127 | 0.0187 | 0.0277 | 0.0369 | 37% |
| Sr–Y | 3.824 | 1 | 0.0042 | 0.0078 | 0.0143 | 0.0211 | 0.0314 | 0.0418 | 45% |
| Sr–Y | 3.833 | 1 | 0.0042 | 0.0081 | 0.0149 | 0.0219 | 0.0327 | 0.0434 | 43% |
| Sr–Y | 3.838 | 1 | 0.0041 | 0.0076 | 0.0139 | 0.0205 | 0.0304 | 0.0405 | 38% |
| Sr–Y | 3.850 | 1 | 0.0040 | 0.0073 | 0.0133 | 0.0196 | 0.0292 | 0.0387 | 35% |
| Sr–Y | 3.854 | 1 | 0.0040 | 0.0072 | 0.0132 | 0.0194 | 0.0288 | 0.0383 | 38% |
| Sr–Y | 3.857 | 1 | 0.0040 | 0.0073 | 0.0132 | 0.0195 | 0.0290 | 0.0385 | 38% |
| Sr–Y | 3.871 | 1 | 0.0037 | 0.0063 | 0.0114 | 0.0167 | 0.0248 | 0.0330 | 30% |
| Sr–Y | 3.874 | 1 | 0.0039 | 0.0071 | 0.0129 | 0.0190 | 0.0282 | 0.0375 | 31% |
| Sr–Y | 3.875 | 1 | 0.0039 | 0.0070 | 0.0126 | 0.0185 | 0.0276 | 0.0366 | 32% |
| Sr–Y | 3.876 | 1 | 0.0037 | 0.0064 | 0.0115 | 0.0169 | 0.0251 | 0.0333 | 30% |
| Sr–Y | 3.881 | 1 | 0.0042 | 0.0079 | 0.0146 | 0.0215 | 0.0320 | 0.0426 | 34% |
| Sr–Y | 3.894 | 1 | 0.0042 | 0.0081 | 0.0149 | 0.0220 | 0.0328 | 0.0436 | 41% |
| Sr–Y | 3.917 | 1 | 0.0043 | 0.0084 | 0.0156 | 0.0230 | 0.0342 | 0.0455 | 33% |
| Sr–Y | 3.953 | 1 | 0.0043 | 0.0087 | 0.0162 | 0.0239 | 0.0356 | 0.0473 | 28% |
| Sr–Y | 3.958 | 1 | 0.0044 | 0.0088 | 0.0163 | 0.0240 | 0.0358 | 0.0476 | 29% |
| Sr–Y | 3.963 | 1 | 0.0044 | 0.0092 | 0.0170 | 0.0251 | 0.0374 | 0.0498 | 27% |
| Sr–Y | 3.967 | 1 | 0.0045 | 0.0090 | 0.0167 | 0.0246 | 0.0367 | 0.0488 | 34% |
| Sr–Y | 3.977 | 1 | 0.0046 | 0.0100 | 0.0188 | 0.0278 | 0.0414 | 0.0551 | 28% |
| Sr–Y | 4.013 | 1 | 0.0047 | 0.0099 | 0.0185 | 0.0274 | 0.0408 | 0.0543 | 30% |
| Sr–Y | 4.037 | 1 | 0.0046 | 0.0097 | 0.0181 | 0.0268 | 0.0399 | 0.0531 | 23% |
| Sr–Y | 4.047 | 1 | 0.0045 | 0.0089 | 0.0164 | 0.0242 | 0.0361 | 0.0480 | 27% |
| Sr–Y | 4.060 | 1 | 0.0044 | 0.0092 | 0.0170 | 0.0252 | 0.0375 | 0.0499 | 23% |
| Sr–Y | 4.070 | 1 | 0.0049 | 0.0110 | 0.0207 | 0.0307 | 0.0459 | 0.0610 | 22% |
| Sr–Y | 4.092 | 1 | 0.0055 | 0.0137 | 0.0261 | 0.0388 | 0.0579 | 0.0771 | 21% |
| Sr–Y | 4.151 | 1 | 0.0048 | 0.0101 | 0.0188 | 0.0279 | 0.0415 | 0.0553 | 20% |
| Sr–Y | 4.187 | 1 | 0.0051 | 0.0114 | 0.0215 | 0.0319 | 0.0475 | 0.0633 | 13% |
| Sr–Y | 4.202 | 1 | 0.0052 | 0.0118 | 0.0223 | 0.0331 | 0.0494 | 0.0658 | 10% |
| Sr–Y | 4.246 | 1 | 0.0050 | 0.0112 | 0.0211 | 0.0313 | 0.0467 | 0.0621 | 11% |
| Sr–Y | 4.381 | 1 | 0.0054 | 0.0125 | 0.0236 | 0.0350 | 0.0523 | 0.0696 | 3% |
| Sr–Y | 4.619 | 1 | 0.0068 | 0.0186 | 0.0358 | 0.0534 | 0.0798 | 0.1063 | −6% |
| Sr–Y | 4.758 | 1 | 0.0058 | 0.0145 | 0.0276 | 0.0410 | 0.0613 | 0.0816 | −1% |
| Y–Y | 3.320 | 1 | 0.0027 | 0.0038 | 0.0063 | 0.0090 | 0.0133 | 0.0176 | 57% |
| Y–Y | 3.324 | 1 | 0.0027 | 0.0038 | 0.0063 | 0.0091 | 0.0134 | 0.0178 | 57% |
| Y–Y | 3.325 | 1 | 0.0027 | 0.0038 | 0.0064 | 0.0092 | 0.0135 | 0.0179 | 57% |
| Y–Y | 3.325 | 1 | 0.0027 | 0.0038 | 0.0064 | 0.0092 | 0.0136 | 0.0180 | 56% |
| Y–Y | 3.325 | 1 | 0.0027 | 0.0038 | 0.0064 | 0.0092 | 0.0136 | 0.0180 | 56% |
| Y–Y | 3.325 | 1 | 0.0027 | 0.0038 | 0.0064 | 0.0092 | 0.0135 | 0.0179 | 57% |
| Y–Y | 3.326 | 1 | 0.0027 | 0.0038 | 0.0064 | 0.0092 | 0.0135 | 0.0179 | 56% |
| Y–Y | 3.330 | 1 | 0.0027 | 0.0038 | 0.0064 | 0.0093 | 0.0136 | 0.0181 | 56% |
| Y–Y | 3.330 | 1 | 0.0027 | 0.0038 | 0.0064 | 0.0092 | 0.0136 | 0.0180 | 56% |
| Y–Y | 3.331 | 1 | 0.0027 | 0.0038 | 0.0064 | 0.0093 | 0.0137 | 0.0181 | 56% |
| Y–Y | 3.336 | 1 | 0.0027 | 0.0038 | 0.0064 | 0.0093 | 0.0136 | 0.0181 | 56% |
| Y–Y | 3.339 | 1 | 0.0027 | 0.0038 | 0.0064 | 0.0093 | 0.0137 | 0.0182 | 56% |
| Y–Y | 3.339 | 1 | 0.0028 | 0.0039 | 0.0066 | 0.0095 | 0.0140 | 0.0185 | 57% |
| Y–Y | 3.340 | 1 | 0.0028 | 0.0039 | 0.0066 | 0.0095 | 0.0140 | 0.0186 | 57% |
| Y–Y | 3.342 | 1 | 0.0027 | 0.0039 | 0.0065 | 0.0094 | 0.0138 | 0.0183 | 56% |
| Y–Y | 3.344 | 1 | 0.0027 | 0.0039 | 0.0065 | 0.0093 | 0.0138 | 0.0182 | 55% |
| Y–Y | 3.345 | 1 | 0.0027 | 0.0039 | 0.0065 | 0.0094 | 0.0138 | 0.0183 | 55% |
| Y–Y | 3.346 | 1 | 0.0028 | 0.0039 | 0.0065 | 0.0094 | 0.0139 | 0.0184 | 55% |
| Y–Y | 3.348 | 1 | 0.0028 | 0.0039 | 0.0066 | 0.0095 | 0.0140 | 0.0186 | 55% |
| Y–Y | 3.349 | 1 | 0.0028 | 0.0039 | 0.0066 | 0.0095 | 0.0141 | 0.0186 | 55% |
| Y–Y | 3.351 | 1 | 0.0028 | 0.0039 | 0.0066 | 0.0095 | 0.0140 | 0.0186 | 56% |
| Y–Y | 3.351 | 1 | 0.0028 | 0.0039 | 0.0066 | 0.0096 | 0.0141 | 0.0187 | 56% |
| Y–Y | 3.352 | 1 | 0.0028 | 0.0039 | 0.0066 | 0.0095 | 0.0140 | 0.0186 | 55% |
| Y–Y | 3.352 | 1 | 0.0028 | 0.0039 | 0.0066 | 0.0095 | 0.0140 | 0.0186 | 55% |
| Y–Y | 3.352 | 1 | 0.0028 | 0.0040 | 0.0067 | 0.0096 | 0.0142 | 0.0188 | 56% |
| Y–Y | 3.353 | 1 | 0.0028 | 0.0039 | 0.0066 | 0.0096 | 0.0141 | 0.0187 | 56% |
| Y–Y | 3.356 | 1 | 0.0028 | 0.0039 | 0.0066 | 0.0096 | 0.0141 | 0.0187 | 54% |
| Y–Y | 3.357 | 1 | 0.0028 | 0.0040 | 0.0067 | 0.0097 | 0.0143 | 0.0189 | 56% |
| Y–Y | 3.357 | 1 | 0.0028 | 0.0040 | 0.0067 | 0.0097 | 0.0143 | 0.0190 | 56% |
| Y–Y | 3.361 | 1 | 0.0028 | 0.0040 | 0.0067 | 0.0096 | 0.0142 | 0.0188 | 54% |
| Y–Y | 3.365 | 1 | 0.0028 | 0.0040 | 0.0067 | 0.0097 | 0.0143 | 0.0189 | 54% |
| Y–Y | 3.365 | 1 | 0.0028 | 0.0040 | 0.0067 | 0.0097 | 0.0143 | 0.0190 | 54% |
| Y–Y | 3.366 | 1 | 0.0028 | 0.0040 | 0.0068 | 0.0098 | 0.0145 | 0.0192 | 55% |
| Y–Y | 3.367 | 1 | 0.0028 | 0.0041 | 0.0069 | 0.0100 | 0.0147 | 0.0195 | 57% |
| Y–Y | 3.369 | 1 | 0.0028 | 0.0040 | 0.0068 | 0.0099 | 0.0146 | 0.0193 | 55% |
| Y–Y | 3.369 | 1 | 0.0028 | 0.0040 | 0.0067 | 0.0097 | 0.0144 | 0.0190 | 55% |
| Y–Y | 3.370 | 1 | 0.0028 | 0.0040 | 0.0067 | 0.0097 | 0.0144 | 0.0190 | 55% |
| Y–Y | 3.370 | 1 | 0.0029 | 0.0041 | 0.0069 | 0.0100 | 0.0148 | 0.0196 | 57% |
| Y–Y | 3.375 | 1 | 0.0031 | 0.0047 | 0.0081 | 0.0118 | 0.0175 | 0.0232 | 48% |
| Y–Y | 3.383 | 1 | 0.0029 | 0.0042 | 0.0071 | 0.0103 | 0.0152 | 0.0201 | 55% |
| Y–Y | 3.384 | 1 | 0.0029 | 0.0042 | 0.0071 | 0.0102 | 0.0151 | 0.0200 | 55% |
| Y–Y | 3.407 | 1 | 0.0031 | 0.0048 | 0.0083 | 0.0120 | 0.0178 | 0.0236 | 50% |
| Y–Y | 3.412 | 1 | 0.0031 | 0.0046 | 0.0080 | 0.0116 | 0.0171 | 0.0227 | 56% |
| Y–Y | 3.413 | 1 | 0.0030 | 0.0044 | 0.0075 | 0.0109 | 0.0162 | 0.0214 | 52% |
| Y–Y | 3.414 | 1 | 0.0030 | 0.0044 | 0.0076 | 0.0110 | 0.0163 | 0.0216 | 52% |
| Y–Y | 3.415 | 1 | 0.0031 | 0.0046 | 0.0079 | 0.0115 | 0.0170 | 0.0225 | 55% |
| Y–Y | 3.443 | 1 | 0.0030 | 0.0045 | 0.0077 | 0.0111 | 0.0165 | 0.0218 | 45% |
| Y–Y | 3.453 | 1 | 0.0030 | 0.0045 | 0.0078 | 0.0114 | 0.0168 | 0.0223 | 45% |
| Y–Y | 3.454 | 1 | 0.0030 | 0.0046 | 0.0079 | 0.0114 | 0.0169 | 0.0224 | 45% |
| Y–Y | 3.462 | 1 | 0.0030 | 0.0046 | 0.0079 | 0.0114 | 0.0169 | 0.0224 | 44% |
| Y–Y | 3.485 | 1 | 0.0033 | 0.0053 | 0.0093 | 0.0136 | 0.0201 | 0.0267 | 51% |
| Y–Y | 3.488 | 1 | 0.0033 | 0.0053 | 0.0092 | 0.0135 | 0.0200 | 0.0266 | 52% |
| Y–Y | 3.524 | 1 | 0.0032 | 0.0051 | 0.0089 | 0.0129 | 0.0191 | 0.0254 | 39% |
| Y–Y | 3.525 | 1 | 0.0033 | 0.0051 | 0.0089 | 0.0130 | 0.0192 | 0.0255 | 39% |
| Y–Y | 3.533 | 1 | 0.0031 | 0.0048 | 0.0084 | 0.0122 | 0.0181 | 0.0240 | 39% |
| Y–Y | 3.540 | 1 | 0.0031 | 0.0048 | 0.0084 | 0.0123 | 0.0182 | 0.0241 | 38% |
| Y–Y | 3.546 | 1 | 0.0031 | 0.0049 | 0.0085 | 0.0124 | 0.0184 | 0.0244 | 38% |
| Y–Y | 3.553 | 1 | 0.0031 | 0.0049 | 0.0085 | 0.0123 | 0.0182 | 0.0242 | 37% |
| Y–Y | 3.558 | 1 | 0.0032 | 0.0049 | 0.0085 | 0.0124 | 0.0183 | 0.0243 | 37% |
| Y–Y | 3.562 | 1 | 0.0032 | 0.0049 | 0.0085 | 0.0124 | 0.0184 | 0.0244 | 37% |
| Y–Y | 3.563 | 1 | 0.0035 | 0.0058 | 0.0103 | 0.0151 | 0.0224 | 0.0298 | 48% |
| Y–Y | 3.569 | 1 | 0.0032 | 0.0050 | 0.0088 | 0.0128 | 0.0190 | 0.0252 | 35% |
| Y–Y | 3.571 | 1 | 0.0032 | 0.0049 | 0.0085 | 0.0124 | 0.0183 | 0.0243 | 36% |
| Y–Y | 3.581 | 1 | 0.0032 | 0.0050 | 0.0087 | 0.0127 | 0.0188 | 0.0249 | 35% |
| Y–Y | 3.582 | 1 | 0.0032 | 0.0050 | 0.0087 | 0.0127 | 0.0189 | 0.0250 | 35% |
| Y–Y | 3.583 | 1 | 0.0032 | 0.0051 | 0.0090 | 0.0131 | 0.0194 | 0.0257 | 34% |
| Y–Y | 3.586 | 1 | 0.0032 | 0.0051 | 0.0090 | 0.0131 | 0.0194 | 0.0258 | 34% |
| Y–Y | 3.589 | 1 | 0.0032 | 0.0051 | 0.0089 | 0.0130 | 0.0193 | 0.0256 | 35% |
| Y–Y | 3.591 | 1 | 0.0032 | 0.0051 | 0.0090 | 0.0131 | 0.0193 | 0.0257 | 35% |
| Y–Y | 3.592 | 1 | 0.0032 | 0.0051 | 0.0088 | 0.0129 | 0.0191 | 0.0253 | 33% |
| Y–Y | 3.597 | 1 | 0.0033 | 0.0052 | 0.0091 | 0.0133 | 0.0196 | 0.0261 | 34% |
| Y–Y | 3.600 | 1 | 0.0033 | 0.0052 | 0.0091 | 0.0132 | 0.0196 | 0.0260 | 32% |
| Y–Y | 3.601 | 1 | 0.0033 | 0.0052 | 0.0090 | 0.0132 | 0.0195 | 0.0259 | 32% |
| Y–Y | 3.602 | 1 | 0.0032 | 0.0051 | 0.0090 | 0.0132 | 0.0195 | 0.0259 | 32% |
| Y–Y | 3.602 | 1 | 0.0033 | 0.0052 | 0.0091 | 0.0132 | 0.0196 | 0.0260 | 32% |
| Y–Y | 3.605 | 1 | 0.0033 | 0.0052 | 0.0091 | 0.0132 | 0.0196 | 0.0260 | 32% |
| Y–Y | 3.610 | 1 | 0.0033 | 0.0052 | 0.0092 | 0.0134 | 0.0199 | 0.0264 | 31% |
| Y–Y | 3.612 | 1 | 0.0033 | 0.0053 | 0.0092 | 0.0135 | 0.0200 | 0.0265 | 31% |
| Y–Y | 3.620 | 1 | 0.0033 | 0.0053 | 0.0093 | 0.0136 | 0.0202 | 0.0268 | 31% |
| Y–Y | 3.635 | 1 | 0.0034 | 0.0055 | 0.0098 | 0.0143 | 0.0213 | 0.0282 | 33% |
| Y–Y | 3.636 | 1 | 0.0034 | 0.0055 | 0.0098 | 0.0144 | 0.0213 | 0.0283 | 33% |
| Y–Y | 3.640 | 1 | 0.0035 | 0.0059 | 0.0105 | 0.0153 | 0.0227 | 0.0302 | 32% |
| Y–Y | 3.641 | 1 | 0.0033 | 0.0053 | 0.0094 | 0.0137 | 0.0203 | 0.0270 | 35% |
| Y–Y | 3.642 | 1 | 0.0034 | 0.0053 | 0.0094 | 0.0137 | 0.0203 | 0.0270 | 35% |
| Y–Y | 3.642 | 1 | 0.0037 | 0.0062 | 0.0112 | 0.0164 | 0.0243 | 0.0323 | 37% |
| Y–Y | 3.644 | 1 | 0.0035 | 0.0058 | 0.0104 | 0.0152 | 0.0226 | 0.0300 | 31% |
| Y–Y | 3.646 | 1 | 0.0033 | 0.0053 | 0.0094 | 0.0137 | 0.0203 | 0.0270 | 29% |
| Y–Y | 3.647 | 1 | 0.0033 | 0.0054 | 0.0094 | 0.0138 | 0.0204 | 0.0271 | 29% |
| Y–Y | 3.647 | 1 | 0.0033 | 0.0054 | 0.0096 | 0.0140 | 0.0208 | 0.0276 | 32% |
| Y–Y | 3.657 | 1 | 0.0035 | 0.0060 | 0.0107 | 0.0156 | 0.0232 | 0.0308 | 30% |
| Y–Y | 3.660 | 1 | 0.0038 | 0.0065 | 0.0117 | 0.0172 | 0.0256 | 0.0340 | 34% |
| Y–Y | 3.676 | 1 | 0.0034 | 0.0057 | 0.0101 | 0.0148 | 0.0219 | 0.0291 | 25% |
| Y–Y | 3.677 | 1 | 0.0035 | 0.0056 | 0.0100 | 0.0146 | 0.0216 | 0.0287 | 32% |
| Y–Y | 3.679 | 1 | 0.0035 | 0.0057 | 0.0101 | 0.0147 | 0.0218 | 0.0290 | 32% |
| Y–Y | 3.689 | 1 | 0.0037 | 0.0064 | 0.0114 | 0.0168 | 0.0249 | 0.0331 | 24% |
| Y–Y | 3.699 | 1 | 0.0035 | 0.0060 | 0.0107 | 0.0157 | 0.0232 | 0.0309 | 25% |
| Y–Y | 3.700 | 1 | 0.0035 | 0.0060 | 0.0108 | 0.0158 | 0.0235 | 0.0312 | 23% |
| Y–Y | 3.705 | 1 | 0.0036 | 0.0061 | 0.0108 | 0.0159 | 0.0236 | 0.0314 | 30% |
| Y–Y | 3.705 | 1 | 0.0034 | 0.0056 | 0.0099 | 0.0144 | 0.0214 | 0.0284 | 29% |
| Y–Y | 3.706 | 1 | 0.0034 | 0.0055 | 0.0097 | 0.0142 | 0.0210 | 0.0279 | 27% |
| Y–Y | 3.706 | 1 | 0.0034 | 0.0055 | 0.0097 | 0.0141 | 0.0209 | 0.0278 | 27% |
| Y–Y | 3.706 | 1 | 0.0035 | 0.0061 | 0.0109 | 0.0160 | 0.0237 | 0.0315 | 23% |
| Y–Y | 3.706 | 1 | 0.0034 | 0.0055 | 0.0098 | 0.0144 | 0.0213 | 0.0283 | 27% |
| Y–Y | 3.706 | 1 | 0.0036 | 0.0061 | 0.0110 | 0.0161 | 0.0240 | 0.0318 | 30% |
| Y–Y | 3.707 | 1 | 0.0034 | 0.0055 | 0.0098 | 0.0144 | 0.0213 | 0.0283 | 27% |
| Y–Y | 3.710 | 1 | 0.0038 | 0.0065 | 0.0116 | 0.0171 | 0.0253 | 0.0337 | 36% |
| Y–Y | 3.710 | 1 | 0.0034 | 0.0055 | 0.0097 | 0.0142 | 0.0210 | 0.0279 | 27% |
| Y–Y | 3.711 | 1 | 0.0034 | 0.0056 | 0.0099 | 0.0145 | 0.0215 | 0.0285 | 29% |
| Y–Y | 3.711 | 1 | 0.0034 | 0.0055 | 0.0097 | 0.0141 | 0.0210 | 0.0278 | 27% |
| Y–Y | 3.712 | 1 | 0.0034 | 0.0055 | 0.0097 | 0.0141 | 0.0209 | 0.0278 | 26% |
| Y–Y | 3.712 | 1 | 0.0034 | 0.0055 | 0.0097 | 0.0141 | 0.0209 | 0.0278 | 26% |
| Y–Y | 3.713 | 1 | 0.0038 | 0.0065 | 0.0117 | 0.0172 | 0.0256 | 0.0340 | 35% |
| Y–Y | 3.715 | 1 | 0.0034 | 0.0056 | 0.0100 | 0.0147 | 0.0217 | 0.0289 | 28% |
| Y–Y | 3.715 | 1 | 0.0034 | 0.0056 | 0.0100 | 0.0146 | 0.0216 | 0.0287 | 28% |
| Y–Y | 3.715 | 1 | 0.0034 | 0.0056 | 0.0099 | 0.0145 | 0.0215 | 0.0286 | 28% |
| Y–Y | 3.717 | 1 | 0.0034 | 0.0056 | 0.0100 | 0.0146 | 0.0216 | 0.0287 | 28% |
| Y–Y | 3.720 | 1 | 0.0034 | 0.0055 | 0.0097 | 0.0142 | 0.0210 | 0.0279 | 27% |
| Y–Y | 3.721 | 1 | 0.0034 | 0.0055 | 0.0097 | 0.0142 | 0.0210 | 0.0279 | 27% |
| Y–Y | 3.722 | 1 | 0.0034 | 0.0056 | 0.0099 | 0.0145 | 0.0215 | 0.0286 | 26% |
| Y–Y | 3.722 | 1 | 0.0037 | 0.0067 | 0.0122 | 0.0179 | 0.0266 | 0.0353 | 13% |
| Y–Y | 3.723 | 1 | 0.0034 | 0.0056 | 0.0100 | 0.0146 | 0.0216 | 0.0287 | 26% |
| Y–Y | 3.727 | 1 | 0.0037 | 0.0066 | 0.0119 | 0.0175 | 0.0261 | 0.0346 | 20% |
| Y–Y | 3.731 | 1 | 0.0037 | 0.0067 | 0.0121 | 0.0178 | 0.0264 | 0.0351 | 19% |
| Y–Y | 3.732 | 1 | 0.0035 | 0.0057 | 0.0101 | 0.0148 | 0.0219 | 0.0291 | 24% |
| Y–Y | 3.733 | 1 | 0.0035 | 0.0057 | 0.0101 | 0.0148 | 0.0220 | 0.0292 | 24% |
| Y–Y | 3.734 | 1 | 0.0035 | 0.0057 | 0.0100 | 0.0147 | 0.0218 | 0.0289 | 24% |
| Y–Y | 3.734 | 1 | 0.0035 | 0.0057 | 0.0101 | 0.0148 | 0.0219 | 0.0291 | 25% |
| Y–Y | 3.735 | 1 | 0.0034 | 0.0056 | 0.0099 | 0.0145 | 0.0215 | 0.0286 | 24% |
| Y–Y | 3.735 | 1 | 0.0035 | 0.0057 | 0.0101 | 0.0147 | 0.0219 | 0.0290 | 24% |
| Y–Y | 3.737 | 1 | 0.0034 | 0.0056 | 0.0100 | 0.0146 | 0.0216 | 0.0287 | 24% |
| Y–Y | 3.737 | 1 | 0.0035 | 0.0057 | 0.0101 | 0.0148 | 0.0219 | 0.0291 | 24% |
| Y–Y | 3.737 | 1 | 0.0035 | 0.0057 | 0.0101 | 0.0148 | 0.0220 | 0.0292 | 25% |
| Y–Y | 3.737 | 1 | 0.0035 | 0.0057 | 0.0101 | 0.0148 | 0.0219 | 0.0291 | 24% |
| Y–Y | 3.738 | 1 | 0.0035 | 0.0057 | 0.0102 | 0.0149 | 0.0220 | 0.0293 | 24% |
| Y–Y | 3.739 | 1 | 0.0035 | 0.0057 | 0.0101 | 0.0149 | 0.0220 | 0.0293 | 23% |
| Y–Y | 3.739 | 1 | 0.0037 | 0.0070 | 0.0128 | 0.0188 | 0.0279 | 0.0371 | 11% |
| Y–Y | 3.741 | 1 | 0.0035 | 0.0057 | 0.0102 | 0.0149 | 0.0221 | 0.0294 | 23% |
| Y–Y | 3.741 | 1 | 0.0036 | 0.0061 | 0.0109 | 0.0159 | 0.0237 | 0.0314 | 32% |
| Y–Y | 3.741 | 1 | 0.0034 | 0.0056 | 0.0100 | 0.0146 | 0.0217 | 0.0288 | 24% |
| Y–Y | 3.742 | 1 | 0.0035 | 0.0057 | 0.0102 | 0.0149 | 0.0222 | 0.0294 | 23% |
| Y–Y | 3.742 | 1 | 0.0037 | 0.0067 | 0.0122 | 0.0179 | 0.0265 | 0.0353 | 14% |
| Y–Y | 3.742 | 1 | 0.0034 | 0.0056 | 0.0100 | 0.0146 | 0.0217 | 0.0288 | 24% |
| Y–Y | 3.742 | 1 | 0.0038 | 0.0070 | 0.0128 | 0.0189 | 0.0281 | 0.0373 | 11% |
| Y–Y | 3.743 | 1 | 0.0036 | 0.0061 | 0.0109 | 0.0160 | 0.0237 | 0.0315 | 32% |
| Y–Y | 3.744 | 1 | 0.0035 | 0.0057 | 0.0102 | 0.0149 | 0.0220 | 0.0293 | 23% |
| Y–Y | 3.744 | 1 | 0.0035 | 0.0057 | 0.0102 | 0.0149 | 0.0221 | 0.0293 | 23% |
| Y–Y | 3.745 | 1 | 0.0037 | 0.0070 | 0.0127 | 0.0187 | 0.0277 | 0.0369 | 10% |
| Y–Y | 3.746 | 1 | 0.0036 | 0.0059 | 0.0105 | 0.0154 | 0.0229 | 0.0304 | 33% |
| Y–Y | 3.747 | 1 | 0.0037 | 0.0068 | 0.0123 | 0.0181 | 0.0270 | 0.0358 | 13% |
| Y–Y | 3.749 | 1 | 0.0037 | 0.0070 | 0.0127 | 0.0187 | 0.0278 | 0.0369 | 10% |
| Y–Y | 3.750 | 1 | 0.0037 | 0.0068 | 0.0123 | 0.0181 | 0.0270 | 0.0358 | 13% |
| Y–Y | 3.751 | 1 | 0.0036 | 0.0061 | 0.0109 | 0.0159 | 0.0236 | 0.0314 | 33% |
| Y–Y | 3.753 | 1 | 0.0037 | 0.0070 | 0.0128 | 0.0188 | 0.0279 | 0.0371 | 10% |
| Y–Y | 3.756 | 1 | 0.0037 | 0.0061 | 0.0110 | 0.0161 | 0.0239 | 0.0317 | 32% |
| Y–Y | 3.757 | 1 | 0.0038 | 0.0071 | 0.0129 | 0.0189 | 0.0282 | 0.0374 | 9% |
| Y–Y | 3.759 | 1 | 0.0037 | 0.0062 | 0.0110 | 0.0162 | 0.0240 | 0.0319 | 32% |
| Y–Y | 3.759 | 1 | 0.0036 | 0.0060 | 0.0107 | 0.0157 | 0.0233 | 0.0309 | 32% |
| Y–Y | 3.760 | 1 | 0.0038 | 0.0070 | 0.0128 | 0.0188 | 0.0279 | 0.0371 | 11% |
| Y–Y | 3.761 | 1 | 0.0036 | 0.0060 | 0.0107 | 0.0157 | 0.0233 | 0.0310 | 32% |
| Y–Y | 3.764 | 1 | 0.0038 | 0.0071 | 0.0129 | 0.0190 | 0.0283 | 0.0376 | 9% |
| Y–Y | 3.764 | 1 | 0.0038 | 0.0071 | 0.0130 | 0.0191 | 0.0283 | 0.0377 | 9% |
| Y–Y | 3.765 | 1 | 0.0038 | 0.0071 | 0.0129 | 0.0190 | 0.0282 | 0.0375 | 11% |
| Y–Y | 3.770 | 1 | 0.0037 | 0.0069 | 0.0125 | 0.0184 | 0.0274 | 0.0364 | 13% |
| Y–Y | 3.771 | 1 | 0.0038 | 0.0071 | 0.0129 | 0.0190 | 0.0283 | 0.0376 | 9% |
| Y–Y | 3.773 | 1 | 0.0038 | 0.0071 | 0.0130 | 0.0191 | 0.0284 | 0.0378 | 9% |
| Y–Y | 3.782 | 1 | 0.0037 | 0.0064 | 0.0115 | 0.0168 | 0.0250 | 0.0332 | 29% |
| Y–Y | 3.783 | 1 | 0.0038 | 0.0067 | 0.0122 | 0.0179 | 0.0266 | 0.0354 | 19% |
| Y–Y | 3.785 | 1 | 0.0039 | 0.0074 | 0.0135 | 0.0198 | 0.0295 | 0.0392 | 7% |
| Y–Y | 3.793 | 1 | 0.0037 | 0.0064 | 0.0114 | 0.0168 | 0.0249 | 0.0331 | 24% |
| Y–Y | 3.796 | 1 | 0.0038 | 0.0069 | 0.0125 | 0.0184 | 0.0273 | 0.0363 | 18% |
| Y–Y | 3.799 | 1 | 0.0037 | 0.0064 | 0.0115 | 0.0169 | 0.0250 | 0.0333 | 24% |
| Y–Y | 3.809 | 1 | 0.0037 | 0.0069 | 0.0125 | 0.0184 | 0.0273 | 0.0363 | 16% |
| Y–Y | 3.813 | 1 | 0.0041 | 0.0077 | 0.0141 | 0.0208 | 0.0310 | 0.0412 | 22% |
| Y–Y | 3.827 | 1 | 0.0042 | 0.0079 | 0.0145 | 0.0214 | 0.0318 | 0.0423 | 21% |
| Y–Y | 3.833 | 1 | 0.0041 | 0.0080 | 0.0147 | 0.0217 | 0.0323 | 0.0429 | 25% |
| Y–Y | 3.847 | 1 | 0.0041 | 0.0074 | 0.0135 | 0.0198 | 0.0295 | 0.0392 | 27% |
| Y–Y | 3.856 | 1 | 0.0042 | 0.0083 | 0.0153 | 0.0226 | 0.0337 | 0.0448 | 24% |

Where a shell is narrow, a measurement sees its thermal σ² and the static variance of its lengths added together. By kind, and split at any gap of over 0.2 Å, these are:

| Pair | Contacts in the primitive cell | Mean length (Å) | Static variance (Å²) | Thermal σ² at 20 K (Å²) | At 300 K | Range of lengths (Å) | Range of σ² at 300 K |
| --- | --- | --- | --- | --- | --- | --- | --- |
| Al–Al | 12 | 3.755 | 0.0001 | 0.0065 | 0.0195 | 3.739 to 3.780 | 0.0187 to 0.0219 |
| Sr–Al | 4 | 3.476 | 0.0011 | 0.0054 | 0.0192 | 3.442 to 3.515 | 0.0174 to 0.0211 |
| Y–Al | 92 | 3.141 | 0.0044 | 0.0042 | 0.0112 | 3.054 to 3.234 | 0.0092 to 0.0154 |
| Sr–Sr | 31 | 3.999 | 0.0456 | 0.0044 | 0.0232 | 3.666 to 4.455 | 0.0151 to 0.0356 |
| Sr–Y from 3.59 Å | 42 | 3.897 | 0.0326 | 0.0042 | 0.0221 | 3.586 to 4.381 | 0.0142 to 0.0388 |
| Sr–Y from 4.62 Å | 2 | 4.688 | 0.0048 | 0.0063 | 0.0472 | 4.619 to 4.758 | 0.0410 to 0.0534 |
| Y–Y | 177 | 3.600 | 0.0270 | 0.0033 | 0.0139 | 3.320 to 3.856 | 0.0090 to 0.0226 |

#### Pair distribution

Every pair within 13.5 Å adds a Gaussian of variance σ² at its distance. With ρᵢⱼ(r) the pairs of two elements per Å and per atom, each counted from both of its atoms, ρ the atoms per Å³ and w an element's weight, G(r) = Σ wᵢ·wⱼ·ρᵢⱼ(r)/(⟨w⟩²·r) − 4πr·ρ. Here ρ = 1/31.264. For X-rays w is taken as the atomic number, and for neutrons it is the natural element's scattering length in pymatgen's table. At 300 K, in 1/Å²:

| r (Å) | X-rays | neutrons |
| --- | --- | --- |
| 1.20 | −0.48 | −0.48 |
| 1.30 | −0.52 | −0.52 |
| 1.40 | −0.56 | −0.56 |
| 1.50 | −0.60 | −0.60 |
| 1.60 | −0.64 | −0.64 |
| 1.70 | −0.68 | −0.68 |
| 1.80 | −0.72 | −0.72 |
| 1.90 | −0.76 | −0.76 |
| 2.00 | −0.80 | −0.80 |
| 2.10 | −0.84 | −0.84 |
| 2.20 | −0.88 | −0.88 |
| 2.30 | −0.92 | −0.92 |
| 2.40 | −0.96 | −0.96 |
| 2.50 | −1.00 | −1.00 |
| 2.60 | −1.05 | −1.05 |
| 2.70 | −1.08 | −1.08 |
| 2.80 | −1.11 | −1.10 |
| 2.90 | −0.96 | −0.90 |
| 3.00 | −0.35 | −0.10 |
| 3.10 | 0.26 | 0.67 |
| 3.20 | 0.66 | 0.98 |
| 3.30 | 1.60 | 1.71 |
| 3.40 | 1.87 | 1.85 |
| 3.50 | 1.85 | 1.77 |
| 3.60 | 2.93 | 2.78 |
| 3.70 | 3.75 | 3.55 |
| 3.80 | 3.00 | 2.80 |
| 3.90 | 1.41 | 1.26 |
| 4.00 | 0.22 | 0.15 |
| 4.10 | −0.38 | −0.39 |
| 4.20 | −0.77 | −0.73 |
| 4.30 | −1.10 | −1.07 |
| 4.40 | −1.38 | −1.37 |
| 4.50 | −1.58 | −1.58 |
| 4.60 | −1.68 | −1.68 |
| 4.70 | −1.65 | −1.66 |
| 4.80 | −1.48 | −1.50 |
| 4.90 | −1.18 | −1.20 |
| 5.00 | −0.57 | −0.61 |
| 5.10 | 0.44 | 0.36 |
| 5.20 | 1.10 | 1.00 |
| 5.30 | 0.70 | 0.62 |
| 5.40 | −0.22 | −0.22 |
| 5.50 | −0.78 | −0.66 |
| 5.60 | −1.01 | −0.80 |
| 5.70 | −1.32 | −1.13 |
| 5.80 | −1.64 | −1.51 |
| 5.90 | −1.62 | −1.50 |
| 6.00 | −1.04 | −0.84 |
| 6.10 | 0.02 | 0.27 |
| 6.20 | 1.15 | 1.36 |
| 6.30 | 2.58 | 2.65 |
| 6.40 | 4.56 | 4.46 |
| 6.50 | 5.48 | 5.29 |
| 6.60 | 3.92 | 3.74 |
| 6.70 | 1.33 | 1.23 |
| 6.80 | −0.44 | −0.48 |
| 6.90 | −1.23 | −1.28 |
| 7.00 | −1.52 | −1.60 |
| 7.10 | −1.59 | −1.68 |
| 7.20 | −1.59 | −1.68 |
| 7.30 | −1.52 | −1.59 |
| 7.40 | −1.32 | −1.38 |
| 7.50 | −1.26 | −1.30 |
| 7.60 | −1.54 | −1.55 |
| 7.70 | −1.93 | −1.92 |
| 7.80 | −2.15 | −2.11 |
| 7.90 | −1.99 | −1.92 |
| 8.00 | −1.27 | −1.18 |

#### Kinetic energies and isotopes

An atom's kinetic energy K is half of its share of every mode's energy, and its mean force constant is its mass times its mean square angular frequency. K exceeds the classical 3kT/2 by an amount that, when hot, goes as the force constant over the mass, so among one element's sites the stiffest draws the heavy isotopes most. Modes too soft to count elsewhere are given their classical energy here. For a nominal isotope one unit heavier than the element's mean mass m, whether or not it has one, ln β = (K/kT − 3/2)/(m + 1), to first order in the mass. For the first site below at 300 K that is (42.111/25.852 − 1.5)/(26.98 + 1) = 4.61×10⁻³. Between two phases at equilibrium the difference of their 1000 ln β is the vibrational part of the fractionation, per thousand. In the heaviest elements the nucleus's size matters more.

| Element | Atoms | Nearest neighbour (Å) | K at 20 K (meV) | K at 300 K | K at 600 K | Force constant (N/m) | 1000 ln β at 300 K | At 600 K |
| --- | --- | --- | --- | --- | --- | --- | --- | --- |
| Al | 1 | 3.071 | 19.223 | 42.111 | 79.248 | 73 | 4.61 | 1.17 |
| Al | 1 | 3.076 | 19.329 | 42.143 | 79.264 | 73 | 4.65 | 1.18 |
| Al | 1 | 3.054 | 19.224 | 42.110 | 79.247 | 73 | 4.61 | 1.17 |
| Al | 1 | 3.098 | 19.163 | 42.072 | 79.227 | 72 | 4.55 | 1.16 |
| Al | 1 | 3.074 | 19.179 | 42.095 | 79.240 | 72 | 4.59 | 1.16 |
| Al | 1 | 3.079 | 19.178 | 42.093 | 79.238 | 72 | 4.58 | 1.16 |
| Al | 1 | 3.062 | 18.722 | 41.958 | 79.169 | 69 | 4.40 | 1.12 |
| Al | 1 | 3.079 | 19.630 | 42.235 | 79.311 | 75 | 4.78 | 1.21 |
| Al | 1 | 3.073 | 19.178 | 42.095 | 79.239 | 72 | 4.59 | 1.16 |
| Al | 1 | 3.077 | 19.347 | 42.149 | 79.267 | 74 | 4.66 | 1.18 |
| Al | 1 | 3.054 | 19.240 | 42.113 | 79.249 | 73 | 4.61 | 1.17 |
| Al | 1 | 3.078 | 19.675 | 42.249 | 79.318 | 76 | 4.80 | 1.22 |
| Sr | 1 | 3.442 | 8.674 | 39.476 | 77.906 | 49 | 0.30 | 0.08 |
| Sr | 1 | 3.666 | 7.792 | 39.345 | 77.840 | 40 | 0.25 | 0.06 |
| Sr | 1 | 3.698 | 7.600 | 39.337 | 77.836 | 39 | 0.24 | 0.06 |
| Sr | 1 | 3.610 | 8.330 | 39.424 | 77.880 | 45 | 0.28 | 0.07 |
| Sr | 1 | 3.444 | 8.643 | 39.469 | 77.903 | 48 | 0.30 | 0.08 |
| Sr | 1 | 3.768 | 7.778 | 39.341 | 77.838 | 39 | 0.25 | 0.06 |
| Sr | 1 | 3.705 | 7.749 | 39.348 | 77.842 | 40 | 0.25 | 0.06 |
| Sr | 1 | 3.666 | 7.874 | 39.362 | 77.849 | 41 | 0.26 | 0.06 |
| Sr | 1 | 3.735 | 7.640 | 39.325 | 77.830 | 38 | 0.24 | 0.06 |
| Y | 1 | 3.073 | 11.343 | 40.023 | 78.183 | 89 | 0.54 | 0.13 |
| Y | 1 | 3.220 | 10.146 | 39.740 | 78.040 | 68 | 0.41 | 0.10 |
| Y | 1 | 3.074 | 11.327 | 40.022 | 78.183 | 89 | 0.54 | 0.13 |
| Y | 1 | 3.081 | 11.319 | 40.017 | 78.180 | 88 | 0.53 | 0.13 |
| Y | 1 | 3.148 | 10.260 | 39.776 | 78.058 | 71 | 0.43 | 0.11 |
| Y | 1 | 3.077 | 11.240 | 40.002 | 78.172 | 87 | 0.53 | 0.13 |
| Y | 1 | 3.072 | 11.085 | 39.967 | 78.155 | 85 | 0.51 | 0.13 |
| Y | 1 | 3.062 | 10.387 | 39.818 | 78.080 | 74 | 0.45 | 0.11 |
| Y | 1 | 3.206 | 9.666 | 39.641 | 77.990 | 61 | 0.37 | 0.09 |
| Y | 1 | 3.078 | 10.802 | 39.900 | 78.121 | 80 | 0.48 | 0.12 |
| Y | 1 | 3.087 | 11.281 | 40.005 | 78.174 | 87 | 0.53 | 0.13 |
| Y | 1 | 3.168 | 10.244 | 39.762 | 78.051 | 70 | 0.42 | 0.11 |
| Y | 1 | 3.079 | 11.300 | 40.013 | 78.178 | 88 | 0.53 | 0.13 |
| Y | 1 | 3.222 | 10.143 | 39.740 | 78.040 | 68 | 0.41 | 0.10 |
| Y | 1 | 3.071 | 11.332 | 40.024 | 78.184 | 89 | 0.54 | 0.14 |
| Y | 1 | 3.079 | 11.329 | 40.020 | 78.182 | 88 | 0.53 | 0.13 |
| Y | 1 | 3.143 | 10.271 | 39.779 | 78.060 | 71 | 0.43 | 0.11 |
| Y | 1 | 3.085 | 11.240 | 39.999 | 78.171 | 87 | 0.53 | 0.13 |
| Y | 1 | 3.069 | 11.070 | 39.965 | 78.154 | 85 | 0.51 | 0.13 |
| Y | 1 | 3.062 | 10.399 | 39.818 | 78.080 | 74 | 0.45 | 0.11 |
| Y | 1 | 3.206 | 9.639 | 39.637 | 77.988 | 61 | 0.37 | 0.09 |
| Y | 1 | 3.412 | 8.709 | 39.482 | 77.909 | 50 | 0.30 | 0.08 |
| Y | 1 | 3.079 | 10.801 | 39.900 | 78.121 | 80 | 0.48 | 0.12 |
| Y | 1 | 3.088 | 11.291 | 40.006 | 78.175 | 87 | 0.53 | 0.13 |
| Y | 1 | 3.167 | 10.249 | 39.764 | 78.052 | 70 | 0.42 | 0.11 |
| Y | 1 | 3.079 | 11.299 | 40.012 | 78.178 | 88 | 0.53 | 0.13 |
| Y | 1 | 3.215 | 10.136 | 39.740 | 78.040 | 68 | 0.41 | 0.10 |
| Y | 1 | 3.081 | 11.365 | 40.027 | 78.185 | 89 | 0.54 | 0.14 |
| Y | 1 | 3.077 | 11.319 | 40.020 | 78.182 | 88 | 0.53 | 0.13 |
| Y | 1 | 3.177 | 10.215 | 39.765 | 78.052 | 70 | 0.42 | 0.11 |
| Y | 1 | 3.076 | 11.225 | 39.999 | 78.171 | 87 | 0.53 | 0.13 |
| Y | 1 | 3.087 | 11.288 | 40.013 | 78.178 | 88 | 0.53 | 0.13 |
| Y | 1 | 3.219 | 9.405 | 39.603 | 77.970 | 58 | 0.35 | 0.09 |
| Y | 1 | 3.054 | 10.475 | 39.838 | 78.090 | 75 | 0.46 | 0.11 |
| Y | 1 | 3.186 | 9.879 | 39.684 | 78.011 | 64 | 0.39 | 0.10 |
| Y | 1 | 3.415 | 8.713 | 39.482 | 77.909 | 50 | 0.30 | 0.08 |
| Y | 1 | 3.111 | 11.119 | 39.964 | 78.153 | 84 | 0.51 | 0.13 |
| Y | 1 | 3.085 | 11.282 | 40.006 | 78.174 | 87 | 0.53 | 0.13 |
| Y | 1 | 3.168 | 10.259 | 39.769 | 78.054 | 70 | 0.43 | 0.11 |

### Limits

The motion is harmonic, so the peaks are symmetric. These values have no error bar of their own. A shell ends at the widest gap in its distances that begins within 1.35 times the shortest. For loose contacts a small change of structure can move that end far, so their counts and means can't be compared between polymorphs. The Al–Al contacts stop at 3.760 Å, and the next is at 5.209 Å. The Sr–Al contacts stop at 4.600 Å, and the next is at 5.941 Å.

## Electron–phonon coupling and superconductivity of Sr3Y13Al4 in polymorph F1

Structure: F1-1 (C2/m), 20 atoms, which stands for 95% of the polymorph's weight at 300 K; these results are for that ordering alone

Phonons scatter a metal's electrons between states at the Fermi level, and the strength λ of that scattering sets their extra mass and whether they pair. It is λ = N Σ ⟨|∂H/∂q|²⟩/ω², summed over the modes of a supercell, where N is its density of states for one spin, q is a mode's mass-weighted amplitude, and the mean is over pairs of states at the Fermi level.

The modes are sorted by frequency into groups. A group's modes are displaced together, each by A/ω with a random sign, so that the mean square change ΔH of the Hamiltonian is A² times the group's sum, apart from cross terms that average out over patterns of signs. A is set so that no atom moves by more than 0.04 Å. VASP calculates each arrangement forward and reversed. Its Hamiltonian is rebuilt among the states at rest within 2 eV of the Fermi level, from its levels and the overlaps of the smooth orbitals, and ΔH is half the difference of the two.

Gaussians stand for the Fermi surface, and their width is their standard deviation. S is the weighted sum of |ΔH|² over pairs of different states, and P their weight. Pairs that lie too close in wave vector for the supercell to tell apart have the rest of the weight, n² − P, where n is the mesh's own density of states. They take D, the variance of the states' own shifts. So the mean square is [S + (n² − P) D]/n², or S/P where P exceeds n².

The modes are those of the learned potential PET-MAD. The same runs correct their stiffness: r is DFT's restoring work on a group, −Σ F·u over the atoms' forces and displacements, over the potential's, which is A² for each mode. A group's coupling is then λ = N × mean square/(A² r), and its frequency is the potential's times √r.

### The density of states

The electron density of the primitive cell of 20 atoms was converged on a mesh of 7×4×1, in r²SCAN+rVV10:

```
ENCUT = 500
EDIFF = 2e-06
NBANDS = 111
ISMEAR = 0
SIGMA = 0.15
METAGGA = R2SCAN
LUSE_VDW = True
BPARAM = 11.95
CPARAM = 0.0093
ISYM = -1
```

```
       N       E                     dE             d eps       ncg     rms          rms(c)
DAV:   1    -0.170246633427E+04   -0.17025E+04   -0.10519E+04  6030   0.178E+02    0.311E+02
DAV:   2    -0.748103697842E+04   -0.57786E+04   -0.14878E+05  6090   0.477E+02    0.809E+02
DAV:   3    -0.423562293588E+04    0.32454E+04   -0.74231E+03  4725   0.256E+02    0.788E+02
DAV:   4    -0.278530422106E+04    0.14503E+04   -0.14171E+03  5565   0.790E+01    0.407E+02
DAV:   5    -0.623439887772E+03    0.21619E+04   -0.20466E+04  6720   0.143E+02    0.694E+02
DAV:   6    -0.603165785016E+03    0.20274E+02   -0.41852E+03  5475   0.129E+02    0.192E+02
DAV:   7    -0.508047455339E+03    0.95118E+02   -0.16878E+03  5220   0.630E+01    0.158E+02
DAV:   8    -0.463061503075E+03    0.44986E+02   -0.62217E+02  5025   0.316E+01    0.151E+02
DAV:   9    -0.400569999995E+03    0.62492E+02   -0.25083E+02  4770   0.185E+01    0.125E+02
DAV:  10    -0.391854767291E+03    0.87152E+01   -0.41521E+01  4890   0.105E+01    0.103E+02
DAV:  11    -0.379548574703E+03    0.12306E+02   -0.19629E+01  4635   0.691E+00    0.930E+01
DAV:  12    -0.375180156370E+03    0.43684E+01   -0.32050E+01  4830   0.960E+00    0.818E+01
DAV:  13    -0.365080239209E+03    0.10100E+02   -0.17752E+01  4530   0.615E+00    0.761E+01
DAV:  14    -0.362894376507E+03    0.21859E+01   -0.19276E+00  4635   0.273E+00    0.724E+01
DAV:  15    -0.361281767510E+03    0.16126E+01   -0.63333E-01  4920   0.145E+00    0.681E+01
DAV:  16    -0.355578814993E+03    0.57030E+01   -0.76607E+00  4380   0.476E+00    0.489E+01
DAV:  17    -0.354382068925E+03    0.11967E+01   -0.23302E+00  4950   0.299E+00    0.465E+01
DAV:  18    -0.354450842418E+03   -0.68773E-01   -0.21077E-01  4485   0.927E-01    0.483E+01
DAV:  19    -0.354241557274E+03    0.20929E+00   -0.12218E-01  4740   0.466E-01    0.484E+01
DAV:  20    -0.354547399163E+03   -0.30584E+00   -0.23104E-01  4875   0.633E-01    0.501E+01
DAV:  21    -0.354792035902E+03   -0.24464E+00   -0.62582E-02  4665   0.504E-01    0.493E+01
DAV:  22    -0.351266128270E+03    0.35259E+01   -0.18874E+01  4770   0.541E+00    0.228E+01
DAV:  23    -0.350695793714E+03    0.57033E+00   -0.18672E+00  4485   0.291E+00    0.239E+01
DAV:  24    -0.351029557996E+03   -0.33376E+00   -0.21675E+00  4275   0.188E+00    0.243E+01
DAV:  25    -0.351071099491E+03   -0.41541E-01   -0.15049E-01  4530   0.856E-01    0.248E+01
DAV:  26    -0.351061344977E+03    0.97545E-02   -0.64674E-03  4830   0.182E-01    0.249E+01
DAV:  27    -0.350899054282E+03    0.16229E+00   -0.23618E-02  4590   0.228E-01    0.247E+01
DAV:  28    -0.350379307003E+03    0.51975E+00   -0.42339E-01  4305   0.130E+00    0.240E+01
DAV:  29    -0.350007278377E+03    0.37203E+00   -0.47512E-01  4470   0.125E+00    0.233E+01
DAV:  30    -0.350090320824E+03   -0.83042E-01   -0.41386E-02  4350   0.436E-01    0.233E+01
DAV:  31    -0.349793300110E+03    0.29702E+00   -0.16827E-01  4110   0.950E-01    0.224E+01
DAV:  32    -0.349636087639E+03    0.15721E+00   -0.26909E-01  4410   0.123E+00    0.197E+01
DAV:  33    -0.349365991860E+03    0.27010E+00   -0.34491E-01  4395   0.134E+00    0.170E+01
DAV:  34    -0.349302248668E+03    0.63743E-01   -0.13086E-01  4545   0.101E+00    0.142E+01
DAV:  35    -0.349203853502E+03    0.98395E-01   -0.11885E-01  4500   0.733E-01    0.134E+01
DAV:  36    -0.349169692393E+03    0.34161E-01   -0.14230E-01  4380   0.101E+00    0.116E+01
DAV:  37    -0.349150218853E+03    0.19474E-01   -0.11076E-01  4515   0.851E-01    0.990E+00
DAV:  38    -0.349177307020E+03   -0.27088E-01   -0.10434E-01  3915   0.596E-01    0.948E+00
DAV:  39    -0.349180298973E+03   -0.29920E-02   -0.22151E-02  4635   0.415E-01    0.822E+00
DAV:  40    -0.349156989340E+03    0.23310E-01   -0.32882E-02  4005   0.493E-01    0.742E+00
DAV:  41    -0.349168175354E+03   -0.11186E-01   -0.23887E-02  4320   0.427E-01    0.610E+00
DAV:  42    -0.349156853914E+03    0.11321E-01   -0.25424E-02  4170   0.571E-01    0.430E+00
DAV:  43    -0.349165438331E+03   -0.85844E-02   -0.53504E-03  4305   0.182E-01    0.458E+00
DAV:  44    -0.349163411207E+03    0.20271E-02   -0.29903E-03  4170   0.187E-01    0.442E+00
DAV:  45    -0.349097264664E+03    0.66147E-01   -0.10064E-01  4440   0.576E-01    0.259E+00
DAV:  46    -0.349090431150E+03    0.68335E-02   -0.19054E-02  4665   0.411E-01    0.237E+00
DAV:  47    -0.349056583442E+03    0.33848E-01   -0.28061E-01  4245   0.119E+00    0.148E+00
DAV:  48    -0.349059369535E+03   -0.27861E-02   -0.36722E-02  4275   0.504E-01    0.256E+00
DAV:  49    -0.349057217050E+03    0.21525E-02   -0.51301E-03  4800   0.239E-01    0.248E+00
DAV:  50    -0.349053152733E+03    0.40643E-02   -0.71200E-03  4230   0.248E-01    0.176E+00
DAV:  51    -0.349052276239E+03    0.87649E-03   -0.25124E-03  4740   0.134E-01    0.140E+00
DAV:  52    -0.349051461945E+03    0.81429E-03   -0.30463E-03  4455   0.145E-01    0.892E-01
DAV:  53    -0.349051202394E+03    0.25955E-03   -0.98596E-04  4365   0.849E-02    0.657E-01
DAV:  54    -0.349051052673E+03    0.14972E-03   -0.42299E-04  4845   0.647E-02    0.442E-01
DAV:  55    -0.349051029523E+03    0.23150E-04   -0.15743E-04  4605   0.317E-02    0.337E-01
DAV:  56    -0.349050980694E+03    0.48829E-04   -0.10026E-04  4215   0.314E-02    0.247E-01
DAV:  57    -0.349050965451E+03    0.15242E-04   -0.31740E-04  4575   0.544E-02    0.204E-01
DAV:  58    -0.349050955906E+03    0.95447E-05   -0.10336E-04  3990   0.244E-02    0.188E-01
DAV:  59    -0.349050956253E+03   -0.34698E-06   -0.24172E-05  3840   0.113E-02    0.158E-01
DAV:  60    -0.349050952980E+03    0.32735E-05   -0.82877E-06  3435   0.104E-02    0.133E-01
DAV:  61    -0.349050948664E+03    0.43162E-05   -0.67730E-06  3330   0.979E-03    0.941E-02
DAV:  62    -0.349050944554E+03    0.41094E-05   -0.17204E-05  4005   0.147E-02    0.436E-02
DAV:  63    -0.349050943168E+03    0.13866E-05   -0.65006E-06  2685   0.648E-03
   1 F= -.34905094E+03 E0= -.34893668E+03  d E =-.228531E+00
 E-fermi :   3.4959
```

With that density and the kinetic-energy density held, the levels were found again on a mesh of 14×8×2, where the electrons fill them to 3.5023 eV. That mesh gives:

| Gaussians' width (eV) | States per eV, spin and cell at the Fermi level |
| --- | --- |
| 0.05 | 10.9985 |
| 0.1 | 10.2487 |
| 0.15 | 9.9198 |
| 0.2 | 9.7889 |
| 0.3 | 9.7275 |

With Gaussians of 0.1 eV, from −1 to +1 eV about the Fermi level in steps of 0.05 eV, it is:

```
9.004 9.321 9.624 9.835 9.991 10.188 10.463 10.758 11.005 11.185 11.302 11.317 11.160 10.817 10.381 10.006 9.829 9.902 10.132 10.305 10.249 9.966 9.588 9.224 8.906 8.663 8.528 8.484 8.452 8.375 8.266 8.199 8.252 8.487 8.936 9.596 10.437 11.402 12.402 13.295 13.916
```

λ and the Sommerfeld coefficient take the density of states at 0.05 eV, 1.100 per eV and atom, the narrowest width that agrees within a tenth with the 1.063 of the carriers' calculation, which interpolates the bands and smears them as at 300 K. Their difference is taken as its error, which that choice keeps under a tenth.

### The main supercell, of 60 atoms

Its vectors are 8.49, 8.49 and 26.66 Å long. The potential's phonons, in THz, are:

```
0.86 0.89 1.00 1.00 1.00 1.06 1.23 1.44 1.57 1.64 1.64 1.65 1.65 1.68 1.80 1.80
1.85 1.85 1.89 1.89 1.89 1.89 1.90 1.90 2.03 2.05 2.05 2.08 2.08 2.08 2.29 2.31
2.31 2.37 2.39 2.39 2.44 2.44 2.46 2.48 2.49 2.49 2.51 2.57 2.62 2.62 2.65 2.67
2.70 2.70 2.71 2.71 2.72 2.77 2.78 2.80 2.82 2.82 2.88 2.88 2.93 2.93 2.98 2.98
2.99 2.99 3.00 3.02 3.10 3.10 3.11 3.11 3.18 3.18 3.26 3.26 3.30 3.30 3.35 3.35
3.39 3.39 3.41 3.46 3.46 3.46 3.52 3.52 3.57 3.58 3.58 3.61 3.62 3.62 3.63 3.63
3.65 3.65 3.65 3.75 3.75 3.83 3.85 3.86 3.86 3.88 3.91 3.91 3.92 3.98 4.00 4.00
4.00 4.01 4.01 4.03 4.03 4.16 4.16 4.16 4.17 4.19 4.19 4.25 4.40 4.41 4.41 4.56
4.57 4.57 4.73 4.78 4.78 4.81 4.81 4.94 4.94 4.95 4.95 5.05 5.29 5.52 5.79 5.79
5.83 5.83 5.91 6.10 6.10 6.11 6.11 6.24 6.37 6.75 6.81 6.84 6.85 6.91 6.92 6.93
6.96 7.03 7.03 7.04 7.04 7.15 7.15 7.17 7.17 7.27 7.27 7.30 7.30 7.31 7.31 7.33
7.33
```

| Group | Modes | From (THz) | To (THz) | Geometric mean (THz) | Share on Al | Share on Sr | Share on Y |
| --- | --- | --- | --- | --- | --- | --- | --- |
| 1 | 7 | 0.86 | 1.23 | 1.00 | 0.04 | 0.51 | 0.45 |
| 2 | 23 | 1.44 | 2.08 | 1.83 | 0.08 | 0.25 | 0.67 |
| 3 | 48 | 2.29 | 3.30 | 2.77 | 0.05 | 0.22 | 0.73 |
| 4 | 62 | 3.35 | 5.05 | 4.00 | 0.01 | 0.10 | 0.88 |
| 5 | 37 | 5.29 | 7.33 | 6.65 | 0.83 | 0.00 | 0.17 |

At rest, on a 3×3×1 mesh of 5 distinct wave vectors, VASP gave the lines below. Each batch of displaced runs had its own run at rest, so n and P can differ in their last digits from those shown.

```
       N       E                     dE             d eps       ncg     rms          rms(c)
DAV:   1    -0.458469436485E+04   -0.45847E+04   -0.22299E+04  5130   0.145E+02    0.270E+02
DAV:   2    -0.177089508961E+05   -0.13124E+05   -0.30682E+05  5955   0.359E+02    0.103E+03
DAV:   3    -0.712104784108E+04    0.10588E+05   -0.20522E+04  4980   0.237E+02    0.544E+02
DAV:   4    -0.132173292163E+04    0.57993E+04   -0.26516E+04  6165   0.139E+02    0.313E+02
DAV:   5    -0.140042560130E+04   -0.78693E+02   -0.66357E+03  5025   0.103E+02    0.159E+02
DAV:   6    -0.172656654983E+04   -0.32614E+03   -0.12809E+04  5400   0.555E+01    0.198E+02
DAV:   7    -0.102642834415E+04    0.70014E+03   -0.21127E+03  5055   0.311E+01    0.141E+02
DAV:   8    -0.108773009649E+04   -0.61302E+02   -0.81466E+02  4740   0.209E+01    0.129E+02
DAV:   9    -0.109394193782E+04   -0.62118E+01   -0.96579E+01  4965   0.743E+00    0.129E+02
DAV:  10    -0.109172862580E+04    0.22133E+01   -0.69595E+00  4815   0.233E+00    0.126E+02
DAV:  11    -0.109185305369E+04   -0.12443E+00   -0.13433E+00  4770   0.117E+00    0.124E+02
DAV:  12    -0.108754138775E+04    0.43117E+01   -0.52218E+00  4620   0.261E+00    0.111E+02
DAV:  13    -0.107717270401E+04    0.10369E+02   -0.14603E+01  4785   0.388E+00    0.927E+01
DAV:  14    -0.107656486328E+04    0.60784E+00   -0.55286E+01  4635   0.747E+00    0.690E+01
DAV:  15    -0.107396438453E+04    0.26005E+01   -0.16247E+01  4755   0.414E+00    0.764E+01
DAV:  16    -0.107423539084E+04   -0.27101E+00   -0.97327E-01  4965   0.105E+00    0.755E+01
DAV:  17    -0.107429536983E+04   -0.59979E-01   -0.76461E-02  4845   0.280E-01    0.752E+01
DAV:  18    -0.107429456894E+04    0.80089E-03   -0.78894E-03  5010   0.928E-02    0.752E+01
DAV:  19    -0.107378813404E+04    0.50643E+00   -0.36256E-01  4770   0.563E-01    0.755E+01
DAV:  20    -0.107308947660E+04    0.69866E+00   -0.22358E-01  4725   0.436E-01    0.748E+01
DAV:  21    -0.107263588593E+04    0.45359E+00   -0.15727E-01  4470   0.585E-01    0.730E+01
DAV:  22    -0.106411190581E+04    0.85240E+01   -0.11858E+01  4785   0.370E+00    0.689E+01
DAV:  23    -0.106687087472E+04   -0.27590E+01   -0.29068E+01  4785   0.513E+00    0.914E+01
DAV:  24    -0.106805062000E+04   -0.11797E+01   -0.44399E+00  4680   0.265E+00    0.915E+01
DAV:  25    -0.106597859753E+04    0.20720E+01   -0.15990E+00  4500   0.135E+00    0.873E+01
DAV:  26    -0.106942644709E+04   -0.34478E+01   -0.34181E+00  4560   0.230E+00    0.105E+02
DAV:  27    -0.107451610448E+04   -0.50897E+01   -0.37593E+00  4815   0.264E+00    0.121E+02
DAV:  28    -0.107386155584E+04    0.65455E+00   -0.51135E-01  4725   0.882E-01    0.119E+02
DAV:  29    -0.106920268596E+04    0.46589E+01   -0.18286E+00  4665   0.206E+00    0.103E+02
DAV:  30    -0.106083245671E+04    0.83702E+01   -0.19258E+01  4650   0.635E+00    0.574E+01
DAV:  31    -0.106415614944E+04   -0.33237E+01   -0.26283E+01  4800   0.589E+00    0.592E+01
DAV:  32    -0.106334535702E+04    0.81079E+00   -0.36473E+00  4680   0.228E+00    0.598E+01
DAV:  33    -0.106513924523E+04   -0.17939E+01   -0.10226E+00  4320   0.104E+00    0.658E+01
DAV:  34    -0.106415748851E+04    0.98176E+00   -0.24633E-01  4470   0.585E-01    0.644E+01
DAV:  35    -0.106413395357E+04    0.23535E-01   -0.43300E-02  4905   0.247E-01    0.642E+01
DAV:  36    -0.106310775018E+04    0.10262E+01   -0.26705E-01  4140   0.684E-01    0.615E+01
DAV:  37    -0.106157825395E+04    0.15295E+01   -0.37299E+00  4020   0.260E+00    0.617E+01
DAV:  38    -0.106427555731E+04   -0.26973E+01   -0.20790E+00  4800   0.154E+00    0.701E+01
DAV:  39    -0.106260774250E+04    0.16678E+01   -0.14568E+00  4170   0.166E+00    0.631E+01
DAV:  40    -0.106460651842E+04   -0.19988E+01   -0.20020E+01  3960   0.607E+00    0.855E+01
DAV:  41    -0.106210235125E+04    0.25042E+01   -0.55823E+00  4710   0.274E+00    0.951E+01
DAV:  42    -0.106163821623E+04    0.46414E+00   -0.35459E-01  4770   0.723E-01    0.926E+01
DAV:  43    -0.105550147123E+04    0.61367E+01   -0.50461E+00  4680   0.227E+00    0.656E+01
DAV:  44    -0.105251716598E+04    0.29843E+01   -0.41046E+00  4590   0.230E+00    0.534E+01
DAV:  45    -0.105299812969E+04   -0.48096E+00   -0.84686E-01  4095   0.102E+00    0.603E+01
DAV:  46    -0.105161330000E+04    0.13848E+01   -0.86119E-01  4005   0.134E+00    0.483E+01
DAV:  47    -0.105435791121E+04   -0.27446E+01   -0.58409E+01  4230   0.100E+01    0.670E+01
DAV:  48    -0.105477658633E+04   -0.41868E+00   -0.59211E+00  4710   0.302E+00    0.644E+01
DAV:  49    -0.105410877193E+04    0.66781E+00   -0.59843E-01  4650   0.113E+00    0.586E+01
DAV:  50    -0.105378826921E+04    0.32050E+00   -0.30012E-01  4320   0.942E-01    0.548E+01
DAV:  51    -0.105210128009E+04    0.16870E+01   -0.34222E+00  4320   0.275E+00    0.472E+01
DAV:  52    -0.105176968814E+04    0.33159E+00   -0.20489E+00  4725   0.206E+00    0.464E+01
DAV:  53    -0.105145536504E+04    0.31432E+00   -0.39612E-01  4785   0.813E-01    0.476E+01
DAV:  54    -0.105121711399E+04    0.23825E+00   -0.77868E-02  5100   0.322E-01    0.473E+01
DAV:  55    -0.104973554479E+04    0.14816E+01   -0.89577E-01  4785   0.106E+00    0.435E+01
DAV:  56    -0.104913677617E+04    0.59877E+00   -0.54706E-01  4635   0.908E-01    0.405E+01
DAV:  57    -0.104731687700E+04    0.18199E+01   -0.65826E+00  4200   0.413E+00    0.807E+00
DAV:  58    -0.104749312645E+04   -0.17625E+00   -0.90485E-01  4695   0.136E+00    0.763E+00
DAV:  59    -0.104732066732E+04    0.17246E+00   -0.43977E-01  4575   0.124E+00    0.771E+00
DAV:  60    -0.104716643343E+04    0.15423E+00   -0.50962E-01  4530   0.120E+00    0.693E+00
DAV:  61    -0.104715678726E+04    0.96462E-02   -0.18962E-01  4665   0.599E-01    0.668E+00
DAV:  62    -0.104717954998E+04   -0.22763E-01   -0.41367E-01  4515   0.115E+00    0.415E+00
DAV:  63    -0.104713622258E+04    0.43327E-01   -0.17570E-01  4395   0.697E-01    0.389E+00
DAV:  64    -0.104713391501E+04    0.23076E-02   -0.42061E-02  4665   0.290E-01    0.353E+00
DAV:  65    -0.104712908311E+04    0.48319E-02   -0.10500E-02  4575   0.166E-01    0.305E+00
DAV:  66    -0.104712719559E+04    0.18875E-02   -0.89949E-03  4620   0.163E-01    0.256E+00
DAV:  67    -0.104712696843E+04    0.22716E-03   -0.81228E-03  4485   0.137E-01    0.227E+00
DAV:  68    -0.104712613675E+04    0.83167E-03   -0.32221E-03  4575   0.107E-01    0.182E+00
DAV:  69    -0.104712572502E+04    0.41173E-03   -0.31823E-03  4380   0.846E-02    0.172E+00
DAV:  70    -0.104712594054E+04   -0.21552E-03   -0.32734E-03  4845   0.122E-01    0.171E+00
DAV:  71    -0.104712630077E+04   -0.36023E-03   -0.21291E-03  4710   0.868E-02    0.188E+00
DAV:  72    -0.104712905133E+04   -0.27506E-02   -0.66000E-03  4290   0.116E-01    0.152E+00
DAV:  73    -0.104712726624E+04    0.17851E-02   -0.22280E-03  4320   0.883E-02    0.137E+00
DAV:  74    -0.104712665029E+04    0.61595E-03   -0.10430E-03  4455   0.550E-02    0.107E+00
DAV:  75    -0.104712628734E+04    0.36295E-03   -0.38570E-04  4680   0.309E-02    0.889E-01
DAV:  76    -0.104712590838E+04    0.37896E-03   -0.27241E-04  4650   0.257E-02    0.762E-01
DAV:  77    -0.104712536150E+04    0.54688E-03   -0.91090E-04  4185   0.432E-02    0.441E-01
DAV:  78    -0.104712536783E+04   -0.63314E-05   -0.18604E-04  4710   0.183E-02    0.360E-01
DAV:  79    -0.104712530690E+04    0.60930E-04   -0.62507E-05  3735   0.137E-02    0.257E-01
DAV:  80    -0.104712520129E+04    0.10561E-03   -0.28229E-04  4275   0.255E-02    0.103E-01
DAV:  81    -0.104712519045E+04    0.10840E-04   -0.10909E-04  4425   0.137E-02    0.602E-02
DAV:  82    -0.104712519207E+04   -0.16214E-05   -0.30661E-05  3765   0.757E-03
   1 F= -.10471252E+04 E0= -.10467668E+04  d E =-.716711E+00
 E-fermi :   3.5033
```

The root mean square force is 0.018 eV/Å. The levels within 0.45 eV of the Fermi level, measured from it, are:

```
Γ: −0.446 −0.429 −0.429 −0.385 −0.308 −0.239 −0.239 −0.228 −0.205 −0.205 −0.157 −0.141 −0.141 −0.075 −0.075 −0.027 −0.027 0.040 0.040 0.040 0.055 0.071 0.106 0.147 0.278 0.278 0.380 0.429 0.429 0.446
(0, 0.333, 0): −0.408 −0.396 −0.363 −0.340 −0.318 −0.244 −0.222 −0.206 −0.193 −0.174 −0.069 −0.063 −0.054 −0.010 0.014 0.032 0.060 0.152 0.167 0.185 0.189 0.267 0.322 0.347 0.377 0.378 0.404
(0.333, −0.333, 0): −0.420 −0.414 −0.414 −0.303 −0.303 −0.292 −0.183 −0.183 −0.076 −0.075 −0.075 −0.074 0.001 0.001 0.050 0.094 0.094 0.216 0.221 0.221 0.322 0.322 0.397 0.397 0.417
(0.333, 0, 0): −0.408 −0.396 −0.363 −0.340 −0.318 −0.244 −0.222 −0.206 −0.193 −0.174 −0.069 −0.063 −0.054 −0.010 0.014 0.032 0.060 0.152 0.167 0.185 0.189 0.267 0.322 0.347 0.377 0.378 0.404
(0.333, 0.333, 0): −0.367 −0.323 −0.314 −0.306 −0.305 −0.272 −0.175 −0.175 −0.115 −0.105 −0.043 −0.022 0.051 0.057 0.066 0.090 0.096 0.188 0.230 0.252 0.356 0.401 0.405 0.446
```

With Gaussians of 0.15 eV this mesh has n = 30.4767 states per eV and spin, and its pairs of different states have the weight P = 875.3734 per eV².

As an example of the elements, these are the sizes in meV of pattern 1's ΔH among the levels nearest the Fermi level at Γ, which lie at −0.027, −0.027, 0.040, 0.040, 0.040 and 0.055 eV:

```
Group 1
   0.50    0.01    0.55    0.68    0.27    0.01
   0.01    0.55    0.44    0.28    1.06    0.01
   0.55    0.44    0.50    0.00    0.00    1.09
   0.68    0.28    0.00    0.51    0.00    0.04
   0.27    1.06    0.00    0.00    0.69    0.40
   0.01    0.01    1.09    0.04    0.40    0.51
Group 2
   0.05    2.84    0.26    2.02    0.17    2.74
   2.84    1.56    1.55    0.62    1.11    0.46
   0.26    1.55    1.81    2.19    1.26    0.30
   2.02    0.62    2.19    1.69    0.35    0.40
   0.17    1.11    1.26    0.35    0.25    1.21
   2.74    0.46    0.30    0.40    1.21    2.87
Group 3
   1.73    0.25    2.31    1.62    0.45    6.53
   0.25    0.93    0.71    1.62    2.17    1.27
   2.31    0.71    0.97    0.69    0.38    0.17
   1.62    1.62    0.69    1.37    0.75    1.54
   0.45    2.17    0.38    0.75    1.11    0.67
   6.53    1.27    0.17    1.54    0.67    1.09
Group 4
   6.24    5.12    1.93    1.16    1.36    0.96
   5.12    5.75    1.84    1.55    0.98    4.41
   1.93    1.84    5.52    5.03    3.57    1.79
   1.16    1.55    5.03    4.97    4.82    0.44
   1.36    0.98    3.57    4.82    2.13    1.77
   0.96    4.41    1.79    0.44    1.77    3.83
Group 5
   1.61    1.25    0.92    0.71    0.14    0.33
   1.25    2.24    0.94    0.53    0.18    1.58
   0.92    0.94    1.10    0.69    0.95    0.95
   0.71    0.53    0.69    0.66    0.40    0.09
   0.14    0.18    0.95    0.40    0.24    0.06
   0.33    1.58    0.95    0.09    0.06    1.30
```

Pattern 1. VASP's last line for each group, forward and then reversed:

```
   1 F= -.10471244E+04 E0= -.10467653E+04  d E =-.718203E+00
   1 F= -.10471218E+04 E0= -.10467639E+04  d E =-.715802E+00
   1 F= -.10471157E+04 E0= -.10467575E+04  d E =-.716415E+00
   1 F= -.10471132E+04 E0= -.10467549E+04  d E =-.716636E+00
   1 F= -.10471086E+04 E0= -.10467503E+04  d E =-.716537E+00
   1 F= -.10471087E+04 E0= -.10467502E+04  d E =-.716959E+00
   1 F= -.10470773E+04 E0= -.10467194E+04  d E =-.715735E+00
   1 F= -.10470784E+04 E0= -.10467202E+04  d E =-.716279E+00
   1 F= -.10471004E+04 E0= -.10467420E+04  d E =-.716819E+00
   1 F= -.10470993E+04 E0= -.10467412E+04  d E =-.716279E+00
```

| Group | A² (meV) | DFT's work (meV) | S (meV²/eV²) | D (meV²) | Mean square (meV²) | Its λ |
| --- | --- | --- | --- | --- | --- | --- |
| 1 | 0.5515 | 3.95 | 483.820 | 1.390 | 0.601 | 0.0324 |
| 2 | 1.1660 | 21.33 | 4603.287 | 2.671 | 5.110 | 0.1730 |
| 3 | 0.7319 | 33.09 | 2110.691 | 2.496 | 2.416 | 0.1160 |
| 4 | 1.5435 | 94.76 | 6560.331 | 7.606 | 7.501 | 0.1624 |
| 5 | 1.3162 | 50.62 | 1511.782 | 1.192 | 1.696 | 0.0407 |

Pattern 2. VASP's last line for each group, forward and then reversed:

```
   1 F= -.10471245E+04 E0= -.10467662E+04  d E =-.716637E+00
   1 F= -.10471226E+04 E0= -.10467644E+04  d E =-.716517E+00
   1 F= -.10471201E+04 E0= -.10467617E+04  d E =-.716835E+00
   1 F= -.10471181E+04 E0= -.10467598E+04  d E =-.716634E+00
   1 F= -.10470979E+04 E0= -.10467400E+04  d E =-.715738E+00
   1 F= -.10470952E+04 E0= -.10467367E+04  d E =-.717084E+00
   1 F= -.10470636E+04 E0= -.10467047E+04  d E =-.717798E+00
   1 F= -.10470736E+04 E0= -.10467160E+04  d E =-.715175E+00
   1 F= -.10470951E+04 E0= -.10467366E+04  d E =-.716950E+00
   1 F= -.10470972E+04 E0= -.10467391E+04  d E =-.716168E+00
```

| Group | A² (meV) | DFT's work (meV) | S (meV²/eV²) | D (meV²) | Mean square (meV²) | Its λ |
| --- | --- | --- | --- | --- | --- | --- |
| 1 | 0.3986 | 3.29 | 312.790 | 0.620 | 0.372 | 0.0278 |
| 2 | 0.5839 | 11.91 | 2081.547 | 1.660 | 2.336 | 0.1580 |
| 3 | 1.2486 | 57.09 | 3751.475 | 4.799 | 4.316 | 0.1215 |
| 4 | 1.8254 | 113.28 | 7070.277 | 14.222 | 8.434 | 0.1544 |
| 5 | 1.4959 | 58.14 | 1758.372 | 2.854 | 2.058 | 0.0435 |

Pattern 3. VASP's last line for each group, forward and then reversed:

```
   1 F= -.10471243E+04 E0= -.10467654E+04  d E =-.717697E+00
   1 F= -.10471218E+04 E0= -.10467641E+04  d E =-.715509E+00
   1 F= -.10471154E+04 E0= -.10467572E+04  d E =-.716423E+00
   1 F= -.10471160E+04 E0= -.10467579E+04  d E =-.716282E+00
   1 F= -.10470991E+04 E0= -.10467411E+04  d E =-.715981E+00
   1 F= -.10470965E+04 E0= -.10467376E+04  d E =-.717681E+00
   1 F= -.10470535E+04 E0= -.10466973E+04  d E =-.712401E+00
   1 F= -.10470450E+04 E0= -.10466851E+04  d E =-.719775E+00
   1 F= -.10470917E+04 E0= -.10467333E+04  d E =-.716668E+00
   1 F= -.10470988E+04 E0= -.10467405E+04  d E =-.716756E+00
```

| Group | A² (meV) | DFT's work (meV) | S (meV²/eV²) | D (meV²) | Mean square (meV²) | Its λ |
| --- | --- | --- | --- | --- | --- | --- |
| 1 | 0.5499 | 4.36 | 483.557 | 1.309 | 0.596 | 0.0322 |
| 2 | 0.9974 | 18.92 | 3799.557 | 1.316 | 4.166 | 0.1649 |
| 3 | 1.2216 | 54.08 | 3223.415 | 2.239 | 3.600 | 0.1036 |
| 4 | 2.5273 | 152.04 | 9890.339 | 14.821 | 11.504 | 0.1521 |
| 5 | 1.5504 | 59.92 | 1791.357 | 1.768 | 2.030 | 0.0414 |

Here N = 3 × 10.9985 = 32.9956 per eV, which is kept at every width. Averaged over the patterns:

| Group | r | Frequency times √r (THz) | λ at 0.05 eV | λ at 0.1 eV | λ at 0.15 eV | λ at 0.2 eV | λ at 0.3 eV |
| --- | --- | --- | --- | --- | --- | --- | --- |
| 1 | 1.111 | 1.05 | 0.0302 | 0.0317 | 0.0308 | 0.0311 | 0.0325 |
| 2 | 0.836 | 1.67 | 0.1722 | 0.1581 | 0.1653 | 0.1711 | 0.1742 |
| 3 | 0.939 | 2.68 | 0.1188 | 0.1142 | 0.1137 | 0.1149 | 0.1183 |
| 4 | 0.987 | 3.97 | 0.1601 | 0.1592 | 0.1563 | 0.1519 | 0.1432 |
| 5 | 1.045 | 6.80 | 0.0389 | 0.0405 | 0.0418 | 0.0421 | 0.0422 |
| Sum |  |  | 0.5202 | 0.5037 | 0.5079 | 0.5112 | 0.5105 |

### The small supercell, of 20 atoms

Its vectors are 3.82, 6.55 and 26.66 Å long. The potential's phonons, in THz, are:

```
0.86 0.89 1.00 1.06 1.23 1.44 1.57 1.68 1.89 1.89 2.03 2.08 2.29 2.37 2.46 2.48
2.51 2.57 2.65 2.67 2.72 2.77 2.78 2.80 3.00 3.02 3.41 3.46 3.57 3.61 3.65 3.83
3.85 3.88 3.92 3.98 4.00 4.16 4.17 4.25 4.40 4.56 4.73 5.05 5.29 5.52 5.91 6.24
6.37 6.75 6.81 6.84 6.85 6.90 6.92 6.93 6.96
```

| Group | Modes | From (THz) | To (THz) | Geometric mean (THz) | Share on Al | Share on Sr | Share on Y |
| --- | --- | --- | --- | --- | --- | --- | --- |
| 1 | 5 | 0.86 | 1.23 | 1.00 | 0.05 | 0.33 | 0.62 |
| 2 | 7 | 1.44 | 2.08 | 1.78 | 0.04 | 0.45 | 0.51 |
| 3 | 14 | 2.29 | 3.02 | 2.64 | 0.05 | 0.14 | 0.81 |
| 4 | 17 | 3.41 | 4.73 | 3.95 | 0.02 | 0.10 | 0.88 |
| 5 | 14 | 5.05 | 6.96 | 6.35 | 0.73 | 0.00 | 0.27 |

At rest, on a 7×4×1 mesh of 14 distinct wave vectors, VASP gave the lines below. Each batch of displaced runs had its own run at rest, so n and P can differ in their last digits from those shown.

```
       N       E                     dE             d eps       ncg     rms          rms(c)
DAV:   1    -0.170247687826E+04   -0.17025E+04   -0.10519E+04  6030   0.178E+02    0.311E+02
DAV:   2    -0.748102071301E+04   -0.57785E+04   -0.14878E+05  6090   0.477E+02    0.808E+02
DAV:   3    -0.423340681033E+04    0.32476E+04   -0.74179E+03  4740   0.256E+02    0.788E+02
DAV:   4    -0.278515545789E+04    0.14483E+04   -0.14146E+03  5520   0.789E+01    0.407E+02
DAV:   5    -0.624429913700E+03    0.21607E+04   -0.20480E+04  6720   0.142E+02    0.696E+02
DAV:   6    -0.607013908677E+03    0.17416E+02   -0.41999E+03  5550   0.128E+02    0.188E+02
DAV:   7    -0.538838253183E+03    0.68176E+02   -0.18991E+03  5220   0.640E+01    0.163E+02
DAV:   8    -0.454548025044E+03    0.84290E+02   -0.73931E+02  5160   0.314E+01    0.152E+02
DAV:   9    -0.397619890966E+03    0.56928E+02   -0.21158E+02  4980   0.193E+01    0.126E+02
DAV:  10    -0.389559352670E+03    0.80605E+01   -0.42724E+01  4665   0.106E+01    0.102E+02
DAV:  11    -0.380160645487E+03    0.93987E+01   -0.25828E+01  4755   0.732E+00    0.951E+01
DAV:  12    -0.376935231782E+03    0.32254E+01   -0.36531E+01  4740   0.891E+00    0.823E+01
DAV:  13    -0.368069072804E+03    0.88662E+01   -0.11723E+01  4545   0.554E+00    0.765E+01
DAV:  14    -0.366637464707E+03    0.14316E+01   -0.11637E+00  4620   0.214E+00    0.743E+01
DAV:  15    -0.362218798770E+03    0.44187E+01   -0.14977E+00  4680   0.193E+00    0.657E+01
DAV:  16    -0.351690749764E+03    0.10528E+02   -0.26007E+01  4515   0.635E+00    0.359E+01
DAV:  17    -0.354118710583E+03   -0.24280E+01   -0.87453E+00  4425   0.406E+00    0.500E+01
DAV:  18    -0.352834234449E+03    0.12845E+01   -0.10028E+00  4620   0.160E+00    0.436E+01
DAV:  19    -0.351610455532E+03    0.12238E+01   -0.80200E-01  4635   0.173E+00    0.380E+01
DAV:  20    -0.350477244543E+03    0.11332E+01   -0.11419E+00  4740   0.152E+00    0.328E+01
DAV:  21    -0.350205452715E+03    0.27179E+00   -0.37996E-01  4830   0.123E+00    0.322E+01
DAV:  22    -0.350352985870E+03   -0.14753E+00   -0.25061E-01  4155   0.101E+00    0.333E+01
DAV:  23    -0.349709835839E+03    0.64315E+00   -0.12621E+00  4830   0.133E+00    0.286E+01
DAV:  24    -0.349710567778E+03   -0.73194E-03   -0.50060E-01  4005   0.157E+00    0.279E+01
DAV:  25    -0.349674127476E+03    0.36440E-01   -0.64859E+00  4755   0.304E+00    0.201E+01
DAV:  26    -0.349719475712E+03   -0.45348E-01   -0.32146E-01  4500   0.141E+00    0.217E+01
DAV:  27    -0.349764585131E+03   -0.45109E-01   -0.27942E-02  4860   0.322E-01    0.220E+01
DAV:  28    -0.349795058002E+03   -0.30473E-01   -0.17047E-02  4545   0.268E-01    0.215E+01
DAV:  29    -0.349553808767E+03    0.24125E+00   -0.19811E-01  4110   0.102E+00    0.182E+01
DAV:  30    -0.349511773018E+03    0.42036E-01   -0.91145E-02  4470   0.752E-01    0.162E+01
DAV:  31    -0.349375420594E+03    0.13635E+00   -0.84972E-02  4110   0.552E-01    0.150E+01
DAV:  32    -0.349463809483E+03   -0.88389E-01   -0.41139E-02  4125   0.336E-01    0.152E+01
DAV:  33    -0.349394844501E+03    0.68965E-01   -0.15956E-02  4050   0.241E-01    0.146E+01
DAV:  34    -0.349359952794E+03    0.34892E-01   -0.18845E-02  4815   0.399E-01    0.129E+01
DAV:  35    -0.349199106903E+03    0.16085E+00   -0.22179E-01  4365   0.126E+00    0.775E+00
DAV:  36    -0.349160669925E+03    0.38437E-01   -0.66848E-02  4635   0.500E-01    0.731E+00
DAV:  37    -0.349169416526E+03   -0.87466E-02   -0.40787E-03  4305   0.161E-01    0.718E+00
DAV:  38    -0.349164190134E+03    0.52264E-02   -0.20074E-03  4605   0.954E-02    0.725E+00
DAV:  39    -0.349134066420E+03    0.30124E-01   -0.29170E-02  4245   0.439E-01    0.549E+00
DAV:  40    -0.349124807546E+03    0.92589E-02   -0.20363E-02  4560   0.451E-01    0.431E+00
DAV:  41    -0.349096568255E+03    0.28239E-01   -0.27268E-02  4455   0.396E-01    0.331E+00
DAV:  42    -0.349083150903E+03    0.13417E-01   -0.13666E-02  4605   0.297E-01    0.323E+00
DAV:  43    -0.349083654787E+03   -0.50388E-03   -0.47764E-03  4095   0.199E-01    0.311E+00
DAV:  44    -0.349080645264E+03    0.30095E-02   -0.75432E-04  4680   0.617E-02    0.299E+00
DAV:  45    -0.349073694258E+03    0.69510E-02   -0.92728E-03  4140   0.196E-01    0.255E+00
DAV:  46    -0.349061453339E+03    0.12241E-01   -0.24898E-02  4335   0.383E-01    0.145E+00
DAV:  47    -0.349054653227E+03    0.68001E-02   -0.52936E-02  4470   0.603E-01    0.756E-01
DAV:  48    -0.349054298217E+03    0.35501E-03   -0.58638E-03  4500   0.192E-01    0.830E-01
DAV:  49    -0.349055115170E+03   -0.81695E-03   -0.43743E-04  4785   0.539E-02    0.762E-01
DAV:  50    -0.349055757253E+03   -0.64208E-03   -0.67106E-04  4410   0.800E-02    0.720E-01
DAV:  51    -0.349054057099E+03    0.17002E-02   -0.96910E-04  4170   0.764E-02    0.647E-01
DAV:  52    -0.349052975587E+03    0.10815E-02   -0.21357E-02  4350   0.337E-01    0.111E+00
DAV:  53    -0.349052766123E+03    0.20946E-03   -0.24502E-03  4275   0.133E-01    0.950E-01
DAV:  54    -0.349052843996E+03   -0.77873E-04   -0.47628E-04  4530   0.569E-02    0.909E-01
DAV:  55    -0.349051964081E+03    0.87992E-03   -0.10087E-03  4140   0.115E-01    0.516E-01
DAV:  56    -0.349051467798E+03    0.49628E-03   -0.73494E-04  4635   0.748E-02    0.304E-01
DAV:  57    -0.349050896372E+03    0.57143E-03   -0.25214E-03  4695   0.900E-02    0.178E-01
DAV:  58    -0.349050942115E+03   -0.45743E-04   -0.26063E-04  4080   0.447E-02    0.186E-01
DAV:  59    -0.349050938665E+03    0.34500E-05   -0.32989E-05  4800   0.150E-02    0.140E-01
DAV:  60    -0.349050939435E+03   -0.76926E-06   -0.38725E-06  2790   0.635E-03
   1 F= -.34905094E+03 E0= -.34893670E+03  d E =-.228485E+00
 E-fermi :   3.4958
```

The root mean square force is 0.013 eV/Å. The levels within 0.45 eV of the Fermi level, measured from it, are:

```
(0, 0.125, 0): −0.299 −0.270 −0.220 −0.138 0.048 0.140 0.235 0.291 0.444
(0, 0.375, 0): −0.422 −0.269 −0.090 −0.061 0.043 0.197 0.377
(0.143, −0.375, 0): −0.444 −0.433 −0.253 −0.227 −0.162 −0.069 0.022 0.136 0.244 0.427
(0.143, −0.125, 0): −0.429 −0.307 −0.261 −0.199 −0.193 −0.064 −0.015 0.110 0.243 0.264 0.350
(0.143, 0.125, 0): −0.401 −0.347 −0.219 −0.188 −0.128 −0.031 −0.014 0.111 0.320 0.365 0.424
(0.143, 0.375, 0): −0.415 −0.315 −0.259 −0.196 −0.023 0.053 0.302 0.362
(0.286, −0.375, 0): −0.409 −0.380 −0.206 −0.078 −0.057 0.125 0.161 0.295
(0.286, −0.125, 0): −0.424 −0.340 −0.322 −0.269 −0.192 −0.127 0.010 0.031 0.118 0.447
(0.286, 0.125, 0): −0.420 −0.386 −0.215 −0.092 −0.050 0.064 0.163 0.265
(0.286, 0.375, 0): −0.407 −0.376 −0.296 −0.241 −0.121 −0.068 −0.018 0.080 0.399 0.434
(0.429, −0.375, 0): −0.343 −0.294 −0.015 0.079 0.130 0.301 0.391 0.435
(0.429, −0.125, 0): −0.437 −0.327 −0.266 −0.025 0.073 0.131 0.334 0.367 0.421
(0.429, 0.125, 0): −0.188 −0.083 0.018 0.139 0.209 0.344 0.406
(0.429, 0.375, 0): −0.395 −0.180 −0.080 0.003 0.095 0.190 0.282 0.401
```

With Gaussians of 0.15 eV this mesh has n = 9.8431 states per eV and spin, and its pairs of different states have the weight P = 79.6193 per eV².

As an example of the elements, these are the sizes in meV of pattern 1's ΔH among the levels nearest the Fermi level at (0.143, 0.125, 0), which lie at −0.219, −0.188, −0.128, −0.031, −0.014 and 0.111 eV:

```
Group 1
   1.68    2.03    0.29    0.67    1.91    0.69
   2.03    3.87    1.64    1.07    1.62    1.60
   0.29    1.64    2.05    1.35    1.89    0.56
   0.67    1.07    1.35    6.44    1.71    2.43
   1.91    1.62    1.89    1.71    5.55    0.71
   0.69    1.60    0.56    2.43    0.71    2.32
Group 2
   0.14    3.05    1.74    2.28    1.37    3.24
   3.05    2.23    2.66    4.07    1.72    1.04
   1.74    2.66    0.61    3.03    3.75    0.72
   2.28    4.07    3.03    0.67    2.14    1.60
   1.37    1.72    3.75    2.14    2.04    1.46
   3.24    1.04    0.72    1.60    1.46    1.41
Group 3
   1.10    3.53    3.17    1.12    3.03    6.55
   3.53    0.63    1.52    2.84    4.72    3.58
   3.17    1.52    1.10    1.59    1.01    3.97
   1.12    2.84    1.59    1.66    5.04    2.72
   3.03    4.72    1.01    5.04    3.50    1.28
   6.55    3.58    3.97    2.72    1.28    4.55
Group 4
   2.76    4.52    8.85    3.75    6.81    5.89
   4.52    1.17    4.50    3.57    3.99    2.12
   8.85    4.50    7.66    9.32    4.18    7.70
   3.75    3.57    9.32    3.41   11.26    4.35
   6.81    3.99    4.18   11.26    2.85    8.94
   5.89    2.12    7.70    4.35    8.94    0.68
Group 5
   2.15    1.55    1.09    4.07    3.52    1.63
   1.55    4.11    2.60    1.73    2.50    2.70
   1.09    2.60    1.91    2.21    3.88    2.70
   4.07    1.73    2.21    2.66    0.93    3.78
   3.52    2.50    3.88    0.93    0.73    3.19
   1.63    2.70    2.70    3.78    3.19    2.96
```

Pattern 1. VASP's last line for each group, forward and then reversed:

```
   1 F= -.34904870E+03 E0= -.34893459E+03  d E =-.228221E+00
   1 F= -.34904926E+03 E0= -.34893496E+03  d E =-.228601E+00
   1 F= -.34904685E+03 E0= -.34893261E+03  d E =-.228476E+00
   1 F= -.34904817E+03 E0= -.34893390E+03  d E =-.228544E+00
   1 F= -.34904189E+03 E0= -.34892735E+03  d E =-.229081E+00
   1 F= -.34904203E+03 E0= -.34892817E+03  d E =-.227711E+00
   1 F= -.34902824E+03 E0= -.34891430E+03  d E =-.227877E+00
   1 F= -.34902497E+03 E0= -.34891056E+03  d E =-.228807E+00
   1 F= -.34903992E+03 E0= -.34892563E+03  d E =-.228578E+00
   1 F= -.34903843E+03 E0= -.34892419E+03  d E =-.228469E+00
```

| Group | A² (meV) | DFT's work (meV) | S (meV²/eV²) | D (meV²) | Mean square (meV²) | Its λ |
| --- | --- | --- | --- | --- | --- | --- |
| 1 | 0.7413 | 3.91 | 260.356 | 5.139 | 3.603 | 0.0553 |
| 2 | 1.1175 | 6.93 | 568.889 | 3.365 | 6.471 | 0.0672 |
| 3 | 1.3944 | 18.06 | 1113.295 | 13.636 | 13.923 | 0.1178 |
| 4 | 2.9377 | 48.71 | 2849.912 | 27.872 | 34.386 | 0.1291 |
| 5 | 1.6218 | 23.56 | 552.747 | 6.685 | 6.900 | 0.0458 |

Pattern 2. VASP's last line for each group, forward and then reversed:

```
   1 F= -.34904819E+03 E0= -.34893427E+03  d E =-.227848E+00
   1 F= -.34905010E+03 E0= -.34893559E+03  d E =-.229017E+00
   1 F= -.34904448E+03 E0= -.34893019E+03  d E =-.228580E+00
   1 F= -.34904264E+03 E0= -.34892839E+03  d E =-.228492E+00
   1 F= -.34903972E+03 E0= -.34892508E+03  d E =-.229278E+00
   1 F= -.34904020E+03 E0= -.34892640E+03  d E =-.227608E+00
   1 F= -.34902363E+03 E0= -.34890936E+03  d E =-.228532E+00
   1 F= -.34901916E+03 E0= -.34890493E+03  d E =-.228456E+00
   1 F= -.34903690E+03 E0= -.34892183E+03  d E =-.230133E+00
   1 F= -.34903522E+03 E0= -.34892182E+03  d E =-.226806E+00
```

| Group | A² (meV) | DFT's work (meV) | S (meV²/eV²) | D (meV²) | Mean square (meV²) | Its λ |
| --- | --- | --- | --- | --- | --- | --- |
| 1 | 0.7280 | 3.74 | 327.499 | 5.851 | 4.424 | 0.0691 |
| 2 | 2.1746 | 14.92 | 970.402 | 6.069 | 11.099 | 0.0592 |
| 3 | 1.6878 | 22.06 | 1007.505 | 11.188 | 12.393 | 0.0867 |
| 4 | 3.3953 | 59.18 | 2793.659 | 48.829 | 37.535 | 0.1219 |
| 5 | 2.1147 | 29.78 | 719.353 | 10.946 | 9.382 | 0.0478 |

Pattern 3. VASP's last line for each group, forward and then reversed:

```
   1 F= -.34905021E+03 E0= -.34893564E+03  d E =-.229133E+00
   1 F= -.34904811E+03 E0= -.34893420E+03  d E =-.227832E+00
   1 F= -.34904860E+03 E0= -.34893437E+03  d E =-.228468E+00
   1 F= -.34904952E+03 E0= -.34893527E+03  d E =-.228497E+00
   1 F= -.34904247E+03 E0= -.34892773E+03  d E =-.229467E+00
   1 F= -.34904209E+03 E0= -.34892825E+03  d E =-.227687E+00
   1 F= -.34903531E+03 E0= -.34892073E+03  d E =-.229158E+00
   1 F= -.34903812E+03 E0= -.34892437E+03  d E =-.227487E+00
   1 F= -.34904037E+03 E0= -.34892567E+03  d E =-.229401E+00
   1 F= -.34903844E+03 E0= -.34892451E+03  d E =-.227857E+00
```

| Group | A² (meV) | DFT's work (meV) | S (meV²/eV²) | D (meV²) | Mean square (meV²) | Its λ |
| --- | --- | --- | --- | --- | --- | --- |
| 1 | 0.7421 | 3.04 | 357.651 | 6.789 | 4.901 | 0.0751 |
| 2 | 0.5546 | 3.80 | 265.116 | 1.588 | 3.019 | 0.0631 |
| 3 | 1.3157 | 17.26 | 731.366 | 9.569 | 9.256 | 0.0830 |
| 4 | 1.6920 | 28.52 | 1579.456 | 21.342 | 20.109 | 0.1311 |
| 5 | 1.6272 | 23.23 | 523.580 | 4.086 | 6.133 | 0.0406 |

Here N = 1 × 10.9985 = 10.9985 per eV, which is kept at every width. Averaged over the patterns:

| Group | r | Frequency times √r (THz) | λ at 0.05 eV | λ at 0.1 eV | λ at 0.15 eV | λ at 0.2 eV | λ at 0.3 eV |
| --- | --- | --- | --- | --- | --- | --- | --- |
| 1 | 0.968 | 0.98 | 0.0692 | 0.0705 | 0.0665 | 0.0642 | 0.0628 |
| 2 | 0.948 | 1.74 | 0.0545 | 0.0600 | 0.0632 | 0.0675 | 0.0707 |
| 3 | 0.932 | 2.55 | 0.0867 | 0.0955 | 0.0958 | 0.0966 | 0.1005 |
| 4 | 0.997 | 3.94 | 0.1453 | 0.1255 | 0.1274 | 0.1271 | 0.1203 |
| 5 | 1.021 | 6.41 | 0.0330 | 0.0400 | 0.0447 | 0.0478 | 0.0519 |
| Sum |  |  | 0.3888 | 0.3916 | 0.3976 | 0.4032 | 0.4060 |

### The coupling and the temperature

| Gaussians' width (eV) | States per eV and atom at the Fermi level | λ in 60 atoms, at a fixed density of states | λ in 20 atoms, at a fixed density of states |
| --- | --- | --- | --- |
| 0.05 | 1.0999 | 0.520 | 0.389 |
| 0.1 | 1.0249 | 0.504 | 0.392 |
| 0.15 | 0.9920 | 0.508 | 0.398 |
| 0.2 | 0.9789 | 0.511 | 0.403 |
| 0.3 | 0.9727 | 0.511 | 0.406 |

The main supercell's patterns give 0.525, 0.505 and 0.494 at 0.15 eV, and their mean is λ = 0.508. Each group's standard deviation over the patterns, as a share of its mean and pooled over the supercells, is 0.12, 0.06, 0.15, 0.04 and 0.06. Times its part of λ and over √3, these give 0.0022, 0.0053, 0.0100, 0.0033 and 0.0015, which in quadrature are the sampling error. The other errors are the difference from the smaller supercell, the average's largest change over the widths at which its mesh keeps half its density of states, and the density of states' error, given above:

| Sampling | Difference from the smaller cell, its sampling included | Gaussians' width in the average | In the density of states | In quadrature |
| --- | --- | --- | --- | --- |
| 0.012 | 0.110 | 0.012 | 0.017 | 0.113 |

At 47.99 K for each THz the groups' frequencies are 51, 80, 129, 191 and 326 K. Weighted by their parts of λ, their logarithmic mean is ω_log = 127 K and their root mean square is ω₂ = 161 K.

Allen and Dynes's formula is Tc = f₁ f₂ (ω_log/1.2) exp[−1.04 (1 + λ)/(λ − μ* (1 + 0.62 λ))], with f₁ = [1 + (λ/(2.46 (1 + 3.8 μ*)))^(3/2)]^(1/3) and f₂ = 1 + (ω₂/ω_log − 1) λ²/(λ² + (1.82 (1 + 6.3 μ*) ω₂/ω_log)²). It is zero where the denominator isn't positive. For μ* = 0.1 the denominator is 0.376, f₁ = 1.019 and f₂ = 1.005. In K, at λ and at the two ends of its bar:

| Coulomb repulsion μ*, a setting | At λ = 0.51 | At λ = 0.39 | At λ = 0.62 |
| --- | --- | --- | --- |
| 0 | 5.0 | 2.8 | 7.4 |
| 0.1 | 1.7 | 0.50 | 3.3 |
| 0.13 | 1.0 | 0.21 | 2.4 |
| 0.16 | 0.55 | 0.06 | 1.6 |

The electrons' heat capacity is γT, with γ = (π²k²/3) × 1.0999 per eV and atom × (1 + λ) = 3.909 mJ/K² for a mole of atoms.

The density's relative error, 0.033, moves both factors, and λ's other errors come to 0.112, so γ's bar is 2.593 × √(0.112² + [0.033 × (1 + 2λ)]²) = 0.338 mJ/K². The smaller supercell has ω_log = 125 K.

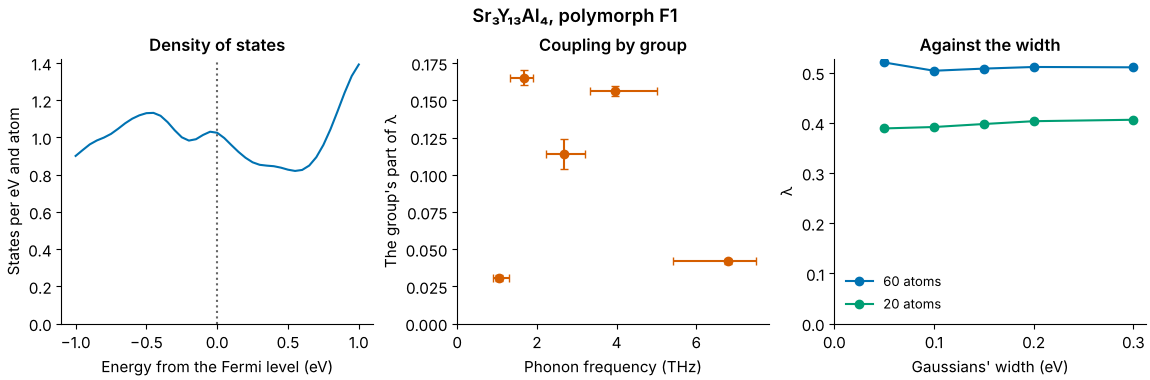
The density of states of both spins, with Gaussians of 0.1 eV (left). Each group of phonons' part of the coupling λ in the main supercell, with its range of frequencies and its sampling error (middle). The whole of λ against the width of the Gaussians that stand for the Fermi surface, at a fixed density of states (right).

### Limits

As the carriers' calculation says, the cell has an odd number of electrons, so without spin polarisation it must come out as a metal. A doubled cell or magnetic order may open a gap, and a supercell of an odd number of cells holds no doubling.

So λ, the mean phonon, the Sommerfeld coefficient and the temperatures are all formal, for an undistorted metal without moments.

The main supercell holds 3 of the phonons' wave vectors, and the smaller one Γ alone. In the smaller one, pairs of different states have 82% of the weight, against 94% in the main one, and the states' own shifts stand in for the rest.

The Coulomb repulsion μ* wasn't calculated, so the temperature is given for several settings, and always with the same mean phonon.

Every mode takes its group's mean correction to the stiffness, though the coupling itself softens the modes that couple most. Using the mean therefore tends to underestimate λ, which no bar covers.

The theory is isotropic and harmonic. Spin polarisation, spin fluctuations and spin–orbit coupling are left out, and no bar covers those or the functional's error.

Relaxed in PET-MAD the atoms moved by up to 0.12 Å, so its curvatures were taken at DFT's positions.

### Wall time and hardware

Phonons by finite displacements in PET-MAD, supercells of 60 and 20 atoms: 43 s of wall time on 16 virtual x86-64 CPUs (AMD EPYC), loading included

## Molecular dynamics of Sr3Y13Al4, polymorph F1

Classical molecular dynamics in a learned interatomic potential, by velocity Verlet with stochastic rescaling of the velocities and of the cell, which sample the constant-temperature, constant-pressure ensemble. It asks whether the structure survives heat, where it melts, and how its atoms move. The nuclei are classical, which overstates the heat capacity and the expansion of light or stiffly bound atoms near room temperature, and understates their motion. The potential has no explicit electrons. The runs last tens of picoseconds in small boxes, so surviving them shows that nothing happens quickly, and says nothing of slow decomposition.

Polymorph F1 has several orderings. Only F1-1 was run, and it stands for orderings that have 95% of the weight at 300 K. No run is long enough for the orderings to come to equilibrium, so each keeps the one that it began with unless atoms are seen to move.

### The box

Relaxed again in the learned potential, the cell has 20 atoms, with a = 3.760, b = 6.538 and c = 26.719 Å, α = 95.6°, β = 90.0° and γ = 106.7°. Its volume is 31.294 Å³ per atom, 1.4% less than in r²SCAN+rVV10. This is the smallest cell with its shortest edges, and all directions below refer to it.

| Atom | Element | x | y | z |
| --- | --- | --- | --- | --- |
| 1 | Al | 0.8915 | 0.7829 | 0.9107 |
| 2 | Al | 0.1085 | 0.2171 | 0.0893 |
| 3 | Al | 0.3260 | 0.6521 | 0.2661 |
| 4 | Al | 0.6740 | 0.3479 | 0.7339 |
| 5 | Sr | 0.2232 | 0.4463 | 0.4266 |
| 6 | Sr | 0.5000 | 0.0000 | 0.5000 |
| 7 | Sr | 0.7768 | 0.5537 | 0.5734 |
| 8 | Y | 0.5590 | 0.1180 | 0.8718 |
| 9 | Y | 0.5000 | 0.0000 | 0.0000 |
| 10 | Y | 0.2231 | 0.4463 | 0.9490 |
| 11 | Y | 0.7769 | 0.5537 | 0.0510 |
| 12 | Y | 0.7182 | 0.4363 | 0.1787 |
| 13 | Y | 0.4410 | 0.8820 | 0.1282 |
| 14 | Y | 0.9985 | 0.9971 | 0.2304 |
| 15 | Y | 0.9361 | 0.8723 | 0.3534 |
| 16 | Y | 0.6614 | 0.3228 | 0.3086 |
| 17 | Y | 0.0639 | 0.1277 | 0.6466 |
| 18 | Y | 0.3386 | 0.6772 | 0.6914 |
| 19 | Y | 0.0015 | 0.0029 | 0.7696 |
| 20 | Y | 0.2818 | 0.5637 | 0.8213 |

It was repeated 4×3×1 times, which gives 240 atoms and a box 14.4 Å wide at its narrowest. The time step was 3 fs, set by the lightest atom.

### Heating until it flows

Three independent runs began at 100 K and were heated at 20 K/ps at zero pressure, with the cell free to change size and shape. The first run's table has every element. Each row is a mean over 2 ps. An element's order is the projection of its 20 strongest Bragg amplitudes on those of the crystal at rest, Re Σ F(hkl) F₀(hkl)* / Σ |F₀(hkl)|². Vibration lowers it gently, and melting takes it to 0. Its move is the mean squared shift, in Å², of its atoms' mean positions since two rows before. The order counts as lost from where its mean over the atoms stays under 0.25, which sliding layers or turning groups can bring about too. The box flows from where every element's move stays over 1.5 Å².

| T (K) | Enthalpy (meV/atom) | V (Å³/atom) | Al order | Sr order | Y order | Mean order | Al move | Sr move | Y move |
| --- | --- | --- | --- | --- | --- | --- | --- | --- | --- |
| 120 | 0.0 | 31.505 | 0.99 | 0.98 | 0.98 | 0.98 | 0.00 | 0.00 | 0.00 |
| 160 | 9.1 | 31.487 | 0.99 | 0.97 | 0.98 | 0.98 | 0.00 | 0.00 | 0.00 |
| 199 | 20.3 | 31.415 | 0.99 | 0.97 | 0.97 | 0.97 | 0.00 | 0.00 | 0.00 |
| 239 | 30.9 | 31.506 | 0.98 | 0.96 | 0.96 | 0.97 | 0.00 | 0.00 | 0.00 |
| 279 | 40.4 | 31.623 | 0.98 | 0.96 | 0.96 | 0.96 | 0.00 | 0.00 | 0.00 |
| 319 | 52.6 | 31.747 | 0.97 | 0.96 | 0.95 | 0.96 | 0.00 | 0.00 | 0.00 |
| 358 | 63.3 | 31.744 | 0.97 | 0.95 | 0.94 | 0.95 | 0.00 | 0.01 | 0.00 |
| 398 | 77.6 | 31.689 | 0.97 | 0.93 | 0.94 | 0.94 | 0.00 | 0.01 | 0.00 |
| 438 | 86.6 | 31.802 | 0.96 | 0.93 | 0.93 | 0.94 | 0.00 | 0.00 | 0.00 |
| 478 | 91.9 | 31.826 | 0.96 | 0.92 | 0.93 | 0.93 | 0.00 | 0.01 | 0.00 |
| 518 | 103.3 | 31.906 | 0.95 | 0.92 | 0.92 | 0.92 | 0.00 | 0.01 | 0.00 |
| 557 | 109.3 | 31.887 | 0.95 | 0.92 | 0.91 | 0.92 | 0.00 | 0.00 | 0.00 |
| 597 | 133.1 | 32.096 | 0.94 | 0.90 | 0.90 | 0.91 | 0.00 | 0.01 | 0.00 |
| 637 | 133.5 | 31.913 | 0.95 | 0.89 | 0.90 | 0.91 | 0.00 | 0.01 | 0.00 |
| 677 | 155.0 | 32.142 | 0.94 | 0.87 | 0.89 | 0.89 | 0.00 | 0.02 | 0.00 |
| 716 | 161.7 | 32.106 | 0.93 | 0.87 | 0.88 | 0.89 | 0.00 | 0.01 | 0.01 |
| 756 | 168.4 | 32.259 | 0.93 | 0.86 | 0.88 | 0.89 | 0.00 | 0.02 | 0.00 |
| 796 | 181.8 | 32.607 | 0.93 | 0.83 | 0.86 | 0.87 | 0.00 | 0.02 | 0.00 |
| 836 | 197.9 | 32.469 | 0.92 | 0.82 | 0.85 | 0.86 | 0.01 | 0.06 | 0.01 |
| 876 | 212.5 | 32.619 | 0.91 | 0.81 | 0.83 | 0.84 | 0.01 | 0.04 | 0.01 |
| 915 | 211.7 | 32.247 | 0.91 | 0.82 | 0.85 | 0.86 | 0.01 | 0.05 | 0.01 |
| 955 | 221.0 | 32.599 | 0.91 | 0.84 | 0.83 | 0.84 | 0.01 | 0.06 | 0.01 |
| 995 | 239.4 | 32.692 | 0.91 | 0.81 | 0.82 | 0.84 | 0.01 | 0.04 | 0.01 |
| 1035 | 253.6 | 32.530 | 0.90 | 0.81 | 0.81 | 0.83 | 0.01 | 0.04 | 0.01 |
| 1074 | 261.9 | 32.535 | 0.89 | 0.79 | 0.81 | 0.82 | 0.01 | 0.05 | 0.01 |
| 1114 | 269.7 | 32.372 | 0.89 | 0.77 | 0.80 | 0.81 | 0.01 | 0.10 | 0.01 |
| 1154 | 293.4 | 32.805 | 0.86 | 0.73 | 0.77 | 0.78 | 0.02 | 0.22 | 0.02 |
| 1194 | 313.0 | 33.223 | 0.85 | 0.59 | 0.76 | 0.75 | 0.02 | 0.53 | 0.02 |
| 1234 | 314.6 | 33.082 | 0.85 | 0.73 | 0.75 | 0.77 | 0.01 | 0.16 | 0.01 |
| 1273 | 322.4 | 33.129 | 0.84 | 0.58 | 0.68 | 0.70 | 0.04 | 1.36 | 0.05 |
| 1313 | 344.3 | 33.273 | 0.82 | 0.42 | 0.66 | 0.66 | 0.05 | 2.30 | 0.06 |
| 1353 | 360.9 | 33.410 | 0.77 | 0.30 | 0.66 | 0.63 | 0.14 | 5.36 | 0.12 |
| 1393 | 388.5 | 34.092 | 0.71 | 0.22 | 0.60 | 0.57 | 0.17 | 3.21 | 0.18 |
| 1433 | 388.2 | 34.361 | 0.68 | 0.19 | 0.58 | 0.54 | 0.10 | 5.46 | 0.25 |
| 1472 | 404.8 | 34.149 | 0.65 | 0.20 | 0.48 | 0.47 | 0.15 | 7.83 | 0.48 |
| 1512 | 425.3 | 34.535 | 0.62 | 0.20 | 0.48 | 0.46 | 0.12 | 6.34 | 0.40 |
| 1552 | 428.2 | 34.231 | 0.64 | 0.23 | 0.50 | 0.49 | 0.11 | 4.36 | 0.34 |
| 1592 | 451.9 | 34.376 | 0.59 | 0.19 | 0.45 | 0.44 | 0.43 | 4.27 | 0.56 |
| 1631 | 474.9 | 34.662 | 0.54 | 0.19 | 0.37 | 0.38 | 0.97 | 8.64 | 1.64 |
| 1671 | 489.8 | 34.701 | 0.48 | 0.17 | 0.31 | 0.32 | 1.30 | 11.66 | 1.52 |
| 1711 | 548.6 | 35.123 | 0.17 | 0.11 | 0.06 | 0.09 | 3.44 | 7.55 | 2.55 |
| 1751 | 562.4 | 35.380 | 0.09 | 0.06 | 0.04 | 0.05 | 7.25 | 11.15 | 5.24 |
| 1791 | 578.1 | 35.081 | 0.06 | 0.04 | 0.01 | 0.02 | 7.88 | 16.84 | 7.11 |
| 1830 | 615.9 | 35.233 | -0.01 | 0.04 | -0.01 | 0.00 | 7.86 | 11.09 | 8.72 |
| 1870 | 611.4 | 35.106 | -0.01 | 0.05 | 0.00 | 0.01 | 9.34 | 8.57 | 7.30 |

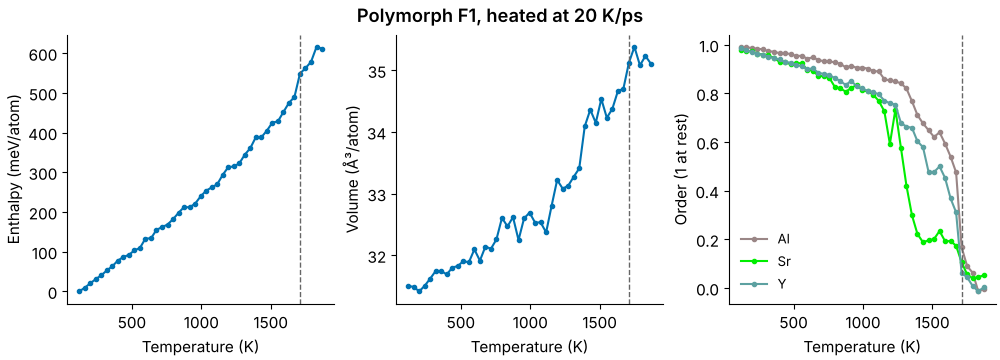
The enthalpy (from the first point), volume and each element's order as polymorph F1 is heated at 20 K/ps in the learned potential. The dashed line, at 1711 K, is where the order's mean over the atoms falls under 0.25 for good.

Heated at 20 K/ps, the crystal lost its order at about 1711 K and flowed from there. A perfect crystal with no surface superheats at this rate, so it would melt below where it flowed.

Another run, with the order's mean over the atoms, and the least move among the elements:

| T (K) | Enthalpy (meV/atom) | V (Å³/atom) | Mean order | Move |
| --- | --- | --- | --- | --- |
| 120 | 0.0 | 31.409 | 0.98 | 0.00 |
| 160 | 10.0 | 31.373 | 0.98 | 0.00 |
| 199 | 21.5 | 31.542 | 0.97 | 0.00 |
| 239 | 30.0 | 31.637 | 0.97 | 0.00 |
| 279 | 41.9 | 31.529 | 0.96 | 0.00 |
| 319 | 52.0 | 31.619 | 0.96 | 0.00 |
| 358 | 59.0 | 31.781 | 0.95 | 0.00 |
| 398 | 69.6 | 31.769 | 0.95 | 0.00 |
| 438 | 81.2 | 31.800 | 0.94 | 0.00 |
| 478 | 88.7 | 31.684 | 0.93 | 0.00 |
| 518 | 103.8 | 31.966 | 0.92 | 0.00 |
| 557 | 117.6 | 32.013 | 0.91 | 0.00 |
| 597 | 131.6 | 32.044 | 0.90 | 0.00 |
| 637 | 135.9 | 32.171 | 0.91 | 0.00 |
| 677 | 150.6 | 32.006 | 0.89 | 0.00 |
| 716 | 161.1 | 32.124 | 0.89 | 0.00 |
| 756 | 171.6 | 32.197 | 0.87 | 0.00 |
| 796 | 182.2 | 32.530 | 0.87 | 0.01 |
| 836 | 196.8 | 32.742 | 0.84 | 0.01 |
| 876 | 215.6 | 32.505 | 0.86 | 0.01 |
| 915 | 217.6 | 32.317 | 0.84 | 0.01 |
| 955 | 231.8 | 32.770 | 0.84 | 0.01 |
| 995 | 242.2 | 32.971 | 0.80 | 0.02 |
| 1035 | 251.1 | 32.607 | 0.82 | 0.01 |
| 1074 | 259.6 | 32.680 | 0.82 | 0.01 |
| 1114 | 279.0 | 33.088 | 0.81 | 0.01 |
| 1154 | 284.3 | 33.105 | 0.80 | 0.02 |
| 1194 | 287.5 | 32.913 | 0.80 | 0.01 |
| 1234 | 302.8 | 33.349 | 0.79 | 0.02 |
| 1273 | 320.1 | 33.195 | 0.77 | 0.02 |
| 1313 | 339.2 | 33.257 | 0.74 | 0.03 |
| 1353 | 368.5 | 33.702 | 0.68 | 0.05 |
| 1393 | 393.6 | 33.959 | 0.53 | 0.23 |
| 1433 | 407.8 | 34.021 | 0.43 | 0.79 |
| 1472 | 404.1 | 34.312 | 0.39 | 0.40 |
| 1512 | 429.9 | 34.678 | 0.34 | 0.55 |
| 1552 | 470.7 | 34.837 | 0.25 | 1.06 |
| 1592 | 484.4 | 35.202 | 0.21 | 1.53 |
| 1631 | 523.2 | 35.492 | 0.09 | 2.22 |
| 1671 | 556.1 | 35.496 | 0.03 | 4.59 |
| 1711 | 550.9 | 35.041 | 0.00 | 5.47 |
| 1751 | 584.0 | 35.548 | -0.01 | 6.06 |
| 1791 | 616.8 | 35.325 | 0.01 | 6.32 |

Another run, with the order's mean over the atoms, and the least move among the elements:

| T (K) | Enthalpy (meV/atom) | V (Å³/atom) | Mean order | Move |
| --- | --- | --- | --- | --- |
| 120 | 0.0 | 31.411 | 0.98 | 0.00 |
| 160 | 10.0 | 31.511 | 0.98 | 0.00 |
| 199 | 20.0 | 31.460 | 0.97 | 0.00 |
| 239 | 29.4 | 31.543 | 0.97 | 0.00 |
| 279 | 41.4 | 31.571 | 0.96 | 0.00 |
| 319 | 52.3 | 31.652 | 0.95 | 0.00 |
| 358 | 59.6 | 31.741 | 0.95 | 0.00 |
| 398 | 73.5 | 31.636 | 0.93 | 0.00 |
| 438 | 81.6 | 31.733 | 0.94 | 0.00 |
| 478 | 100.7 | 31.987 | 0.93 | 0.01 |
| 518 | 103.4 | 32.013 | 0.92 | 0.00 |
| 557 | 114.1 | 32.132 | 0.91 | 0.00 |
| 597 | 125.2 | 32.068 | 0.91 | 0.00 |
| 637 | 135.0 | 32.116 | 0.90 | 0.00 |
| 677 | 144.2 | 32.163 | 0.90 | 0.01 |
| 716 | 159.4 | 32.067 | 0.89 | 0.00 |
| 756 | 170.8 | 32.297 | 0.88 | 0.00 |
| 796 | 183.9 | 32.090 | 0.86 | 0.01 |
| 836 | 190.7 | 32.376 | 0.87 | 0.00 |
| 876 | 208.6 | 32.557 | 0.83 | 0.01 |
| 915 | 222.9 | 32.377 | 0.85 | 0.01 |
| 955 | 239.6 | 32.676 | 0.84 | 0.01 |
| 995 | 235.7 | 32.795 | 0.84 | 0.01 |
| 1035 | 241.7 | 32.800 | 0.83 | 0.01 |
| 1074 | 271.2 | 32.767 | 0.80 | 0.02 |
| 1114 | 267.2 | 32.559 | 0.82 | 0.01 |
| 1154 | 271.6 | 32.695 | 0.81 | 0.02 |
| 1194 | 293.9 | 33.071 | 0.78 | 0.02 |
| 1234 | 306.5 | 33.182 | 0.77 | 0.01 |
| 1273 | 325.6 | 33.160 | 0.66 | 0.07 |
| 1313 | 346.6 | 33.735 | 0.53 | 0.18 |
| 1353 | 356.8 | 33.706 | 0.54 | 0.11 |
| 1393 | 372.8 | 33.992 | 0.55 | 0.07 |
| 1433 | 386.7 | 34.012 | 0.53 | 0.05 |
| 1472 | 400.1 | 34.462 | 0.44 | 0.17 |
| 1512 | 420.3 | 34.435 | 0.42 | 0.30 |
| 1552 | 433.4 | 34.511 | 0.42 | 0.40 |
| 1592 | 439.4 | 34.565 | 0.39 | 0.53 |
| 1631 | 472.5 | 34.797 | 0.36 | 0.35 |
| 1671 | 491.1 | 34.988 | 0.33 | 0.22 |
| 1711 | 494.0 | 35.084 | 0.33 | 1.07 |
| 1751 | 528.2 | 35.261 | 0.27 | 1.50 |
| 1791 | 567.6 | 35.080 | 0.20 | 1.84 |
| 1830 | 598.5 | 35.219 | 0.03 | 5.09 |
| 1870 | 600.7 | 35.340 | 0.01 | 6.85 |
| 1910 | 637.4 | 35.782 | 0.02 | 7.13 |
| 1950 | 666.1 | 36.267 | 0.01 | 9.63 |
| 1989 | 680.8 | 36.181 | 0.02 | 9.38 |

Read in the same way, the runs give:

| Run | Order lost (K) | Flows (K) |
| --- | --- | --- |
| 1 | 1711 | 1711 |
| 2 | 1592 | 1592 |
| 3 | 1791 | 1791 |

Over 3 independent heating runs the order was lost at 1698 ± 58 K. That error is the runs' scatter, and leaves out the potential's own. It is the standard error of the mean, or half the step between rows if that is larger.

### The crystal beside its own melt

A second copy of the box was melted, and cooled to 1190 K. That melt and the crystal were each followed there for 8 ps at zero pressure. The enthalpy is from the crystal at rest. Errors are from five blocks, and are doubled, since blocks so short are correlated.

|  | Enthalpy (meV/atom) | V (Å³/atom) |
| --- | --- | --- |
| Crystal | 332.1 ± 7.2 | 33.114 ± 0.040 |
| Melt | 433.8 ± 7.0 | 34.119 ± 0.110 |

So the heat of melting at that temperature is 433.8 − 332.1 = 102 ± 10 meV per atom, and the volume changes by 34.119/33.114 − 1 = 3%. A melt that is thick at that temperature may not have had time to settle, which those errors leave out.

A surface takes away the barrier to melting, so such a melt was stacked on a slab of the crystal 55.0 Å thick, cut across the c axis where that leaves the least dipole. That gave 720 atoms, 84.8 Å long, with two interfaces of 290 Å². Copies settled for 4 ps at each temperature and then ran for 40 ps at zero pressure. Melting takes up heat and freezing gives it out, so the enthalpy shows which side grows. The table has it in meV per atom, from the mean of each run's first three values.

| Time (ps) | 960 K | 1080 K | 1200 K | 1320 K | 1440 K | 1560 K |
| --- | --- | --- | --- | --- | --- | --- |
| 1 | -2.7 | 0.6 | -1.5 | -4.7 | -3.7 | -9.0 |
| 3 | 3.4 | -0.4 | -0.7 | 3.6 | 2.4 | 9.2 |
| 5 | -0.7 | -0.2 | 2.2 | 1.0 | 1.3 | -0.1 |
| 7 | -2.3 | 3.1 | 18.1 | -0.4 | -0.4 | -1.3 |
| 9 | -8.5 | -1.3 | 7.7 | 12.1 | -8.4 | 1.7 |
| 11 | 1.9 | 1.2 | 13.6 | 6.7 | -1.1 | 4.1 |
| 13 | -3.6 | -2.2 | 9.3 | 1.1 | 14.3 | -13.7 |
| 15 | -1.0 | 4.1 | 0.9 | 5.0 | 3.7 | 10.0 |
| 17 | -6.5 | 8.4 | 11.7 | 11.1 | -8.4 | 13.9 |
| 19 | -5.9 | 3.2 | 6.5 | 9.5 | -0.7 | 27.8 |
| 21 | -6.0 | -8.1 | 3.0 | 10.6 | 6.5 | 25.6 |
| 23 | -5.9 | -2.6 | 3.7 | 3.2 | 12.4 | 34.8 |
| 25 | 2.6 | -4.8 | 8.1 | 3.3 | 9.5 | 22.4 |
| 27 | -8.7 | 4.5 | 15.1 | 3.7 | 2.2 | 44.6 |
| 29 | -10.5 | 8.0 | 4.0 | 2.3 | 15.9 | 46.7 |
| 31 | -10.0 | 10.0 | 12.1 | -0.7 | 13.6 | 40.5 |
| 33 | -8.4 | -1.8 | 12.9 | 2.4 | 12.7 | 52.8 |
| 35 | -11.0 | 4.0 | 11.8 | 15.8 | 15.6 | 53.1 |
| 37 | -8.7 | -1.4 | 6.2 | 8.2 | 23.3 | 50.2 |
| 39 | -3.4 | -2.3 | 17.0 | 10.2 | 23.3 | 60.0 |

The mean of the last three values, over the heat of melting of 102 meV per atom, is the run's rise, which is about the share of the box that melted between those times. It misses what melted sooner, so it can be small in a hot run whose slab has gone. Its error is from the scatter between successive values, taken 1.6 times since they are correlated. The table also gives the share of each element's atoms in the slab that ended within 1.5 Å of where they began, and the share of the melt's atoms within 0.7 Å of the crystal's lattice, carried on beyond its faces, at the start and at the end. A run melts if its rise is over 6% and over twice its error. If instead no element kept 30% of its places, its slab counts as gone, by melting while it settled, provided that a colder run melted. Otherwise it has only left its places, as sliding would do too. It grows if half the melt ends on the lattice, or if the enthalpy fell by 6% and the share on the lattice rose by 10 points, since a cold melt also gives out heat by relaxing.

| T (K) | Rise (%) | Al kept (%) | Sr kept (%) | Y kept (%) | Melt on the lattice (%) | Verdict |
| --- | --- | --- | --- | --- | --- | --- |
| 960 | -8 ± 5 | 100 | 64 | 100 | 0 to 1 | steady |
| 1080 | 0 ± 5 | 100 | 36 | 100 | 1 to 1 | steady |
| 1200 | 11 ± 7 | 0 | 4 | 1 | 2 to 0 | left its places |
| 1320 | 11 ± 5 | 11 | 3 | 3 | 2 to 2 | melts |
| 1440 | 20 ± 7 | 36 | 1 | 34 | 3 to 2 | melts |
| 1560 | 53 ± 10 | 1 | 0 | 4 | 2 to 1 | melts |

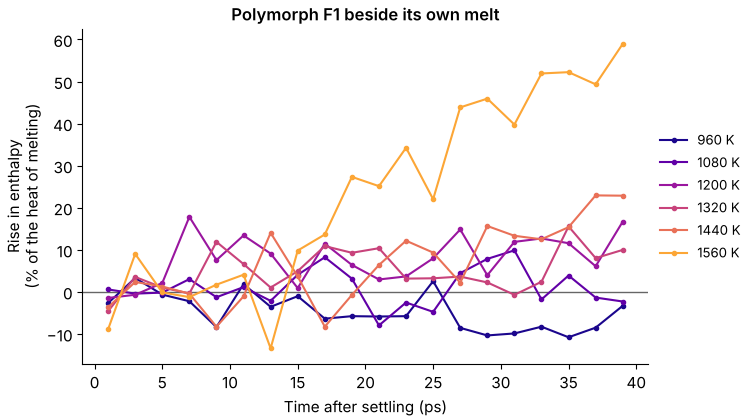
The enthalpy of a box of polymorph F1 and its melt against time, at 6 temperatures, from each run's start and as a share of the heat of melting. A rising line is melting, and a falling one is growth or a relaxing melt. A level line is a slab that neither melts nor grows, or one that has already gone.

Beside its own melt it melted from 1320 K, and at 1200 K did not clearly melt in 40 ps. It was never seen to grow, so the melting point may be well below 1320 K, and below runs in which the slab stood. A complex crystal grows far more slowly than it melts, and a slab this thin can melt a little below the bulk. This is melting to a liquid of the same composition, and a real sample may first split into other compounds, which takes longer than any of these runs.

### Runs at fixed temperatures

Independent runs began from the crystal at rest. Each settled for 10 ps and was measured for 20 ps at zero pressure, and then ran for 20 ps in its mean cell with a weak thermostat, so that the vibrations are undisturbed. The temperatures were chosen from the runs above. The enthalpy is measured from the crystal at rest, and errors are from five blocks.

| T set (K) | T found (K) | Enthalpy (meV/atom) | V (Å³/atom) | a (Å) | b (Å) | c (Å) | α (°) | β (°) | γ (°) |
| --- | --- | --- | --- | --- | --- | --- | --- | --- | --- |
| 300 | 294 | 77.0 ± 0.9 | 31.623 ± 0.028 | 3.768 ± 0.003 | 6.544 ± 0.004 | 26.923 ± 0.043 | 95.58 ± 0.06 | 90.14 ± 0.08 | 106.72 ± 0.05 |
| 500 | 497 | 131.9 ± 1.6 | 31.947 ± 0.041 | 3.788 ± 0.004 | 6.554 ± 0.007 | 26.986 ± 0.040 | 95.48 ± 0.16 | 89.68 ± 0.08 | 106.55 ± 0.06 |
| 700 | 701 | 188.6 ± 2.0 | 32.330 ± 0.039 | 3.791 ± 0.007 | 6.586 ± 0.014 | 27.170 ± 0.062 | 95.39 ± 0.10 | 89.99 ± 0.13 | 106.68 ± 0.12 |
| 900 | 889 | 241.1 ± 2.1 | 32.517 ± 0.043 | 3.816 ± 0.008 | 6.561 ± 0.009 | 27.261 ± 0.058 | 95.47 ± 0.09 | 89.88 ± 0.14 | 106.74 ± 0.15 |
| 1100 | 1088 | 300.5 ± 3.0 | 32.872 ± 0.052 | 3.813 ± 0.014 | 6.578 ± 0.016 | 27.525 ± 0.080 | 95.48 ± 0.16 | 89.51 ± 0.22 | 106.86 ± 0.11 |

A run that is still changing shows a drift. These are successive tenths of each measured stretch, as the enthalpy in meV per atom and V in Å³ per atom.

| Tenth | 300 K | 500 K | 700 K | 900 K | 1100 K |
| --- | --- | --- | --- | --- | --- |
| 1 | 81.1, 31.667 | 131.0, 31.966 | 185.6, 32.093 | 249.5, 32.690 | 306.8, 32.971 |
| 2 | 74.5, 31.757 | 130.4, 31.855 | 179.4, 32.437 | 247.2, 32.530 | 305.4, 32.906 |
| 3 | 73.3, 31.566 | 130.7, 31.791 | 188.4, 32.224 | 244.4, 32.499 | 300.7, 32.865 |
| 4 | 73.6, 31.592 | 128.4, 31.967 | 196.5, 32.423 | 243.0, 32.378 | 308.0, 32.947 |
| 5 | 76.9, 31.688 | 130.8, 31.847 | 186.8, 32.401 | 246.1, 32.630 | 308.6, 32.986 |
| 6 | 79.0, 31.638 | 128.6, 31.868 | 186.1, 32.448 | 231.9, 32.611 | 298.7, 32.987 |
| 7 | 77.8, 31.637 | 129.9, 32.067 | 187.2, 32.211 | 238.8, 32.521 | 302.6, 32.739 |
| 8 | 77.7, 31.505 | 133.4, 31.975 | 188.6, 32.240 | 235.8, 32.492 | 295.7, 32.640 |
| 9 | 80.6, 31.571 | 139.8, 32.017 | 197.7, 32.446 | 234.2, 32.306 | 280.9, 32.710 |
| 10 | 75.9, 31.608 | 136.5, 32.114 | 189.2, 32.373 | 240.6, 32.516 | 297.5, 32.968 |

Straight lines were put through the runs at 300, 500, 700, 900 and 1100 K. They take the two coldest runs, and further ones for as long as the framework stands, no element diffuses and the relaxed frame stays within 3 meV per atom of the coldest's (below). A line's slope is Σ (T − T̄) y / Σ (T − T̄)², where T is the temperature found and Σ (T − T̄)² = 392119 K². With y = ln V, the volume's expansion is 18.865/392119 = 48 ± 2 × 10⁻⁶/K. The same for a, b and c gives 16 ± 4, 6 ± 3 and 27 ± 4 × 10⁻⁶/K. With y the enthalpy in meV, the heat capacity is 110122/392119 = 0.2808 meV/K per atom, or 3.26 ± 0.04 k. The errors are from the blocks' errors, or from the points' scatter about the line where that is larger. These are means over that range with classical nuclei, and a classical harmonic crystal has exactly 3 k.

### Whether it survives

The last frame of each run was relaxed at 0 K, cell and all. A crystal that only vibrated returns to its starting energy, one that gathered defects ends above it, and an end below it is a lower structure or distortion that this box can hold. The framework counts as standing if the order's mean over the atoms is over 0.2 and some element's is over 0.3.

| T (K) | Al order | Sr order | Y order | Mean order | Relaxed energy (meV/atom) | Relaxed V (Å³/atom) | Atoms off their sites |
| --- | --- | --- | --- | --- | --- | --- | --- |
| 300 | 0.97 | 0.94 | 0.95 | 0.95 | 0.0 | 31.296 | 0 |
| 500 | 0.96 | 0.91 | 0.92 | 0.93 | 0.0 | 31.294 | 0 |
| 700 | 0.93 | 0.87 | 0.88 | 0.89 | 0.0 | 31.293 | 0 |
| 900 | 0.91 | 0.80 | 0.84 | 0.85 | 0.0 | 31.297 | 0 |
| 1100 | 0.88 | 0.77 | 0.79 | 0.80 | 0.0 | 31.296 | 0 |

The framework stood for 50 ps at 300, 500, 700, 900 and 1100 K. Relaxed at 0 K, the last frame from 300, 500, 700, 900 and 1100 K returned to the starting structure. Most Sr atoms were at some time over 1 Å from their first site at 1100 K, though no D was resolved. Wide swings, groups that turn or tilt, and a few hops can each do that. No element's own diffusion was resolved while the framework stood.

### Thermal motion

The atoms' paths were followed over the last 40 ps of each run.

The mean squared displacement of Al, in Å²:

| Time (ps) | 300 K | 500 K | 700 K | 900 K | 1100 K |
| --- | --- | --- | --- | --- | --- |
| 0.05 | 0.051 | 0.087 | 0.122 | 0.152 | 0.195 |
| 0.10 | 0.073 | 0.132 | 0.191 | 0.247 | 0.322 |
| 0.15 | 0.063 | 0.118 | 0.174 | 0.230 | 0.301 |
| 0.26 | 0.092 | 0.175 | 0.263 | 0.347 | 0.464 |
| 0.46 | 0.074 | 0.129 | 0.186 | 0.256 | 0.365 |
| 0.77 | 0.082 | 0.144 | 0.202 | 0.258 | 0.357 |
| 1.33 | 0.068 | 0.123 | 0.182 | 0.253 | 0.351 |
| 2.29 | 0.073 | 0.134 | 0.201 | 0.265 | 0.370 |
| 3.98 | 0.071 | 0.129 | 0.196 | 0.265 | 0.362 |
| 6.02 | 0.071 | 0.133 | 0.198 | 0.261 | 0.373 |
| 8.01 | 0.070 | 0.136 | 0.199 | 0.259 | 0.363 |
| 10.00 | 0.073 | 0.136 | 0.188 | 0.266 | 0.367 |
| 11.98 | 0.067 | 0.121 | 0.186 | 0.268 | 0.385 |
| 13.97 | 0.071 | 0.125 | 0.197 | 0.268 | 0.369 |
| 16.01 | 0.069 | 0.130 | 0.190 | 0.277 | 0.359 |

The mean squared displacement of Sr, in Å²:

| Time (ps) | 300 K | 500 K | 700 K | 900 K | 1100 K |
| --- | --- | --- | --- | --- | --- |
| 0.05 | 0.021 | 0.036 | 0.051 | 0.064 | 0.079 |
| 0.10 | 0.071 | 0.121 | 0.173 | 0.216 | 0.270 |
| 0.15 | 0.120 | 0.209 | 0.304 | 0.378 | 0.481 |
| 0.26 | 0.165 | 0.298 | 0.449 | 0.559 | 0.745 |
| 0.46 | 0.201 | 0.357 | 0.560 | 0.723 | 0.998 |
| 0.77 | 0.192 | 0.341 | 0.553 | 0.768 | 1.142 |
| 1.33 | 0.178 | 0.288 | 0.453 | 0.656 | 1.122 |
| 2.29 | 0.134 | 0.243 | 0.434 | 0.605 | 1.153 |
| 3.98 | 0.189 | 0.306 | 0.453 | 0.637 | 1.296 |
| 6.02 | 0.177 | 0.306 | 0.473 | 0.663 | 1.365 |
| 8.01 | 0.169 | 0.293 | 0.499 | 0.634 | 1.468 |
| 10.00 | 0.151 | 0.307 | 0.447 | 0.635 | 1.658 |
| 11.98 | 0.140 | 0.285 | 0.470 | 0.669 | 1.694 |
| 13.97 | 0.152 | 0.298 | 0.467 | 0.628 | 1.706 |
| 16.01 | 0.170 | 0.276 | 0.421 | 0.687 | 1.804 |

The mean squared displacement of Y, in Å²:

| Time (ps) | 300 K | 500 K | 700 K | 900 K | 1100 K |
| --- | --- | --- | --- | --- | --- |
| 0.05 | 0.020 | 0.033 | 0.047 | 0.059 | 0.073 |
| 0.10 | 0.057 | 0.097 | 0.139 | 0.176 | 0.218 |
| 0.15 | 0.081 | 0.140 | 0.203 | 0.259 | 0.327 |
| 0.26 | 0.073 | 0.136 | 0.203 | 0.268 | 0.356 |
| 0.46 | 0.058 | 0.103 | 0.156 | 0.217 | 0.307 |
| 0.77 | 0.061 | 0.109 | 0.160 | 0.213 | 0.298 |
| 1.33 | 0.056 | 0.101 | 0.150 | 0.209 | 0.284 |
| 2.29 | 0.059 | 0.107 | 0.163 | 0.215 | 0.303 |
| 3.98 | 0.062 | 0.106 | 0.162 | 0.216 | 0.299 |
| 6.02 | 0.060 | 0.106 | 0.164 | 0.217 | 0.295 |
| 8.01 | 0.061 | 0.111 | 0.163 | 0.216 | 0.294 |
| 10.00 | 0.060 | 0.110 | 0.157 | 0.216 | 0.298 |
| 11.98 | 0.056 | 0.104 | 0.161 | 0.216 | 0.309 |
| 13.97 | 0.058 | 0.107 | 0.171 | 0.219 | 0.301 |
| 16.01 | 0.060 | 0.106 | 0.163 | 0.220 | 0.286 |

U is the variance of an atom's position along one direction, for the atoms that kept to one site, with their mean position over each picosecond within 1 Å of it, and B = 8π²U is the thermal factor that diffraction would measure. Their errors are from the scatter among copies of one site, and from how far the run was off its temperature, and are doubled, since the copies don't move independently. The counts and the furthest move compare an atom's mean position in the last picosecond with that in the first, so they leave out vibration and fast turning. D is a sixth of the slope of the mean squared displacement, between a tenth and four tenths of the run. It is resolved if it's over three times its error, from resampling the atoms, and ten atoms went beyond 2 Å, or if it's over twice its error and five went beyond 6 Å. The element then diffuses if two went beyond 6 Å, and otherwise D is an upper limit. Short of that, it changes place if any atom went beyond 2 Å, and strays if over a quarter of its atoms didn't keep to one site. Otherwise it vibrates, off its site if half its atoms ended over 0.5 Å from any.

| T (K) | Element | Atoms | Kept one site | Median from a site (Å) | U (Å²) | B (Å²) | Over 2 Å | Over 6 Å | Furthest (Å) | D (cm²/s) | Verdict |
| --- | --- | --- | --- | --- | --- | --- | --- | --- | --- | --- | --- |
| 300 | Al | 48 | 48 | 0.03 | 0.0117 ± 0.0005 | 0.93 ± 0.04 | 0 | 0 | 0.1 | not resolved | vibrates |
| 300 | Sr | 36 | 36 | 0.08 | 0.0277 ± 0.0013 | 2.19 ± 0.10 | 0 | 0 | 0.3 | not resolved | vibrates |
| 300 | Y | 156 | 156 | 0.03 | 0.0099 ± 0.0004 | 0.78 ± 0.03 | 0 | 0 | 0.1 | not resolved | vibrates |
| 500 | Al | 48 | 48 | 0.06 | 0.0219 ± 0.0005 | 1.73 ± 0.04 | 0 | 0 | 0.1 | not resolved | vibrates |
| 500 | Sr | 36 | 36 | 0.12 | 0.0490 ± 0.0009 | 3.87 ± 0.07 | 0 | 0 | 0.5 | not resolved | vibrates |
| 500 | Y | 156 | 156 | 0.06 | 0.0179 ± 0.0003 | 1.42 ± 0.02 | 0 | 0 | 0.1 | not resolved | vibrates |
| 700 | Al | 48 | 48 | 0.05 | 0.0326 ± 0.0006 | 2.57 ± 0.05 | 0 | 0 | 0.2 | not resolved | vibrates |
| 700 | Sr | 36 | 36 | 0.16 | 0.0786 ± 0.0023 | 6.21 ± 0.18 | 0 | 0 | 0.5 | not resolved | vibrates |
| 700 | Y | 156 | 156 | 0.06 | 0.0267 ± 0.0002 | 2.11 ± 0.02 | 0 | 0 | 0.2 | not resolved | vibrates |
| 900 | Al | 48 | 48 | 0.10 | 0.0438 ± 0.0013 | 3.46 ± 0.10 | 0 | 0 | 0.2 | not resolved | vibrates |
| 900 | Sr | 36 | 34 | 0.19 | 0.1049 ± 0.0038 | 8.28 ± 0.30 | 0 | 0 | 0.9 | not resolved | vibrates |
| 900 | Y | 156 | 156 | 0.11 | 0.0358 ± 0.0009 | 2.83 ± 0.07 | 0 | 0 | 0.2 | not resolved | vibrates |
| 1100 | Al | 48 | 48 | 0.13 | 0.0610 ± 0.0017 | 4.82 ± 0.13 | 0 | 0 | 0.3 | not resolved | vibrates |
| 1100 | Sr | 36 | 14 | 0.31 | 0.1282 ± 0.0055 | 10.12 ± 0.43 | 4 | 0 | 4.5 | not resolved | changes place |
| 1100 | Y | 156 | 156 | 0.13 | 0.0496 ± 0.0012 | 3.92 ± 0.10 | 0 | 0 | 0.5 | not resolved | vibrates |

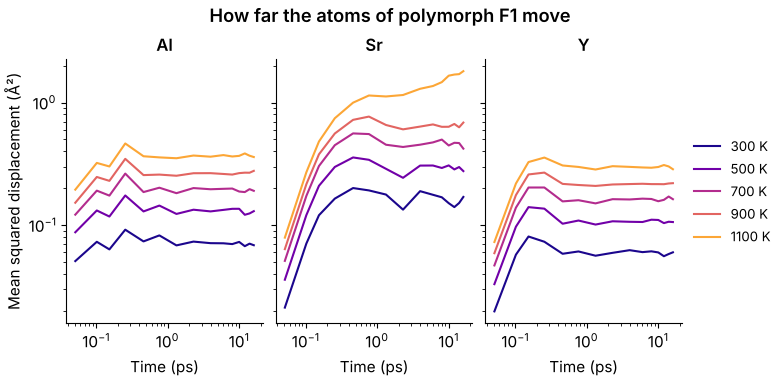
Each element's mean squared displacement against time in polymorph F1, with no defects put in. A level line is bounded motion, such as vibration or a group's turning, and one that keeps rising is hopping, diffusion or the sliding of layers or chains.

### Radial distributions

g(r) is the density of one element's atoms at a distance r from another's, over their mean density. It was gathered in the mean cell in steps of 0.05 Å, and is printed in steps of 0.1 Å from the first that isn't empty.

At 300 K:

| r (Å) | Al–Al | Al–Sr | Al–Y | Sr–Sr | Sr–Y | Y–Y |
| --- | --- | --- | --- | --- | --- | --- |
| 2.85 | 0 | 0 | 0.32 | 0 | 0 | 0 |
| 2.95 | 0 | 0 | 2.98 | 0 | 0 | 0 |
| 3.05 | 0 | 0 | 7.93 | 0 | 0 | 0.03 |
| 3.15 | 0.01 | 0 | 9.45 | 0 | 0 | 0.45 |
| 3.25 | 0.01 | 0 | 6.30 | 0 | 0 | 1.92 |
| 3.35 | 0.12 | 0 | 2.97 | 0.02 | 0.03 | 3.46 |
| 3.45 | 0.47 | 0 | 0.92 | 0.41 | 0.19 | 3.58 |
| 3.55 | 1.83 | 0 | 0.20 | 2.46 | 0.64 | 4.02 |
| 3.65 | 3.42 | 0 | 0.05 | 8.02 | 1.23 | 5.01 |
| 3.75 | 4.64 | 0 | 0.10 | 11.84 | 1.64 | 4.55 |
| 3.85 | 4.21 | 0 | 0.36 | 12.93 | 1.70 | 2.71 |
| 3.95 | 2.10 | 0 | 0.83 | 10.76 | 1.57 | 1.09 |
| 4.05 | 0.75 | 0.01 | 1.56 | 8.13 | 1.21 | 0.31 |
| 4.15 | 0.16 | 0.02 | 1.83 | 7.46 | 0.86 | 0.06 |
| 4.25 | 0.01 | 0.08 | 1.61 | 5.50 | 0.63 | 0.01 |
| 4.35 | 0 | 0.19 | 1.00 | 4.06 | 0.52 | 0 |
| 4.45 | 0 | 0.47 | 0.39 | 3.07 | 0.39 | 0 |
| 4.55 | 0 | 0.80 | 0.10 | 1.71 | 0.30 | 0.01 |
| 4.65 | 0 | 0.91 | 0.02 | 0.88 | 0.22 | 0.06 |
| 4.75 | 0.02 | 0.77 | 0.01 | 0.71 | 0.15 | 0.19 |
| 4.85 | 0.10 | 0.36 | 0 | 0.67 | 0.08 | 0.42 |
| 4.95 | 0.35 | 0.20 | 0 | 0.89 | 0.05 | 0.82 |
| 5.05 | 0.80 | 0.05 | 0 | 1.43 | 0.07 | 1.47 |
| 5.15 | 1.48 | 0.02 | 0.01 | 1.71 | 0.14 | 2.22 |
| 5.25 | 1.72 | 0 | 0.10 | 2.01 | 0.23 | 2.33 |
| 5.35 | 1.41 | 0 | 0.51 | 1.98 | 0.39 | 1.62 |
| 5.45 | 0.66 | 0 | 1.46 | 1.91 | 0.46 | 0.74 |
| 5.55 | 0.25 | 0.01 | 2.70 | 1.66 | 0.52 | 0.23 |
| 5.65 | 0.06 | 0.12 | 3.08 | 1.35 | 0.50 | 0.04 |
| 5.75 | 0.01 | 0.44 | 2.21 | 0.97 | 0.41 | 0.01 |
| 5.85 | 0 | 0.91 | 1.44 | 0.45 | 0.30 | 0.02 |
| 5.95 | 0.02 | 1.21 | 1.76 | 0.29 | 0.17 | 0.10 |

At 500 K:

| r (Å) | Al–Al | Al–Sr | Al–Y | Sr–Sr | Sr–Y | Y–Y |
| --- | --- | --- | --- | --- | --- | --- |
| 2.75 | 0 | 0 | 0.08 | 0 | 0 | 0 |
| 2.85 | 0 | 0 | 0.87 | 0 | 0 | 0 |
| 2.95 | 0 | 0 | 3.47 | 0 | 0 | 0.01 |
| 3.05 | 0.01 | 0 | 7.01 | 0 | 0 | 0.11 |
| 3.15 | 0.03 | 0 | 7.81 | 0 | 0 | 0.68 |
| 3.25 | 0.15 | 0 | 6.22 | 0.07 | 0.02 | 1.93 |
| 3.35 | 0.36 | 0 | 3.41 | 0.24 | 0.10 | 3.11 |
| 3.45 | 0.93 | 0 | 1.48 | 1.14 | 0.31 | 3.79 |
| 3.55 | 1.66 | 0 | 0.65 | 3.40 | 0.69 | 4.23 |
| 3.65 | 3.02 | 0 | 0.31 | 6.85 | 1.16 | 4.41 |
| 3.75 | 3.32 | 0 | 0.33 | 10.34 | 1.48 | 3.83 |
| 3.85 | 3.35 | 0 | 0.56 | 11.57 | 1.54 | 2.75 |
| 3.95 | 2.66 | 0 | 0.94 | 10.28 | 1.39 | 1.47 |
| 4.05 | 1.45 | 0.06 | 1.22 | 8.69 | 1.27 | 0.65 |
| 4.15 | 0.60 | 0.07 | 1.36 | 7.36 | 0.90 | 0.26 |
| 4.25 | 0.17 | 0.15 | 1.34 | 5.29 | 0.63 | 0.09 |
| 4.35 | 0.05 | 0.28 | 1.01 | 4.53 | 0.47 | 0.03 |
| 4.45 | 0.01 | 0.43 | 0.59 | 3.23 | 0.41 | 0.02 |
| 4.55 | 0 | 0.59 | 0.29 | 2.05 | 0.31 | 0.04 |
| 4.65 | 0.02 | 0.62 | 0.10 | 1.67 | 0.26 | 0.12 |
| 4.75 | 0.07 | 0.63 | 0.05 | 1.44 | 0.17 | 0.26 |
| 4.85 | 0.20 | 0.48 | 0.01 | 1.14 | 0.15 | 0.50 |
| 4.95 | 0.53 | 0.32 | 0 | 1.15 | 0.13 | 0.87 |
| 5.05 | 0.90 | 0.17 | 0.01 | 1.21 | 0.13 | 1.39 |
| 5.15 | 1.13 | 0.05 | 0.07 | 1.48 | 0.21 | 1.78 |
| 5.25 | 1.12 | 0.04 | 0.28 | 1.51 | 0.24 | 1.93 |
| 5.35 | 1.24 | 0.02 | 0.73 | 1.36 | 0.30 | 1.55 |
| 5.45 | 0.85 | 0.02 | 1.44 | 1.46 | 0.40 | 1.03 |
| 5.55 | 0.50 | 0.11 | 2.25 | 1.40 | 0.43 | 0.48 |
| 5.65 | 0.25 | 0.23 | 2.50 | 1.29 | 0.41 | 0.20 |
| 5.75 | 0.10 | 0.44 | 2.27 | 1.23 | 0.41 | 0.07 |
| 5.85 | 0.07 | 0.72 | 1.99 | 1.02 | 0.33 | 0.07 |
| 5.95 | 0.18 | 0.95 | 2.05 | 0.91 | 0.25 | 0.22 |

At 700 K:

| r (Å) | Al–Al | Al–Sr | Al–Y | Sr–Sr | Sr–Y | Y–Y |
| --- | --- | --- | --- | --- | --- | --- |
| 2.65 | 0 | 0 | 0.02 | 0 | 0 | 0 |
| 2.75 | 0 | 0 | 0.25 | 0 | 0 | 0 |
| 2.85 | 0 | 0 | 1.31 | 0 | 0 | 0 |
| 2.95 | 0.01 | 0 | 3.71 | 0 | 0 | 0.04 |
| 3.05 | 0.06 | 0 | 6.40 | 0 | 0 | 0.24 |
| 3.15 | 0.11 | 0 | 6.92 | 0.04 | 0.01 | 0.83 |
| 3.25 | 0.23 | 0 | 5.49 | 0.05 | 0.05 | 1.87 |
| 3.35 | 0.63 | 0 | 3.71 | 0.52 | 0.16 | 2.97 |
| 3.45 | 1.20 | 0 | 1.99 | 1.73 | 0.37 | 3.81 |
| 3.55 | 1.85 | 0 | 1.04 | 3.64 | 0.76 | 4.14 |
| 3.65 | 2.61 | 0 | 0.66 | 6.73 | 1.02 | 4.06 |
| 3.75 | 2.82 | 0.01 | 0.52 | 9.37 | 1.27 | 3.49 |
| 3.85 | 2.89 | 0 | 0.67 | 9.87 | 1.41 | 2.63 |
| 3.95 | 2.33 | 0.03 | 0.84 | 10.29 | 1.32 | 1.73 |
| 4.05 | 1.64 | 0.04 | 1.04 | 8.48 | 1.18 | 0.92 |
| 4.15 | 0.93 | 0.10 | 1.12 | 6.70 | 0.94 | 0.46 |
| 4.25 | 0.48 | 0.21 | 1.16 | 5.71 | 0.64 | 0.21 |
| 4.35 | 0.13 | 0.26 | 0.98 | 4.58 | 0.56 | 0.08 |
| 4.45 | 0.03 | 0.33 | 0.68 | 3.45 | 0.44 | 0.05 |
| 4.55 | 0.04 | 0.43 | 0.40 | 2.69 | 0.34 | 0.07 |
| 4.65 | 0.07 | 0.48 | 0.23 | 2.03 | 0.26 | 0.18 |
| 4.75 | 0.13 | 0.52 | 0.12 | 1.79 | 0.22 | 0.29 |
| 4.85 | 0.36 | 0.47 | 0.05 | 1.60 | 0.19 | 0.55 |
| 4.95 | 0.49 | 0.38 | 0.03 | 1.27 | 0.18 | 0.87 |
| 5.05 | 0.77 | 0.26 | 0.05 | 1.33 | 0.18 | 1.27 |
| 5.15 | 0.89 | 0.17 | 0.18 | 1.57 | 0.24 | 1.57 |
| 5.25 | 1.21 | 0.10 | 0.41 | 1.27 | 0.27 | 1.63 |
| 5.35 | 0.89 | 0.07 | 0.83 | 1.45 | 0.28 | 1.47 |
| 5.45 | 0.92 | 0.07 | 1.35 | 1.42 | 0.34 | 1.06 |
| 5.55 | 0.56 | 0.15 | 1.94 | 1.23 | 0.37 | 0.70 |
| 5.65 | 0.33 | 0.22 | 2.22 | 1.25 | 0.39 | 0.37 |
| 5.75 | 0.22 | 0.47 | 2.25 | 1.19 | 0.33 | 0.18 |
| 5.85 | 0.24 | 0.62 | 2.15 | 0.97 | 0.34 | 0.17 |
| 5.95 | 0.44 | 0.82 | 2.24 | 1.17 | 0.29 | 0.33 |

At 900 K:

| r (Å) | Al–Al | Al–Sr | Al–Y | Sr–Sr | Sr–Y | Y–Y |
| --- | --- | --- | --- | --- | --- | --- |
| 2.65 | 0 | 0 | 0.02 | 0 | 0 | 0 |
| 2.75 | 0.01 | 0 | 0.36 | 0 | 0 | 0 |
| 2.85 | 0.01 | 0 | 1.63 | 0 | 0 | 0 |
| 2.95 | 0.07 | 0 | 4.10 | 0 | 0 | 0.06 |
| 3.05 | 0.09 | 0 | 5.90 | 0 | 0 | 0.31 |
| 3.15 | 0.28 | 0 | 6.19 | 0.06 | 0.03 | 1.00 |
| 3.25 | 0.45 | 0 | 5.09 | 0.27 | 0.07 | 2.02 |
| 3.35 | 0.62 | 0 | 3.65 | 0.80 | 0.21 | 2.99 |
| 3.45 | 0.99 | 0.01 | 2.34 | 2.11 | 0.44 | 3.68 |
| 3.55 | 1.58 | 0 | 1.28 | 3.75 | 0.78 | 4.03 |
| 3.65 | 2.11 | 0.02 | 0.94 | 6.02 | 1.11 | 3.76 |
| 3.75 | 2.72 | 0.01 | 0.77 | 8.81 | 1.20 | 3.28 |
| 3.85 | 2.37 | 0.02 | 0.76 | 9.07 | 1.31 | 2.50 |
| 3.95 | 2.22 | 0.04 | 0.89 | 9.17 | 1.20 | 1.75 |
| 4.05 | 1.87 | 0.09 | 0.99 | 8.13 | 1.07 | 1.05 |
| 4.15 | 1.16 | 0.13 | 0.97 | 7.24 | 0.87 | 0.58 |
| 4.25 | 0.81 | 0.22 | 1.04 | 5.33 | 0.70 | 0.31 |
| 4.35 | 0.33 | 0.20 | 0.86 | 4.70 | 0.57 | 0.18 |
| 4.45 | 0.14 | 0.33 | 0.65 | 3.72 | 0.44 | 0.12 |
| 4.55 | 0.10 | 0.35 | 0.42 | 3.14 | 0.32 | 0.13 |
| 4.65 | 0.15 | 0.45 | 0.29 | 2.44 | 0.28 | 0.23 |
| 4.75 | 0.23 | 0.42 | 0.17 | 2.35 | 0.27 | 0.34 |
| 4.85 | 0.32 | 0.43 | 0.09 | 1.94 | 0.19 | 0.60 |
| 4.95 | 0.64 | 0.36 | 0.07 | 1.49 | 0.21 | 0.88 |
| 5.05 | 0.72 | 0.28 | 0.10 | 1.27 | 0.22 | 1.16 |
| 5.15 | 0.84 | 0.22 | 0.29 | 1.48 | 0.23 | 1.34 |
| 5.25 | 0.91 | 0.14 | 0.53 | 1.18 | 0.28 | 1.45 |
| 5.35 | 0.84 | 0.12 | 0.85 | 1.34 | 0.30 | 1.35 |
| 5.45 | 0.74 | 0.14 | 1.35 | 1.15 | 0.32 | 1.12 |
| 5.55 | 0.65 | 0.16 | 1.78 | 1.28 | 0.34 | 0.76 |
| 5.65 | 0.47 | 0.28 | 2.08 | 1.08 | 0.36 | 0.49 |
| 5.75 | 0.35 | 0.47 | 2.22 | 1.25 | 0.36 | 0.31 |
| 5.85 | 0.47 | 0.61 | 2.16 | 1.30 | 0.36 | 0.30 |
| 5.95 | 0.76 | 0.70 | 2.16 | 1.41 | 0.34 | 0.45 |

At 1100 K:

| r (Å) | Al–Al | Al–Sr | Al–Y | Sr–Sr | Sr–Y | Y–Y |
| --- | --- | --- | --- | --- | --- | --- |
| 2.55 | 0 | 0 | 0.01 | 0 | 0 | 0 |
| 2.65 | 0 | 0 | 0.12 | 0 | 0 | 0 |
| 2.75 | 0.04 | 0 | 0.70 | 0 | 0 | 0 |
| 2.85 | 0.12 | 0 | 2.05 | 0 | 0 | 0.03 |
| 2.95 | 0.13 | 0 | 3.94 | 0 | 0 | 0.12 |
| 3.05 | 0.14 | 0 | 5.35 | 0.04 | 0.01 | 0.45 |
| 3.15 | 0.40 | 0 | 5.76 | 0.10 | 0.03 | 1.08 |
| 3.25 | 0.56 | 0 | 4.68 | 0.47 | 0.12 | 2.00 |
| 3.35 | 0.78 | 0 | 3.60 | 1.13 | 0.25 | 3.04 |
| 3.45 | 1.36 | 0 | 2.49 | 2.77 | 0.50 | 3.64 |
| 3.55 | 1.49 | 0 | 1.72 | 3.98 | 0.76 | 3.74 |
| 3.65 | 2.03 | 0.02 | 1.14 | 6.08 | 0.92 | 3.61 |
| 3.75 | 2.22 | 0.02 | 0.90 | 7.38 | 1.08 | 3.14 |
| 3.85 | 2.28 | 0.02 | 0.85 | 8.14 | 1.15 | 2.39 |
| 3.95 | 1.77 | 0.05 | 0.86 | 7.91 | 1.11 | 1.72 |
| 4.05 | 1.59 | 0.05 | 0.89 | 7.67 | 1.05 | 1.17 |
| 4.15 | 1.27 | 0.12 | 0.93 | 7.06 | 0.81 | 0.74 |
| 4.25 | 0.98 | 0.11 | 0.88 | 5.84 | 0.73 | 0.46 |
| 4.35 | 0.49 | 0.22 | 0.76 | 4.66 | 0.58 | 0.28 |
| 4.45 | 0.35 | 0.27 | 0.69 | 3.92 | 0.49 | 0.19 |
| 4.55 | 0.23 | 0.28 | 0.51 | 3.48 | 0.36 | 0.22 |
| 4.65 | 0.23 | 0.35 | 0.35 | 3.23 | 0.32 | 0.29 |
| 4.75 | 0.30 | 0.37 | 0.23 | 2.57 | 0.28 | 0.44 |
| 4.85 | 0.38 | 0.42 | 0.18 | 2.28 | 0.24 | 0.62 |
| 4.95 | 0.57 | 0.37 | 0.17 | 1.85 | 0.24 | 0.81 |
| 5.05 | 0.65 | 0.31 | 0.22 | 1.52 | 0.26 | 1.05 |
| 5.15 | 0.76 | 0.27 | 0.41 | 1.31 | 0.25 | 1.22 |
| 5.25 | 0.70 | 0.22 | 0.65 | 1.29 | 0.27 | 1.27 |
| 5.35 | 0.78 | 0.20 | 0.92 | 1.22 | 0.30 | 1.23 |
| 5.45 | 0.78 | 0.18 | 1.29 | 1.21 | 0.29 | 1.05 |
| 5.55 | 0.67 | 0.22 | 1.70 | 1.21 | 0.32 | 0.83 |
| 5.65 | 0.58 | 0.26 | 1.92 | 1.10 | 0.34 | 0.60 |
| 5.75 | 0.62 | 0.45 | 2.10 | 1.35 | 0.36 | 0.48 |
| 5.85 | 0.78 | 0.52 | 2.16 | 1.52 | 0.35 | 0.51 |
| 5.95 | 0.99 | 0.72 | 2.21 | 1.49 | 0.37 | 0.64 |

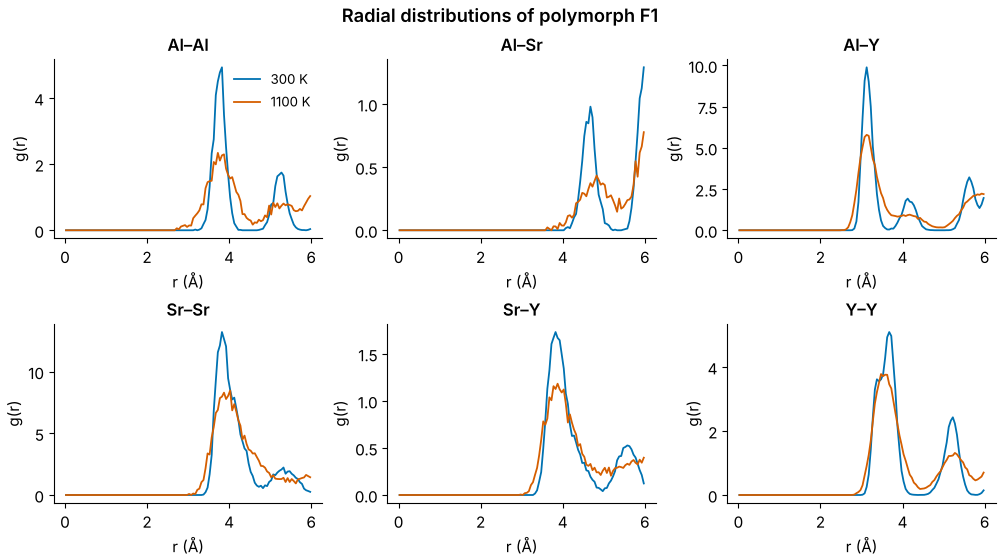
The radial distribution of each pair of elements in polymorph F1, at 300 and 1100 K.

The number of neighbours is the integral of 4πr²ρ g(r) out to the minimum after the first peak, on the finer steps. A peak under 0.8 doesn't count, and a pair is left out unless g(r), smoothed, then falls to under 1 and under 0.6 of the peak within the range gathered.

| T (K) | Pair | Peak (Å) | Height | Minimum (Å) | Of the second round the first | Of the first round the second |
| --- | --- | --- | --- | --- | --- | --- |
| 300 | Al–Al | 3.83 | 4.9 | 4.45 | 2.00 | 2.00 |
| 500 | Al–Al | 3.78 | 3.7 | 4.50 | 2.00 | 2.00 |
| 700 | Al–Al | 3.78 | 3.0 | 4.55 | 2.00 | 2.00 |
| 900 | Al–Al | 3.78 | 2.9 | 4.55 | 2.00 | 2.00 |
| 1100 | Al–Al | 3.73 | 2.3 | 4.65 | 2.04 | 2.04 |
| 300 | Al–Sr | 4.67 | 1.0 | 5.40 | 0.50 | 0.67 |
| 300 | Al–Y | 3.12 | 9.9 | 3.70 | 8.01 | 2.46 |
| 500 | Al–Y | 3.12 | 7.8 | 3.75 | 8.09 | 2.49 |
| 700 | Al–Y | 3.12 | 7.2 | 5.00 | 11.51 | 3.54 |
| 900 | Al–Y | 3.08 | 6.3 | 4.95 | 11.50 | 3.54 |
| 1100 | Al–Y | 3.12 | 5.8 | 4.95 | 11.51 | 3.54 |
| 300 | Sr–Sr | 3.83 | 13.2 | 4.85 | 7.42 | 7.42 |
| 300 | Sr–Y | 3.83 | 1.7 | 5.00 | 4.67 | 1.08 |
| 500 | Sr–Y | 3.83 | 1.6 | 5.00 | 4.65 | 1.07 |
| 700 | Sr–Y | 3.88 | 1.4 | 5.00 | 4.61 | 1.06 |
| 900 | Sr–Y | 3.88 | 1.3 | 4.95 | 4.49 | 1.04 |
| 1100 | Sr–Y | 3.88 | 1.2 | 4.95 | 4.37 | 1.01 |
| 300 | Y–Y | 3.68 | 5.1 | 4.45 | 9.08 | 9.08 |
| 500 | Y–Y | 3.62 | 4.5 | 4.45 | 9.08 | 9.08 |
| 700 | Y–Y | 3.58 | 4.2 | 4.45 | 9.07 | 9.07 |
| 900 | Y–Y | 3.58 | 4.1 | 4.50 | 9.09 | 9.09 |
| 1100 | Y–Y | 3.48 | 3.8 | 4.50 | 9.09 | 9.09 |

### Vibrational spectra

Each element's spectrum is the power of the Fourier transform of its velocities, in overlapping windows of 4 ps, with the frequencies corrected for the time step. For comparison the 720 harmonic modes of the same box were found at 0 K by finite displacements, up to 7.9 THz, and none is imaginary beyond 0.3i THz. The difference between the two is from expansion and anharmonic motion.

The spectrum of Al in 1/THz, smoothed by a Gaussian of σ = 0.15 THz, up to 8.9 THz and without the empty rows:

| THz | Harmonic | 300 K | 500 K | 700 K | 900 K | 1100 K |
| --- | --- | --- | --- | --- | --- | --- |
| 0.12 | 0.003 | 0.000 | 0.000 | 0.000 | 0.000 | 0.000 |
| 0.38 | 0.000 | 0.000 | 0.001 | 0.001 | 0.001 | 0.002 |
| 0.62 | 0.001 | 0.003 | 0.003 | 0.003 | 0.004 | 0.007 |
| 0.88 | 0.004 | 0.006 | 0.007 | 0.008 | 0.011 | 0.015 |
| 1.12 | 0.007 | 0.011 | 0.015 | 0.017 | 0.024 | 0.028 |
| 1.38 | 0.018 | 0.026 | 0.032 | 0.035 | 0.043 | 0.045 |
| 1.62 | 0.038 | 0.042 | 0.049 | 0.053 | 0.058 | 0.059 |
| 1.88 | 0.041 | 0.053 | 0.063 | 0.070 | 0.073 | 0.070 |
| 2.12 | 0.059 | 0.069 | 0.078 | 0.081 | 0.081 | 0.074 |
| 2.38 | 0.076 | 0.076 | 0.080 | 0.078 | 0.076 | 0.069 |
| 2.62 | 0.074 | 0.066 | 0.068 | 0.067 | 0.066 | 0.064 |
| 2.88 | 0.060 | 0.059 | 0.060 | 0.060 | 0.058 | 0.061 |
| 3.12 | 0.055 | 0.056 | 0.056 | 0.054 | 0.055 | 0.057 |
| 3.38 | 0.049 | 0.050 | 0.048 | 0.047 | 0.053 | 0.053 |
| 3.62 | 0.042 | 0.041 | 0.039 | 0.041 | 0.050 | 0.052 |
| 3.88 | 0.029 | 0.034 | 0.034 | 0.037 | 0.046 | 0.051 |
| 4.12 | 0.025 | 0.026 | 0.030 | 0.034 | 0.044 | 0.051 |
| 4.38 | 0.012 | 0.020 | 0.029 | 0.037 | 0.049 | 0.055 |
| 4.62 | 0.009 | 0.023 | 0.036 | 0.047 | 0.061 | 0.067 |
| 4.88 | 0.009 | 0.031 | 0.053 | 0.067 | 0.084 | 0.092 |
| 5.12 | 0.006 | 0.059 | 0.094 | 0.106 | 0.126 | 0.129 |
| 5.38 | 0.047 | 0.138 | 0.165 | 0.168 | 0.178 | 0.173 |
| 5.62 | 0.242 | 0.247 | 0.237 | 0.225 | 0.214 | 0.207 |
| 5.88 | 0.403 | 0.306 | 0.259 | 0.230 | 0.216 | 0.219 |
| 6.12 | 0.368 | 0.239 | 0.197 | 0.188 | 0.210 | 0.249 |
| 6.38 | 0.067 | 0.129 | 0.151 | 0.216 | 0.285 | 0.340 |
| 6.62 | 0.027 | 0.165 | 0.274 | 0.404 | 0.442 | 0.432 |
| 6.88 | 0.213 | 0.409 | 0.528 | 0.568 | 0.483 | 0.394 |
| 7.12 | 0.578 | 0.659 | 0.573 | 0.454 | 0.325 | 0.257 |
| 7.38 | 0.959 | 0.526 | 0.339 | 0.218 | 0.158 | 0.144 |
| 7.62 | 0.310 | 0.216 | 0.139 | 0.090 | 0.084 | 0.085 |
| 7.88 | 0.143 | 0.073 | 0.062 | 0.049 | 0.055 | 0.059 |
| 8.12 | 0.025 | 0.029 | 0.034 | 0.035 | 0.042 | 0.048 |
| 8.38 | 0.000 | 0.017 | 0.025 | 0.029 | 0.036 | 0.043 |
| 8.62 | 0.000 | 0.013 | 0.022 | 0.027 | 0.032 | 0.038 |
| 8.88 | 0.000 | 0.012 | 0.020 | 0.024 | 0.028 | 0.034 |

The spectrum of Sr in 1/THz, smoothed by a Gaussian of σ = 0.15 THz, up to 8.9 THz and without the empty rows:

| THz | Harmonic | 300 K | 500 K | 700 K | 900 K | 1100 K |
| --- | --- | --- | --- | --- | --- | --- |
| 0.12 | 0.013 | 0.010 | 0.009 | 0.009 | 0.015 | 0.029 |
| 0.38 | 0.039 | 0.036 | 0.043 | 0.041 | 0.058 | 0.086 |
| 0.62 | 0.051 | 0.103 | 0.118 | 0.120 | 0.142 | 0.165 |
| 0.88 | 0.165 | 0.177 | 0.202 | 0.202 | 0.212 | 0.217 |
| 1.12 | 0.228 | 0.204 | 0.250 | 0.235 | 0.222 | 0.235 |
| 1.38 | 0.214 | 0.210 | 0.259 | 0.262 | 0.226 | 0.259 |
| 1.62 | 0.232 | 0.233 | 0.266 | 0.295 | 0.269 | 0.288 |
| 1.88 | 0.279 | 0.290 | 0.299 | 0.325 | 0.322 | 0.313 |
| 2.12 | 0.364 | 0.346 | 0.332 | 0.344 | 0.356 | 0.349 |
| 2.38 | 0.390 | 0.330 | 0.333 | 0.335 | 0.367 | 0.370 |
| 2.62 | 0.298 | 0.318 | 0.339 | 0.351 | 0.362 | 0.363 |
| 2.88 | 0.367 | 0.366 | 0.360 | 0.361 | 0.334 | 0.330 |
| 3.12 | 0.344 | 0.382 | 0.338 | 0.314 | 0.309 | 0.283 |
| 3.38 | 0.308 | 0.338 | 0.272 | 0.258 | 0.289 | 0.232 |
| 3.62 | 0.272 | 0.270 | 0.222 | 0.217 | 0.220 | 0.173 |
| 3.88 | 0.216 | 0.190 | 0.165 | 0.149 | 0.124 | 0.113 |
| 4.12 | 0.134 | 0.103 | 0.090 | 0.076 | 0.062 | 0.066 |
| 4.38 | 0.051 | 0.042 | 0.040 | 0.038 | 0.035 | 0.037 |
| 4.62 | 0.017 | 0.019 | 0.019 | 0.020 | 0.021 | 0.023 |
| 4.88 | 0.006 | 0.010 | 0.011 | 0.012 | 0.013 | 0.015 |
| 5.12 | 0.002 | 0.005 | 0.007 | 0.008 | 0.009 | 0.010 |
| 5.38 | 0.001 | 0.003 | 0.005 | 0.006 | 0.007 | 0.007 |
| 5.62 | 0.000 | 0.002 | 0.003 | 0.004 | 0.005 | 0.005 |
| 5.88 | 0.000 | 0.002 | 0.002 | 0.003 | 0.003 | 0.004 |
| 6.12 | 0.000 | 0.001 | 0.002 | 0.002 | 0.003 | 0.003 |
| 6.38 | 0.000 | 0.001 | 0.001 | 0.002 | 0.002 | 0.002 |
| 6.62 | 0.000 | 0.001 | 0.001 | 0.001 | 0.001 | 0.001 |
| 6.88 | 0.000 | 0.001 | 0.001 | 0.001 | 0.001 | 0.001 |
| 7.12 | 0.000 | 0.000 | 0.000 | 0.001 | 0.001 | 0.001 |
| 7.38 | 0.000 | 0.000 | 0.000 | 0.000 | 0.000 | 0.001 |

The spectrum of Y in 1/THz, smoothed by a Gaussian of σ = 0.15 THz, up to 8.9 THz and without the empty rows:

| THz | Harmonic | 300 K | 500 K | 700 K | 900 K | 1100 K |
| --- | --- | --- | --- | --- | --- | --- |
| 0.12 | 0.010 | 0.000 | 0.000 | 0.001 | 0.001 | 0.001 |
| 0.38 | 0.001 | 0.002 | 0.003 | 0.003 | 0.004 | 0.007 |
| 0.62 | 0.003 | 0.009 | 0.012 | 0.011 | 0.013 | 0.023 |
| 0.88 | 0.016 | 0.019 | 0.026 | 0.025 | 0.033 | 0.049 |
| 1.12 | 0.027 | 0.039 | 0.050 | 0.057 | 0.072 | 0.090 |
| 1.38 | 0.068 | 0.093 | 0.105 | 0.117 | 0.129 | 0.145 |
| 1.62 | 0.135 | 0.147 | 0.164 | 0.180 | 0.183 | 0.194 |
| 1.88 | 0.160 | 0.181 | 0.214 | 0.234 | 0.236 | 0.241 |
| 2.12 | 0.234 | 0.232 | 0.265 | 0.272 | 0.275 | 0.276 |
| 2.38 | 0.287 | 0.273 | 0.296 | 0.285 | 0.286 | 0.281 |
| 2.62 | 0.289 | 0.282 | 0.301 | 0.300 | 0.290 | 0.283 |
| 2.88 | 0.301 | 0.304 | 0.305 | 0.316 | 0.304 | 0.297 |
| 3.12 | 0.328 | 0.347 | 0.315 | 0.317 | 0.315 | 0.303 |
| 3.38 | 0.357 | 0.347 | 0.303 | 0.301 | 0.306 | 0.296 |
| 3.62 | 0.307 | 0.308 | 0.277 | 0.284 | 0.292 | 0.289 |
| 3.88 | 0.258 | 0.297 | 0.276 | 0.272 | 0.271 | 0.267 |
| 4.12 | 0.305 | 0.269 | 0.253 | 0.226 | 0.217 | 0.218 |
| 4.38 | 0.231 | 0.195 | 0.196 | 0.179 | 0.175 | 0.177 |
| 4.62 | 0.147 | 0.156 | 0.161 | 0.161 | 0.157 | 0.141 |
| 4.88 | 0.152 | 0.142 | 0.136 | 0.123 | 0.115 | 0.093 |
| 5.12 | 0.138 | 0.095 | 0.084 | 0.069 | 0.063 | 0.056 |
| 5.38 | 0.042 | 0.044 | 0.040 | 0.037 | 0.036 | 0.037 |
| 5.62 | 0.018 | 0.025 | 0.026 | 0.027 | 0.028 | 0.030 |
| 5.88 | 0.022 | 0.023 | 0.023 | 0.023 | 0.024 | 0.025 |
| 6.12 | 0.024 | 0.018 | 0.017 | 0.018 | 0.020 | 0.024 |
| 6.38 | 0.004 | 0.010 | 0.012 | 0.017 | 0.022 | 0.026 |
| 6.62 | 0.001 | 0.010 | 0.018 | 0.027 | 0.029 | 0.030 |
| 6.88 | 0.007 | 0.023 | 0.032 | 0.037 | 0.031 | 0.027 |
| 7.12 | 0.032 | 0.040 | 0.036 | 0.030 | 0.021 | 0.018 |
| 7.38 | 0.058 | 0.033 | 0.022 | 0.015 | 0.011 | 0.011 |
| 7.62 | 0.018 | 0.014 | 0.009 | 0.007 | 0.006 | 0.007 |
| 7.88 | 0.009 | 0.005 | 0.005 | 0.004 | 0.004 | 0.005 |
| 8.12 | 0.002 | 0.002 | 0.003 | 0.003 | 0.003 | 0.004 |
| 8.38 | 0.000 | 0.001 | 0.002 | 0.002 | 0.003 | 0.003 |
| 8.62 | 0.000 | 0.001 | 0.002 | 0.002 | 0.002 | 0.003 |
| 8.88 | 0.000 | 0.001 | 0.001 | 0.002 | 0.002 | 0.003 |

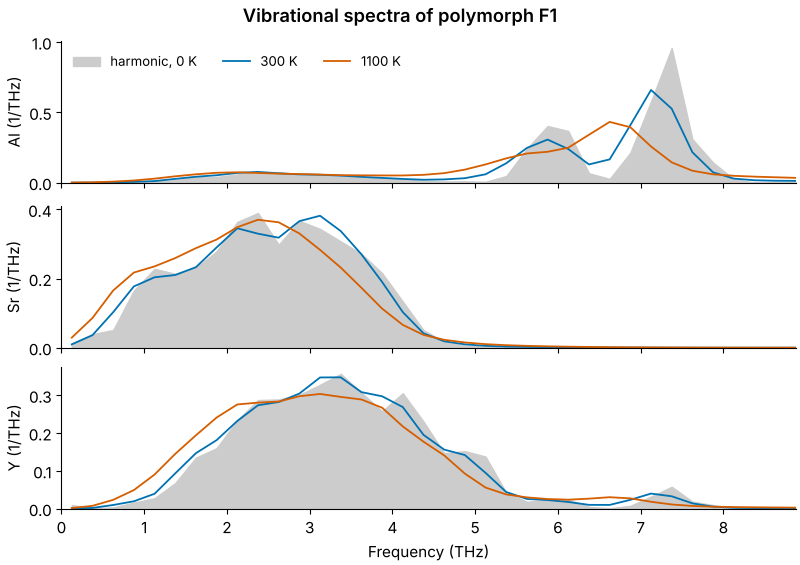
Each element's vibrational spectrum in polymorph F1, from its velocities at 300 and 1100 K, over the harmonic spectrum of the same box at 0 K (grey). Each curve has an area of 1.

Each element's mean frequency is the first moment of its spectrum before smoothing, from 0.2 THz to a quarter above the highest harmonic mode. Broad tails count in it, so it can rise while the peaks fall. The table has it in THz, with the error from the scatter between parts of the run, and its change from the harmonic one.

| Element | Harmonic | 300 K | 500 K | 700 K | 900 K | 1100 K |
| --- | --- | --- | --- | --- | --- | --- |
| Al | 6.23 | 6.08 ± 0.01 (−2.3%) | 5.96 ± 0.03 (−4.3%) | 5.88 ± 0.04 (−5.6%) | 5.77 ± 0.02 (−7.3%) | 5.74 ± 0.02 (−7.9%) |
| Sr | 2.50 | 2.50 ± 0.01 (−0.3%) | 2.40 ± 0.02 (−4.3%) | 2.37 ± 0.01 (−5.2%) | 2.36 ± 0.03 (−5.8%) | 2.28 ± 0.01 (−8.8%) |
| Y | 3.44 | 3.40 ± 0.01 (−1.3%) | 3.33 ± 0.01 (−3.4%) | 3.28 ± 0.02 (−4.6%) | 3.25 ± 0.01 (−5.6%) | 3.20 ± 0.02 (−7.1%) |

Further known sources of error: the dynamics' short sampling or drift.

## Surface energies, cleavage and equilibrium shape of Sr₃Y₁₃Al₄, polymorph F1

### Set-up

The slabs are cut from F1-1, the ordering of polymorph F1 that stands for the most weight at 300 K, 95%. Miller indices refer to the conventional C2/m cell with a = 12.528, b = 3.824 and c = 26.657 Å, α = 90.0°, β = 96.0° and γ = 90.0°.

A face's energy γ is what it costs to make a unit of its area, found from a slab with two faces: γ = (E_slab − N e_crystal)/2A, where the slab has N atoms and A is the area of one side. It sets which faces a crystal shows, where it cleaves, and how much small particles or thin films pay for their surface.

The many faces and cuts are ranked first in PET-MAD, an open machine-learned potential trained on r²SCAN, with the D3 dispersion correction added. The faces tried are the lattice's densest planes and those whose planes of atoms lie furthest apart. Each is cut between every two planes of atoms, through a plane whose atoms can be shared between the two sides, and along the path that breaks the weakest bonds, which needn't be flat. Every slab has the crystal's own composition. The lowest cuts are relaxed with their middle held, first in their own symmetry and then after a random shake of 0.1 Å.

### The ranking in PET-MAD

| Face | Spacing of lattice planes (Å) | Widest empty space between planes of atoms (Å) | Faces of its kind, with their opposites |
| --- | --- | --- | --- |
| (001) | 26.51 | 1.98 | 2 |
| (100) | 6.23 | 0.70 | 2 |
| (2 0 −1) | 6.21 | 0.80 | 2 |
| (201) | 5.93 | 0.62 | 2 |
| (1 0 −1) | 5.88 | 0.76 | 2 |
| (101) | 5.42 | 0.49 | 2 |
| (2 0 −3) | 5.36 | 0.63 | 2 |
| (203) | 4.86 | 0.81 | 2 |
| (1 0 −2) | 4.80 | 0.57 | 2 |
| (102) | 4.32 | 0.47 | 2 |
| (312) | 2.71 | 2.21 | 4 |
| (010) | 1.91 | 1.91 | 2 |
| (302) | 1.93 | 1.21 | 2 |
| (104) | 2.81 | 1.06 | 2 |

For the cuts that were relaxed the program returned the following, with energies in J/m². Each relaxation has at most 90 steps, and a shake is kept only if it gains over 0.02 J/m² and 4%. A result is rejected if an atom moves over 3 Å, atoms come too close, the slab swells by 2.4 Å or its surface energy falls below −0.03 J/m², which may also drop a real reconstruction. Broken bonds are counted for one surface cell, whose area is given. A bond's cutoff is put in the widest gap among that pair's distances in the crystal, between 1.15 and 1.4 times the shortest, which gives 3.82 Å for Al–Y, 4.88 Å for Sr–Sr, 4.78 Å for Sr–Y and 4.24 Å for Y–Y.

| Face | Atoms | Area (Å²) | Like sides | Broken bonds | Largest move (Å) | As cut | Relaxed | Shaken |
| --- | --- | --- | --- | --- | --- | --- | --- | --- |
| (001) | 40 | 47.9 | yes | 10 Sr–Sr, 4 Sr–Y | 0.81 | 0.566 | 0.505 | 0.505 |
| (001) | 40 | 47.9 | yes | 12 Sr–Sr, 4 Sr–Y | 0.71 | 0.601 | 0.508 | 0.508 |
| (001) | 20 | 24.0 | no | 5 Sr–Sr, 2 Sr–Y | 0.36 | 0.554 | 0.531 | 0.531 |
| (001) | 40 | 47.9 | no | 5 Sr–Sr, 9 Sr–Y | 0.29 | 0.701 | 0.669 | 0.669 |
| (104) | 80 | 226.3 | no | 9 Sr–Sr, 12 Sr–Y, 14 Al–Y, 28 Y–Y | 0.77 | 1.081 | 1.016 | 1.016 |
| (104) | 160 | 452.6 | no | 28 Al–Y, 56 Y–Y, 18 Sr–Sr, 24 Sr–Y | 0.79 | 1.081 | 1.016 | 1.016 |
| (104) | 160 | 452.6 | no | 54 Y–Y, 30 Al–Y, 18 Sr–Sr, 24 Sr–Y | 0.50 | 1.083 | 1.017 | 1.017 |
| (104) | 80 | 226.3 | no | 28 Y–Y, 14 Al–Y, 9 Sr–Sr, 12 Sr–Y | 0.50 | 1.080 | 1.017 | 1.017 |
| (104) | 160 | 452.6 | yes | 28 Al–Y, 58 Y–Y, 20 Sr–Sr, 24 Sr–Y | 0.54 | 1.097 | 1.021 | 1.021 |
| (312) | 80 | 234.1 | yes | 36 Y–Y, 8 Sr–Y, 16 Al–Y, 8 Sr–Sr | 0.36 | 1.104 | 1.063 | 1.063 |
| (1 0 −2) | 60 | 132.4 | no | 6 Al–Y, 18 Y–Y, 12 Sr–Y, 6 Sr–Sr | 0.36 | 1.109 | 1.077 | 1.076 |
| (102) | 160 | 294.1 | no | 28 Al–Y, 36 Y–Y, 16 Sr–Y, 8 Sr–Sr | 1.14 | 1.197 | 1.077 | 1.077 |
| (102) | 80 | 147.0 | no | 12 Al–Y, 8 Sr–Y, 20 Y–Y, 4 Sr–Sr | 1.33 | 1.184 | 1.082 | 1.082 |
| (2 0 −3) | 60 | 118.4 | no | 16 Y–Y, 8 Al–Y, 8 Sr–Y, 3 Sr–Sr | 1.30 | 1.141 | 1.083 | 1.083 |
| (102) | 160 | 294.1 | no | 38 Y–Y, 26 Al–Y, 16 Sr–Y, 8 Sr–Sr | 1.29 | 1.190 | 1.083 | 1.083 |
| (102) | 80 | 147.0 | no | 14 Al–Y, 18 Y–Y, 8 Sr–Y, 4 Sr–Sr | 1.15 | 1.197 | 1.085 | 1.085 |
| (102) | 80 | 147.0 | yes | 12 Al–Y, 22 Y–Y, 6 Sr–Y, 4 Sr–Sr | 1.09 | 1.219 | 1.098 | 1.098 |
| (2 0 −3) | 60 | 118.4 | no | 6 Al–Y, 18 Y–Y, 7 Sr–Y, 6 Sr–Sr | 0.38 | 1.146 | 1.102 | 1.102 |
| (2 0 −3) | 120 | 236.8 | no | 16 Al–Y, 36 Y–Y, 6 Sr–Sr, 12 Sr–Y | 0.76 | 1.161 | 1.105 | 1.105 |
| (2 0 −3) | 60 | 118.4 | no | 8 Al–Y, 18 Y–Y, 3 Sr–Sr, 6 Sr–Y | 0.76 | 1.161 | 1.105 | 1.105 |
| (1 0 −1) | 60 | 108.0 | no | 6 Sr–Sr, 2 Sr–Y, 6 Al–Y, 18 Y–Y | 0.45 | 1.150 | 1.105 | 1.105 |
| (1 0 −1) | 60 | 108.0 | no | 3 Sr–Y, 8 Al–Y, 16 Y–Y, 3 Sr–Sr | 0.46 | 1.145 | 1.107 | 1.107 |
| (201) | 60 | 107.1 | no | 8 Al–Y, 16 Y–Y, 6 Sr–Y, 3 Sr–Sr | 1.14 | 1.200 | 1.109 | 1.109 |
| (2 0 −3) | 120 | 236.8 | yes | 6 Sr–Sr, 12 Sr–Y, 36 Y–Y, 16 Al–Y | 0.80 | 1.163 | 1.109 | 1.109 |
| (010) | 100 | 332.1 | yes | 32 Al–Y, 12 Sr–Sr, 12 Sr–Y, 56 Y–Y | 1.00 | 1.193 | 1.110 | 1.110 |
| (201) | 120 | 214.2 | no | 16 Al–Y, 32 Y–Y, 12 Sr–Y, 6 Sr–Sr | 1.17 | 1.199 | 1.110 | 1.110 |
| (201) | 120 | 214.2 | no | 16 Al–Y, 32 Y–Y, 12 Sr–Y, 6 Sr–Sr | 1.63 | 1.203 | 1.111 | 1.111 |
| (201) | 60 | 107.1 | no | 16 Y–Y, 8 Al–Y, 6 Sr–Y, 3 Sr–Sr | 1.17 | 1.198 | 1.111 | 1.111 |
| (203) | 60 | 130.7 | no | 6 Al–Y, 24 Y–Y, 6 Sr–Y, 4 Sr–Sr | 0.78 | 1.187 | 1.114 | 1.114 |
| (101) | 60 | 117.1 | no | 10 Al–Y, 16 Y–Y, 3 Sr–Sr, 8 Sr–Y | 1.22 | 1.199 | 1.115 | 1.115 |
| (203) | 120 | 261.5 | yes | 12 Al–Y, 48 Y–Y, 12 Sr–Y, 8 Sr–Sr | 0.75 | 1.187 | 1.116 | 1.116 |
| (203) | 120 | 261.5 | no | 12 Al–Y, 48 Y–Y, 12 Sr–Y, 8 Sr–Sr | 0.78 | 1.188 | 1.116 | 1.116 |
| (101) | 120 | 234.2 | no | 20 Al–Y, 32 Y–Y, 6 Sr–Sr, 16 Sr–Y | 1.24 | 1.200 | 1.117 | 1.117 |
| (203) | 60 | 130.7 | no | 6 Al–Y, 24 Y–Y, 6 Sr–Y, 4 Sr–Sr | 0.76 | 1.190 | 1.118 | 1.118 |
| (2 0 −3) | 120 | 236.8 | yes | 8 Sr–Sr, 12 Sr–Y, 36 Y–Y, 16 Al–Y | 0.70 | 1.173 | 1.118 | 1.118 |
| (203) | 120 | 261.5 | yes | 12 Al–Y, 50 Y–Y, 12 Sr–Y, 8 Sr–Sr | 0.65 | 1.206 | 1.123 | 1.123 |
| (203) | 60 | 130.7 | no | 8 Sr–Y, 6 Al–Y, 20 Y–Y, 9 Sr–Sr | 0.52 | 1.169 | 1.123 | 1.123 |
| (1 0 −1) | 60 | 108.0 | yes | 22 Y–Y, 4 Al–Y, 6 Sr–Sr, 2 Sr–Y | 0.62 | 1.196 | 1.123 | 1.123 |
| (101) | 120 | 234.2 | no | 18 Al–Y, 36 Y–Y, 14 Sr–Y, 6 Sr–Sr | 1.22 | 1.214 | 1.127 | 1.127 |
| (1 0 −1) | 60 | 108.0 | no | 18 Y–Y, 6 Al–Y, 3 Sr–Sr, 5 Sr–Y | 0.68 | 1.174 | 1.127 | 1.107 |
| (101) | 60 | 117.1 | no | 20 Y–Y, 6 Al–Y, 6 Sr–Y, 4 Sr–Sr | 0.56 | 1.194 | 1.128 | 1.128 |
| (312) | 80 | 234.1 | no | 44 Y–Y, 16 Al–Y, 8 Sr–Sr, 8 Sr–Y | 2.84 | 1.230 | 1.130 | 1.130 |
| (302) | 100 | 329.9 | yes | 46 Y–Y, 16 Sr–Y, 32 Al–Y, 10 Sr–Sr | 1.03 | 1.228 | 1.133 | 1.133 |
| (201) | 120 | 214.2 | yes | 6 Sr–Sr, 8 Sr–Y, 16 Al–Y, 36 Y–Y | 0.57 | 1.228 | 1.136 | 1.136 |
| (1 0 −2) | 120 | 264.7 | no | 20 Al–Y, 36 Y–Y, 6 Sr–Sr, 20 Sr–Y | 1.23 | 1.199 | 1.138 | 1.138 |
| (1 0 −2) | 60 | 132.4 | no | 10 Al–Y, 18 Y–Y, 3 Sr–Sr, 10 Sr–Y | 1.23 | 1.200 | 1.138 | 1.138 |
| (312) | 80 | 234.1 | no | 44 Y–Y, 8 Sr–Y, 16 Al–Y, 8 Sr–Sr | 0.70 | 1.222 | 1.139 | 1.139 |
| (1 0 −1) | 120 | 216.0 | no | 9 Sr–Y, 18 Al–Y, 30 Y–Y, 6 Sr–Sr | 0.88 | 1.188 | 1.140 | 1.140 |
| (2 0 −1) | 60 | 102.2 | no | 16 Y–Y, 8 Al–Y, 3 Sr–Sr, 3 Sr–Y | 0.45 | 1.197 | 1.144 | 1.144 |
| (1 0 −1) | 120 | 216.0 | no | 36 Y–Y, 8 Sr–Y, 14 Al–Y, 6 Sr–Sr | 0.42 | 1.189 | 1.146 | 1.146 |
| (312) | 80 | 234.1 | no | 44 Y–Y, 8 Sr–Y, 16 Al–Y, 8 Sr–Sr | 0.61 | 1.229 | 1.150 | 1.150 |
| (2 0 −1) | 120 | 204.5 | no | 32 Y–Y, 16 Al–Y, 6 Sr–Sr, 6 Sr–Y | 0.47 | 1.205 | 1.150 | 1.150 |
| (1 0 −2) | 120 | 264.7 | yes | 20 Al–Y, 38 Y–Y, 8 Sr–Sr, 20 Sr–Y | 0.97 | 1.219 | 1.151 | 1.151 |
| (2 0 −1) | 120 | 204.5 | no | 16 Al–Y, 6 Sr–Y, 32 Y–Y, 6 Sr–Sr | 0.46 | 1.203 | 1.152 | 1.152 |
| (100) | 120 | 203.9 | no | 7 Sr–Y, 14 Al–Y, 34 Y–Y, 6 Sr–Sr | 0.64 | 1.221 | 1.152 | 1.152 |
| (2 0 −1) | 120 | 204.5 | no | 16 Al–Y, 6 Sr–Y, 32 Y–Y, 6 Sr–Sr | 0.44 | 1.203 | 1.153 | 1.153 |
| (100) | 60 | 101.9 | no | 8 Al–Y, 16 Y–Y, 3 Sr–Y, 3 Sr–Sr | 0.56 | 1.218 | 1.154 | 1.154 |
| (100) | 120 | 203.9 | no | 16 Al–Y, 32 Y–Y, 6 Sr–Y, 6 Sr–Sr | 0.53 | 1.218 | 1.155 | 1.155 |
| (100) | 60 | 101.9 | no | 8 Al–Y, 16 Y–Y, 3 Sr–Y, 3 Sr–Sr | 0.53 | 1.218 | 1.156 | 1.156 |
| (101) | 60 | 117.1 | no | 14 Y–Y, 10 Sr–Y, 10 Al–Y, 4 Sr–Sr | 0.43 | 1.205 | 1.156 | 1.156 |
| (2 0 −1) | 60 | 102.2 | no | 6 Al–Y, 18 Y–Y, 2 Sr–Y, 6 Sr–Sr | 0.40 | 1.222 | 1.158 | 1.158 |
| (302) | 100 | 329.9 | no | 50 Y–Y, 16 Sr–Y, 28 Al–Y, 10 Sr–Sr | 1.03 | 1.239 | 1.164 | 1.164 |
| (302) | 100 | 329.9 | no | 50 Y–Y, 16 Sr–Y, 28 Al–Y, 10 Sr–Sr | 1.04 | 1.244 | 1.167 | 1.167 |
| (302) | 100 | 329.9 | no | 50 Y–Y, 16 Sr–Y, 28 Al–Y, 10 Sr–Sr | 1.04 | 1.244 | 1.167 | 1.167 |
| (100) | 60 | 101.9 | no | 3 Sr–Sr, 4 Sr–Y, 6 Al–Y, 18 Y–Y | 0.57 | 1.235 | 1.170 | 1.170 |
| (201) | 60 | 107.1 | no | 18 Y–Y, 6 Al–Y, 6 Sr–Y, 4 Sr–Sr | 0.42 | 1.238 | 1.178 | 1.177 |
| (101) | 60 | 117.1 | yes | 18 Y–Y, 12 Al–Y, 4 Sr–Y, 4 Sr–Sr | 2.06 | 1.323 | 1.195 | 1.194 |
| (100) | 60 | 101.9 | yes | 12 Al–Y, 14 Y–Y, 4 Sr–Sr, 4 Sr–Y | 0.98 | 1.336 | 1.204 | 1.204 |
| (1 0 −1) | 60 | 108.0 | yes | 30 Y–Y, 6 Sr–Sr, 2 Sr–Y | 0.91 | 1.312 | 1.225 | 1.225 |
| (2 0 −3) | 60 | 118.4 | no | 11 Sr–Sr, 4 Sr–Y, 30 Y–Y | 0.84 | 1.309 | 1.232 | 1.232 |
| (2 0 −1) | 120 | 204.5 | yes | 36 Y–Y, 16 Al–Y, 6 Sr–Sr, 12 Sr–Y | 0.82 | 1.360 | 1.261 | 1.261 |
| (2 0 −1) | 60 | 102.2 | no | 30 Y–Y, 4 Sr–Y, 3 Sr–Sr | 1.09 | 1.394 | 1.307 | 1.307 |
| (001) | 40 | 47.9 | yes | 4 Al–Y, 12 Y–Y | 0.33 | 1.429 | 1.348 | 1.348 |

A face's best cut is its lowest, though a tie within 5% goes to one with like sides, and then to the one with fewest atoms.

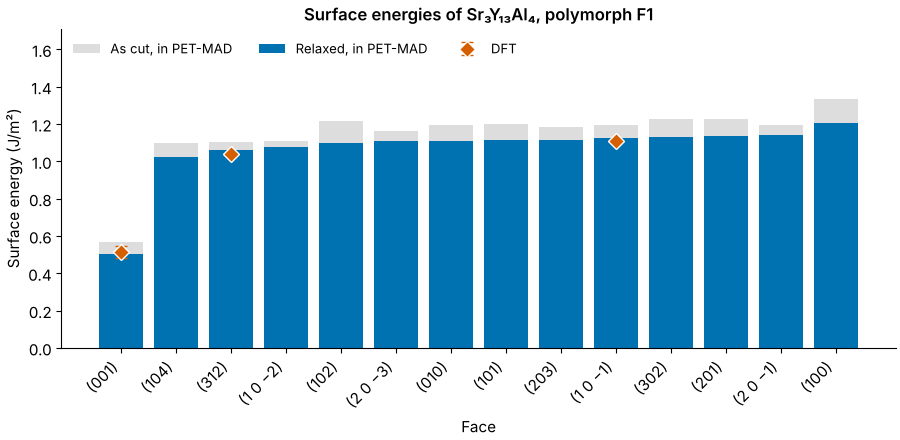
The energy of each face's best cut, before and after relaxing in PET-MAD, and in DFT for the faces that were run there, with their numerical errors where those are larger than the markers.

### The equilibrium shape

By Wulff's construction, the shape of least surface energy for its volume has each face at a distance from the centre in proportion to its γ. A face whose plane lies outside the others' doesn't appear. Where a slab's sides differ, both get their mean energy.

| Face | γ (J/m²) | Share of the area |
| --- | --- | --- |
| (001) | 0.505 | 49% |
| (104) | 1.021 | none |
| (312) | 1.063 | 25% |
| (1 0 −2) | 1.077 | 1% |
| (102) | 1.098 | none |
| (2 0 −3) | 1.109 | 1% |
| (010) | 1.110 | 11% |
| (101) | 1.115 | 1% |
| (203) | 1.116 | none |
| (1 0 −1) | 1.123 | 4% |
| (302) | 1.133 | under 1% |
| (201) | 1.136 | 3% |
| (2 0 −1) | 1.144 | 4% |
| (100) | 1.204 | none |

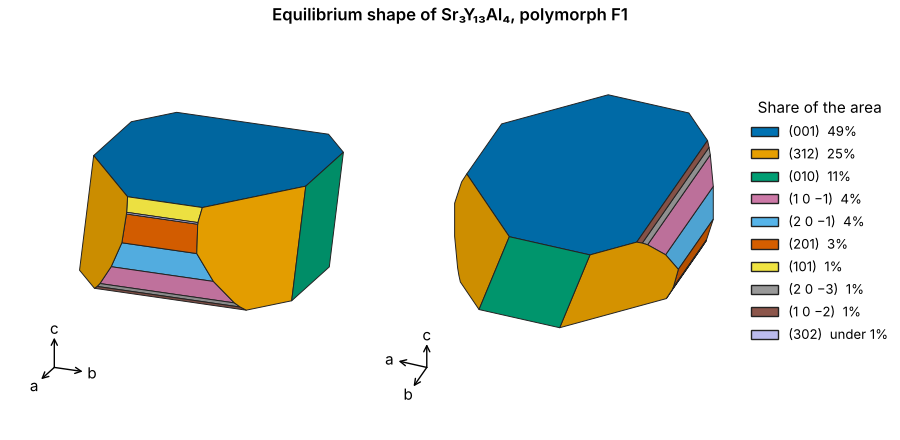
The equilibrium shape by Wulff's construction from PET-MAD's surface energies, seen from two directions. Faces that symmetry makes equal share a colour with their opposites, and the arrows are the cell's edges.

The mean over the area is Σ share × γ = 0.803 J/m², and the faces' spread about it is 37% of that. With the distances in units of γ, the shape has an area of 15.14 and a volume of 4.056, so its shape factor A/V^(2/3) is 5.95, against (36π)^(1/3) = 4.84 for a sphere. The crystal has 31.75 Å³ an atom, so a particle whose volume is that of a cube of side L has a surface energy per atom of 50.15 meV/Å² × 5.95 × 31.75 Å³/L, which is 190 meV for 5 nm, 47 meV for 20 nm and 9 meV for 100 nm.

### Slabs in DFT

The faces (001), (312) and (1 0 −1) are calculated in r²SCAN+rVV10, in VASP with a 600 eV cutoff. As it is calculated here, without spin or U, the crystal is a metal, so its levels are smeared by a Gaussian of 0.1 eV, and the energies used are energy(sigma->0). Each run starts from PET-MAD's slab. After each DFT point, the next geometry is the least of PET-MAD's energy with its slope corrected to DFT's forces, within 0.2 Å.

#### The (001) face

The slab has 40 atoms in 1 repeat of the crystal, and as cut is 26.5 Å thick between its outermost atoms, with 15.4 Å of vacuum. Its surface cell is 3.824 by 12.528 Å at 90.0°, with an area of 47.90 Å², and its k-mesh is 13×4×1. The cut breaks 10 Sr–Sr bonds and 4 Sr–Y bonds in each surface cell. The cell is twice the face's smallest, so that a plane of atoms can be shared between the two sides. A symmetry turns one side into the other, so the slab has no dipole. The 26 atoms nearest the middle are held.

The crystal itself is calculated first, in a cell with the same surface vectors and a 13×4×2 mesh, so that errors of the mesh cancel. VASP printed:

```
  FREE ENERGIE OF THE ION-ELECTRON SYSTEM (eV)
  ---------------------------------------------------
  free  energy   TOTEN  =      -697.99942331 eV

  energy  without entropy=     -697.79490862  energy(sigma->0) =     -697.89716596

 POSITION                                       TOTAL-FORCE (eV/Angst)
 -----------------------------------------------------------------------------------
      1.91189      0.95569     11.89003        -0.000000      0.004076     -0.002597
      1.91189      3.18539     16.60319        -0.000000     -0.004076      0.002597
      0.00000     -0.85630     21.29174        -0.000000      0.003851     -0.018375
      3.82378      4.99738      7.20147        -0.000000     -0.003851      0.018375
      0.00000      7.21959     11.89003        -0.000000      0.004076     -0.002597
      0.00000      9.44929     16.60319        -0.000000     -0.004076      0.002597
      1.91189      5.40760     21.29174        -0.000000      0.003851     -0.018375
      1.91189     11.26128      7.20147        -0.000000     -0.003851      0.018375
      0.00000     -2.60774     25.51839        -0.000000     -0.005107      0.013727
      0.00000      3.46833      0.99161        -0.000000     -0.000000      0.000000
      1.91189      0.48491      2.97482         0.000000      0.005107     -0.013727
      1.91189      3.65616     25.51839         0.000000     -0.005107      0.013727
      1.91189      9.73223      0.99161        -0.000000     -0.000000      0.000000
      3.82378      6.74881      2.97482         0.000000      0.005107     -0.013727
      3.82378      3.16354     10.86043         0.000000      0.039099     -0.012137
      0.00000      2.07054     14.24661        -0.000000     -0.000000      0.000000
      0.00000     -1.25268     12.89791        -0.000000     -0.017099      0.020230
      1.91189     -0.87015     15.59530        -0.000000      0.017099     -0.020230
      1.91189     -1.96409     18.96459         0.000000      0.031967      0.010155
      0.00000      0.97754     17.63278        -0.000000     -0.039099      0.012137
      1.91189      1.39422     20.34038        -0.000000      0.001798     -0.018456
      1.91189      0.26915     23.58616        -0.000000      0.016379      0.040850
      0.00000      3.21207     22.37903        -0.000000     -0.022699     -0.002281
      1.91189      3.87193      4.90705        -0.000000     -0.016379     -0.040850
      0.00000      0.92901      6.11419        -0.000000      0.022699      0.002281
      1.91189      2.74686      8.15283         0.000000     -0.001798      0.018456
      0.00000     -0.15873      9.52862        -0.000000     -0.031967     -0.010155
      1.91189      9.42744     10.86043        -0.000000      0.039099     -0.012137
      1.91189      8.33444     14.24661        -0.000000      0.000000      0.000000
      1.91189      5.01122     12.89791         0.000000     -0.017099      0.020230
      0.00000      5.39375     15.59530         0.000000      0.017099     -0.020230
      3.82378      4.29981     18.96459         0.000000      0.031967      0.010155
      1.91189      7.24144     17.63278         0.000000     -0.039099      0.012137
      0.00000      7.65812     20.34038        -0.000000      0.001798     -0.018456
      0.00000      6.53305     23.58616        -0.000000      0.016379      0.040850
      1.91189      9.47597     22.37903        -0.000000     -0.022699     -0.002281
      0.00000     10.13583      4.90705        -0.000000     -0.016379     -0.040850
      1.91189      7.19291      6.11419        -0.000000      0.022699      0.002281
      0.00000      9.01076      8.15283         0.000000     -0.001798      0.018456
      1.91189      6.10517      9.52862        -0.000000     -0.031967     -0.010155
 -----------------------------------------------------------------------------------
    total drift:                                0.002527     -0.001438     -0.013528
```

Its 40 atoms have −697.8972 eV, or −17.44743 eV each, and its largest force is 0.044 eV/Å. Those leftover forces are taken off the slab's, and the work that they do is added back to its energy, so that only the face moves the atoms.

The slab's point 1:

```
       N       E                     dE             d eps       ncg     rms          rms(c)
DAV:   1    -0.695958177313E+03   -0.69596E+03   -0.15915E+01 12090   0.917E+00    0.566E+01
DAV:   2    -0.698011654091E+03   -0.20535E+01   -0.24778E+01 14055   0.661E+00    0.438E+01
DAV:   3    -0.703724210687E+03   -0.57126E+01   -0.68517E+01 14775   0.793E+00    0.542E+01
DAV:   4    -0.698485244871E+03    0.52390E+01   -0.92893E+00 13710   0.376E+00    0.217E+01
DAV:   5    -0.694989279050E+03    0.34960E+01   -0.10449E+01 15165   0.339E+00    0.700E+00
DAV:   6    -0.695058519456E+03   -0.69240E-01   -0.85350E-01 13170   0.160E+00    0.685E+00
DAV:   7    -0.695070095471E+03   -0.11576E-01   -0.31467E-02 14730   0.277E-01    0.616E+00
DAV:   8    -0.694905321350E+03    0.16477E+00   -0.47425E-01 13050   0.657E-01    0.415E+00
DAV:   9    -0.694868435198E+03    0.36886E-01   -0.15032E-01 12315   0.846E-01    0.273E+00
DAV:  10    -0.694875331625E+03   -0.68964E-02   -0.26552E-02 13395   0.301E-01    0.347E+00
DAV:  11    -0.694874529537E+03    0.80209E-03   -0.18107E-03 14355   0.827E-02    0.343E+00
DAV:  12    -0.694859212067E+03    0.15317E-01   -0.49078E-02 12705   0.408E-01    0.156E+00
DAV:  13    -0.694862004964E+03   -0.27929E-02   -0.11522E-02 12030   0.203E-01    0.122E+00
DAV:  14    -0.694862090019E+03   -0.85055E-04   -0.85246E-04 15360   0.479E-02    0.118E+00
DAV:  15    -0.694862583633E+03   -0.49361E-03   -0.53000E-04 11745   0.477E-02    0.124E+00
DAV:  16    -0.694863411152E+03   -0.82752E-03   -0.17858E-03 11775   0.777E-02    0.417E-01
DAV:  17    -0.694863396562E+03    0.14590E-04   -0.42261E-04 12585   0.419E-02    0.303E-01
DAV:  18    -0.694863277384E+03    0.11918E-03   -0.64610E-05  9120   0.171E-02    0.254E-01
DAV:  19    -0.694863876973E+03   -0.59959E-03   -0.50345E-04 10800   0.433E-02    0.874E-02
DAV:  20    -0.694863885294E+03   -0.83208E-05   -0.11917E-04 10785   0.221E-02
   1 F= -.69486389E+03 E0= -.69476678E+03  d E =-.194208E+00

  FREE ENERGIE OF THE ION-ELECTRON SYSTEM (eV)
  ---------------------------------------------------
  free  energy   TOTEN  =      -694.86388529 eV

  energy  without entropy=     -694.66967753  energy(sigma->0) =     -694.76678141

 POSITION                                       TOTAL-FORCE (eV/Angst)
 -----------------------------------------------------------------------------------
      0.00000      4.99738     13.90986        -0.000000      0.259404      0.079556
      1.91189     11.26128     13.90986         0.000000      0.006995      0.215217
      1.91189      0.95569     18.59842        -0.000000      0.006539      0.002375
      0.00000      7.21959     18.59842         0.000000     -0.003939     -0.014413
      1.91189      3.18539     23.31158         0.000000      0.003939      0.014413
      0.00000      9.44929     23.31158         0.000000     -0.006539     -0.002375
      0.00000     11.67150     28.00014         0.000000     -0.006995     -0.215217
      1.91189      5.40760     28.00014         0.000000     -0.259404     -0.079556
      1.91189      9.48086      8.39817         0.000000     -0.026409     -0.099858
      1.91189      0.74590      9.66288         0.000000     -0.015197     -0.156664
      0.00000      5.97887      9.42850        -0.000000      0.043717     -0.030723
      0.00000      9.65907     32.24712        -0.000000      0.015197      0.156664
      1.91189      4.42611     32.48150         0.000000     -0.043717      0.030723
      0.00000      0.92411     33.51183        -0.000000      0.026409      0.099858
      1.91189      3.80345     11.77120         0.000000     -0.027274     -0.039452
      0.00000     10.20989     11.65361        -0.000000     -0.048270     -0.046648
      0.00000      0.91527     12.82978         0.000000      0.007851     -0.010777
      1.91189      7.18451     12.63479         0.000000      0.027799     -0.039497
      1.91189      2.74686     14.86123         0.000000     -0.161289      0.306017
      0.00000      9.01076     14.86123         0.000000     -0.141048     -0.086637
      0.00000     12.36907     16.23702        -0.000000     -0.013038     -0.024195
      1.91189      6.10517     16.23702         0.000000      0.035790     -0.108337
      0.00000      3.16354     17.56882         0.000000      0.051943     -0.019848
      1.91189      9.42744     17.56882        -0.000000      0.031038     -0.031004
      0.00000     11.27512     19.60630        -0.000000     -0.022870      0.021444
      1.91189      5.01122     19.60630        -0.000000     -0.034362      0.000841
      0.00000      2.07054     20.95500         0.000000     -0.012073      0.012156
      1.91189      8.33444     20.95500        -0.000000      0.012073     -0.012156
      1.91189     11.65765     22.30370        -0.000000      0.022870     -0.021444
      0.00000      5.39375     22.30370         0.000000      0.034362     -0.000841
      0.00000      0.97754     24.34117         0.000000     -0.031038      0.031004
      1.91189      7.24144     24.34117         0.000000     -0.051943      0.019848
      1.91189     10.56370     25.67298         0.000000      0.013038      0.024195
      0.00000      4.29981     25.67298         0.000000     -0.035790      0.108337
      1.91189      1.39422     27.04877        -0.000000      0.141048      0.086637
      0.00000      7.65812     27.04877        -0.000000      0.161289     -0.306017
      0.00000      3.22047     29.27521         0.000000     -0.027799      0.039497
      1.91189      9.48971     29.08022         0.000000     -0.007851      0.010777
      1.91189      0.19509     30.25639         0.000000      0.048270      0.046648
      0.00000      6.60152     30.13880        -0.000000      0.027274      0.039452
 -----------------------------------------------------------------------------------
    total drift:                                0.000000      0.000057      0.000003
```

The slab's point 2, which is its lowest:

```
       N       E                     dE             d eps       ncg     rms          rms(c)
DAV:   1    -0.693055378317E+03   -0.69306E+03   -0.51232E+02 11025   0.261E+01    0.482E+00
DAV:   2    -0.694894207884E+03   -0.18388E+01   -0.12360E+01 10260   0.496E+00    0.348E+00
DAV:   3    -0.694917229555E+03   -0.23022E-01   -0.81585E-01 15315   0.117E+00    0.293E+00
DAV:   4    -0.694901228643E+03    0.16001E-01   -0.20548E-01 12465   0.597E-01    0.185E+00
DAV:   5    -0.694903123103E+03   -0.18945E-02   -0.45217E-02 11640   0.284E-01    0.142E+00
DAV:   6    -0.694905374615E+03   -0.22515E-02   -0.27183E-02 12810   0.259E-01    0.814E-01
DAV:   7    -0.694906862079E+03   -0.14875E-02   -0.75694E-03 12360   0.126E-01    0.580E-01
DAV:   8    -0.694910295065E+03   -0.34330E-02   -0.37355E-03 12795   0.117E-01    0.365E-01
DAV:   9    -0.694912517073E+03   -0.22220E-02   -0.34771E-03 12570   0.101E-01    0.308E-01
DAV:  10    -0.694912709517E+03   -0.19244E-03   -0.41469E-04 14250   0.275E-02    0.163E-01
DAV:  11    -0.694912863840E+03   -0.15432E-03   -0.16186E-04  9750   0.213E-02    0.761E-02
DAV:  12    -0.694912949287E+03   -0.85447E-04   -0.90659E-05 10425   0.151E-02    0.359E-02
DAV:  13    -0.694912971025E+03   -0.21738E-04   -0.94766E-06  8745   0.550E-03    0.308E-02
DAV:  14    -0.694913005344E+03   -0.34319E-04   -0.12301E-05  8070   0.505E-03    0.122E-02
DAV:  15    -0.694913030532E+03   -0.25188E-04   -0.75161E-06  8190   0.386E-03    0.391E-03
DAV:  16    -0.694913043551E+03   -0.13019E-04   -0.26568E-06  7575   0.232E-03    0.314E-03
DAV:  17    -0.694913068448E+03   -0.24897E-04   -0.67540E-06  7830   0.293E-03    0.204E-03
DAV:  18    -0.694913079299E+03   -0.10850E-04   -0.16516E-06  7560   0.176E-03
   1 F= -.69491308E+03 E0= -.69481563E+03  d E =-.194893E+00

  FREE ENERGIE OF THE ION-ELECTRON SYSTEM (eV)
  ---------------------------------------------------
  free  energy   TOTEN  =      -694.91307930 eV

  energy  without entropy=     -694.71818663  energy(sigma->0) =     -694.81563296

 POSITION                                       TOTAL-FORCE (eV/Angst)
 -----------------------------------------------------------------------------------
      0.00000      4.99738     13.90986        -0.000000      0.235458      0.051398
      1.91189     11.26128     13.90986         0.000000     -0.007451      0.124500
      1.91189      0.95569     18.59842         0.000000      0.003380     -0.002437
      0.00000      7.21959     18.59842         0.000000     -0.002956     -0.017559
      1.91189      3.18539     23.31158        -0.000000      0.002956      0.017559
      0.00000      9.44929     23.31158         0.000000     -0.003380      0.002437
      0.00000     11.67150     28.00014         0.000000      0.007451     -0.124500
      1.91189      5.40760     28.00014         0.000000     -0.235458     -0.051398
      1.91189      9.52792      8.23971         0.000000      0.015605     -0.009094
      1.91189      0.75844      9.54649        -0.000000      0.002107     -0.022040
      0.00000      6.08851      9.42920        -0.000000     -0.005558     -0.005153
      0.00000      9.64654     32.36351         0.000000     -0.002107      0.022040
      1.91189      4.31647     32.48080         0.000000      0.005558      0.005153
      0.00000      0.87706     33.67029        -0.000000     -0.015605      0.009094
      1.91189      3.81002     11.74794        -0.000000     -0.002624     -0.033767
      0.00000     10.18846     11.61169        -0.000000     -0.009712     -0.055270
      0.00000      0.90905     12.78528         0.000000     -0.002165      0.001797
      1.91189      7.18349     12.64024        -0.000000      0.011371      0.013706
      1.91189      2.74686     14.86123         0.000000     -0.192520      0.206249
      0.00000      9.01076     14.86123        -0.000000     -0.127055     -0.138323
      0.00000     12.36907     16.23702         0.000000     -0.004397     -0.051816
      1.91189      6.10517     16.23702         0.000000      0.032483     -0.099967
      0.00000      3.16354     17.56882        -0.000000      0.054101     -0.014280
      1.91189      9.42744     17.56882         0.000000      0.035951     -0.033117
      0.00000     11.27512     19.60630         0.000000     -0.019085      0.029810
      1.91189      5.01122     19.60630         0.000000     -0.035473      0.000778
      0.00000      2.07054     20.95500         0.000000     -0.009643      0.010622
      1.91189      8.33444     20.95500        -0.000000      0.009643     -0.010622
      1.91189     11.65765     22.30370        -0.000000      0.019085     -0.029810
      0.00000      5.39375     22.30370        -0.000000      0.035473     -0.000778
      0.00000      0.97754     24.34117        -0.000000     -0.035951      0.033117
      1.91189      7.24144     24.34117        -0.000000     -0.054101      0.014280
      1.91189     10.56370     25.67298        -0.000000      0.004397      0.051816
      0.00000      4.29981     25.67298        -0.000000     -0.032483      0.099967
      1.91189      1.39422     27.04877         0.000000      0.127055      0.138323
      0.00000      7.65812     27.04877         0.000000      0.192520     -0.206249
      0.00000      3.22149     29.26976         0.000000     -0.011371     -0.013706
      1.91189      9.49593     29.12472        -0.000000      0.002165     -0.001797
      1.91189      0.21652     30.29831        -0.000000      0.009712      0.055270
      0.00000      6.59495     30.16206         0.000000      0.002624      0.033767
 -----------------------------------------------------------------------------------
    total drift:                                0.000000      0.000064      0.000003
```

For each point the relaxation's driver returned the following. Its force is the largest on a free atom, after the crystal's are taken off.

| Point | Energy (eV) | Work added back (eV) | Largest force (eV/Å) | Surface energy (J/m²) | Expected further fall (J/m²) | Electronic cycles |
| --- | --- | --- | --- | --- | --- | --- |
| 1 | −694.7668 | −0.0145 | 0.146 | 0.5211 | 0.0061 | 20 |
| 2 | −694.8156 | −0.0066 | 0.025 | 0.5142 | 0.0001 | 18 |

At the lowest point, γ = (E_slab + W − N e_crystal)/2A = (−694.8156 + (−0.0066) − 40 × (−17.44743))/(2 × 47.90) = 0.03210 eV/Å², or 0.514 J/m². PET-MAD gave 0.505. The largest force on a held atom is 0.28 eV/Å. The relaxation ends here, since the forces on free atoms are under 0.04 eV/Å.

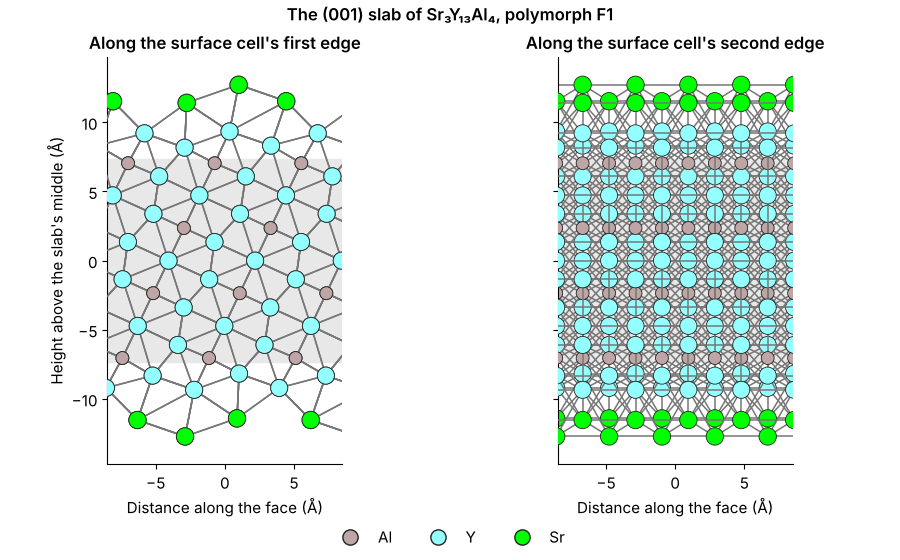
The (001) slab at its lowest point in DFT, seen edge on from two directions, with vacuum above and below. The grey band spans the atoms that were held where the crystal has them.

To test the thickness, the same cut is relaxed in PET-MAD with more repeats and a deeper skin of free atoms, in the cut's own symmetry. It returned:

| Atoms | Thickness (Å) | Energy (eV) | Crystal's energy per atom (eV) | γ (J/m²) |
| --- | --- | --- | --- | --- |
| 40 | 26.51 | −183.4959 | −4.662959 | 0.5054 |
| 80 | 53.02 | −370.1873 | −4.662959 | 0.4765 |
| 120 | 79.53 | −556.7129 | −4.662959 | 0.4753 |

Once relaxed it has Sr outermost. The atom that moved most is Sr 13, by 0.71 Å. The atoms are numbered in the order of VASP's output. In the table x and y lie in the face and z is the height above the slab's middle, all in Å. The move is from the atom's place in the crystal, and a positive outward move is away from the middle. Neighbours are counted out to the bonds' cutoffs.

| Atom | x | y | z | Move | Outward | Neighbours in the crystal, as cut and relaxed |
| --- | --- | --- | --- | --- | --- | --- |
| Al 1 | 0.000 | 4.997 | −7.045 | held |  | 8, 8, 8 |
| Al 2 | 1.912 | 11.261 | −7.045 | held |  | 8, 8, 8 |
| Al 3 | 1.912 | 0.956 | −2.357 | held |  | 8, 8, 8 |
| Al 4 | 0.000 | 7.220 | −2.357 | held |  | 8, 8, 8 |
| Al 5 | 1.912 | 3.185 | 2.357 | held |  | 8, 8, 8 |
| Al 6 | 0.000 | 9.449 | 2.357 | held |  | 8, 8, 8 |
| Al 7 | 0.000 | 11.671 | 7.045 | held |  | 8, 8, 8 |
| Al 8 | 1.912 | 5.408 | 7.045 | held |  | 8, 8, 8 |
| Sr 9 | 1.912 | 9.528 | −12.715 | 0.577 | −0.540 | 12, 7, 7 |
| Sr 10 | 1.912 | 0.758 | −11.409 | 0.306 | +0.137 | 12, 8, 8 |
| Sr 11 | 0.000 | 6.089 | −11.526 | 0.707 | +0.254 | 12, 9, 9 |
| Sr 12 | 0.000 | 9.647 | 11.409 | 0.306 | +0.137 | 12, 8, 8 |
| Sr 13 | 1.912 | 4.316 | 11.526 | 0.707 | +0.254 | 12, 9, 9 |
| Sr 14 | 0.000 | 0.877 | 12.715 | 0.577 | −0.540 | 12, 7, 7 |
| Y 15 | 1.912 | 3.810 | −9.207 | 0.146 | −0.132 | 13, 11, 11 |
| Y 16 | 0.000 | 10.188 | −9.343 | 0.053 | +0.004 | 13, 13, 13 |
| Y 17 | 0.000 | 0.909 | −8.170 | 0.042 | +0.037 | 12, 12, 12 |
| Y 18 | 1.912 | 7.183 | −8.315 | 0.183 | +0.182 | 12, 12, 12 |
| Y 19 | 1.912 | 2.747 | −6.094 | held |  | 12, 12, 12 |
| Y 20 | 0.000 | 9.011 | −6.094 | held |  | 12, 12, 12 |
| Y 21 | 0.000 | 12.369 | −4.718 | held |  | 14, 14, 14 |
| Y 22 | 1.912 | 6.105 | −4.718 | held |  | 14, 14, 14 |
| Y 23 | 0.000 | 3.164 | −3.386 | held |  | 12, 12, 12 |
| Y 24 | 1.912 | 9.427 | −3.386 | held |  | 12, 12, 12 |
| Y 25 | 0.000 | 11.275 | −1.349 | held |  | 12, 12, 12 |
| Y 26 | 1.912 | 5.011 | −1.349 | held |  | 12, 12, 12 |
| Y 27 | 0.000 | 2.071 | 0.000 | held |  | 14, 14, 14 |
| Y 28 | 1.912 | 8.334 | 0.000 | held |  | 14, 14, 14 |
| Y 29 | 1.912 | 11.658 | 1.349 | held |  | 12, 12, 12 |
| Y 30 | 0.000 | 5.394 | 1.349 | held |  | 12, 12, 12 |
| Y 31 | 0.000 | 0.978 | 3.386 | held |  | 12, 12, 12 |
| Y 32 | 1.912 | 7.241 | 3.386 | held |  | 12, 12, 12 |
| Y 33 | 1.912 | 10.564 | 4.718 | held |  | 14, 14, 14 |
| Y 34 | 0.000 | 4.300 | 4.718 | held |  | 14, 14, 14 |
| Y 35 | 1.912 | 1.394 | 6.094 | held |  | 12, 12, 12 |
| Y 36 | 0.000 | 7.658 | 6.094 | held |  | 12, 12, 12 |
| Y 37 | 0.000 | 3.221 | 8.315 | 0.183 | +0.182 | 12, 12, 12 |
| Y 38 | 1.912 | 9.496 | 8.170 | 0.042 | +0.037 | 12, 12, 12 |
| Y 39 | 1.912 | 0.217 | 9.343 | 0.053 | +0.004 | 13, 13, 13 |
| Y 40 | 0.000 | 6.595 | 9.207 | 0.146 | −0.132 | 13, 11, 11 |

These are the cut slab's bonds that have an atom within 2 Å of the outermost ones, with the same pairs of atoms after relaxing.

| Bond | Count | Mean and range as cut (Å) | Relaxed (Å) |
| --- | --- | --- | --- |
| Sr–Sr | 12 | 3.904 (3.82 to 4.06) | 3.945 (3.82 to 4.11) |
| Sr–Y | 24 | 3.933 (3.70 to 4.38) | 3.958 (3.76 to 4.64) |

The surface stress f is the face's pull on the crystal along it. VASP printed these stresses for the slab's lowest point and then for the crystal, where a negative one is tension. x and y are those of the coordinates above, in which the surface cell's edges are (3.824, 0.000) and (0.000, 12.528) Å.

```
  Direction    XX          YY          ZZ          XY          YZ          ZX
  in kB      -2.35907    -4.29405     0.41204     0.00000    -0.22617     0.00000

  Direction    XX          YY          ZZ          XY          YZ          ZX
  in kB      -2.66902     0.93462     2.02415     0.00000     0.06110     0.00000
```

With the slab's cell of 2007.6 Å³, and the 1269.9 Å³ that its atoms fill in the crystal, f = −0.01 (σ_slab V_slab − σ_crystal V_crystal)/2A in N/m. So f_xx = −0.01 × (−2.359 × 2007.6 − (−2.669) × 1269.9)/(2 × 47.90) = 0.14 N/m, and likewise f_yy = 1.02 and f_xy = 0.00. Its principal values are 0.14 and 1.02 N/m. A positive value means that the face would shrink, and each is the mean of the slab's two sides.

At point 1, one step from the lowest, the slab's stress was:

```
  Direction    XX          YY          ZZ          XY          YZ          ZX
  in kB      -1.43394    -3.63645     2.61324     0.00000     0.10046     0.00000
```

That step changes a principal value by at most 0.19 N/m.

The error bar of this face's principal stresses, in N/m, is 0.194 for the last step. It leaves out the mesh, the thickness and the held atoms.

By Tersoff and Hamann's rule, an STM's current follows the density of the states between the Fermi level and the bias, at the tip. The tip is set to follow the density that those states have on average 2.5 Å above the outermost atom, or 8 times their largest near 5 Å if that is more. From VASP's partial densities the program returned:

| States | Window on the slab's zero (eV) | Levels in it | Density followed (e/Å³) | Lowest and highest tip (Å) | Corrugation (Å) |
| --- | --- | --- | --- | --- | --- |
| filled | 0.80 to 1.30 | 230 | 1.01e−03 | 1.12 and 3.15 | 2.03 |
| empty | 1.30 to 1.80 | 208 | 2.57e−03 | −0.16 and 2.94 | at least 3.10 |

The tip is kept between −2.0 and 5 Å. An image that rests on few levels depends on the k-mesh.

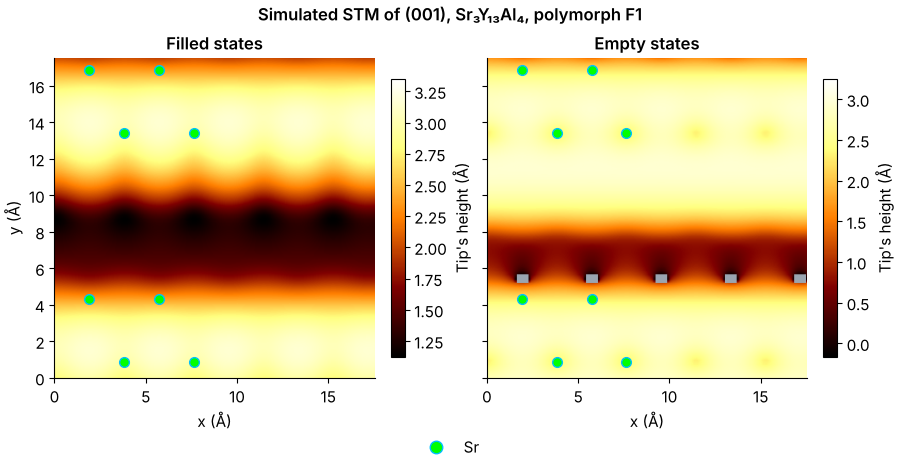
The (001) slab's upper side in a simulated constant-current STM, from its filled and empty states within 0.5 eV of the Fermi level. Heights are from the outermost atom, and the atoms within 1.2 Å of that are marked in the left half. In the grey areas the tip came within 1.5 Å of an atom, or within 0.15 Å of its lowest allowed height, before it reached that current, and gaps of under about 1 Å between such areas are grey too.

#### The (312) face

The slab has 80 atoms in 4 repeats of the crystal, and as cut is 8.6 Å thick between its outermost atoms, with 15.4 Å of vacuum. Its surface cell is 8.493 by 27.732 Å at 83.6°, with an area of 234.06 Å², and its k-mesh is 4×2×1. The cut breaks 36 Y–Y bonds, 8 Sr–Y bonds, 16 Al–Y bonds and 8 Sr–Sr bonds in each surface cell. For speed the projectors are applied in real space, here and in the crystal's run. A symmetry turns one side into the other, so the slab has no dipole. The 40 atoms nearest the middle are held.

The crystal itself is calculated first, in a cell with the same surface vectors and a 4×2×12 mesh, so that errors of the mesh cancel. VASP printed:

```
  FREE ENERGIE OF THE ION-ELECTRON SYSTEM (eV)
  ---------------------------------------------------
  free  energy   TOTEN  =      -349.00445885 eV

  energy  without entropy=     -348.90580155  energy(sigma->0) =     -348.95513020

 POSITION                                       TOTAL-FORCE (eV/Angst)
 -----------------------------------------------------------------------------------
      4.05778     10.17705      1.34484         0.000968     -0.001385      0.000529
      8.28453     15.06999      1.36801        -0.000968      0.001385     -0.000529
      4.01255     19.94064      1.37958         0.004507     -0.021165     -0.001720
     -0.16344      5.30640      1.33327        -0.004507      0.021165      0.001720
      2.72083     24.32963      1.39638        -0.002978      0.013463      0.000988
      7.72255     26.40261      1.35643         0.000000      0.000000     -0.000000
      1.12828      0.91741      1.31647         0.002978     -0.013463     -0.000988
      6.97726      9.16450      1.14147         0.031593     -0.027320      0.022315
      6.17115     12.62352      1.35643         0.000000      0.000000     -0.000000
      1.13792     11.16881      1.54196        -0.013474      0.014748     -0.008637
      2.71119     14.07823      1.17089         0.013474     -0.014748      0.008637
      1.90438     17.52118      1.38062         0.026859      0.000788      0.025790
      5.36504     16.08254      1.57138        -0.031593      0.027320     -0.022315
      6.96350     18.99547      1.22529         0.002000     -0.022218     -0.004405
      6.13374     22.32535      1.38106         0.011347      0.037367      0.021412
      1.10216     21.00641      1.60672        -0.020196      0.006423     -0.017400
      6.20856      2.92169      1.33179        -0.011347     -0.037367     -0.021412
      2.74695      4.24063      1.10614         0.020196     -0.006423      0.017400
      5.37880      6.25156      1.48756        -0.002000      0.022218      0.004405
      1.94472      7.72586      1.33223        -0.026859     -0.000788     -0.025790
 -----------------------------------------------------------------------------------
    total drift:                                0.019089      0.018257     -0.012542
```

Its 20 atoms have −348.9551 eV, or −17.44776 eV each, and its largest force is 0.047 eV/Å. Those leftover forces are taken off the slab's, and the work that they do is added back to its energy, so that only the face moves the atoms.

The slab's point 1:

```
       N       E                     dE             d eps       ncg     rms          rms(c)
DAV:   1    -0.137061291543E+04   -0.13706E+04   -0.33855E+01  6600   0.101E+01    0.758E+01
DAV:   2    -0.137617087893E+04   -0.55580E+01   -0.38985E+01  7575   0.832E+00    0.709E+01
DAV:   3    -0.136594935566E+04    0.10222E+02   -0.32276E+01  8130   0.599E+00    0.505E+01
DAV:   4    -0.136682820940E+04   -0.87885E+00   -0.10731E+01  7545   0.434E+00    0.276E+01
DAV:   5    -0.136588957751E+04    0.93863E+00   -0.10180E+01  7530   0.371E+00    0.121E+01
DAV:   6    -0.136542995291E+04    0.45962E+00   -0.25053E+00  6210   0.194E+00    0.604E+00
DAV:   7    -0.136544762763E+04   -0.17675E-01   -0.43685E-01  6780   0.794E-01    0.514E+00
DAV:   8    -0.136546055458E+04   -0.12927E-01   -0.11846E-01  7425   0.427E-01    0.341E+00
DAV:   9    -0.136547108264E+04   -0.10528E-01   -0.47766E-02  6555   0.313E-01    0.159E+00
DAV:  10    -0.136547352204E+04   -0.24394E-02   -0.19339E-02  6180   0.197E-01    0.937E-01
DAV:  11    -0.136547979475E+04   -0.62727E-02   -0.89515E-03  6330   0.131E-01    0.505E-01
DAV:  12    -0.136548687263E+04   -0.70779E-02   -0.52655E-03  6345   0.103E-01    0.322E-01
DAV:  13    -0.136549097044E+04   -0.40978E-02   -0.28827E-03  6375   0.759E-02    0.167E-01
DAV:  14    -0.136549497376E+04   -0.40033E-02   -0.23289E-03  5910   0.606E-02    0.946E-02
DAV:  15    -0.136549821540E+04   -0.32416E-02   -0.14144E-03  4875   0.464E-02    0.686E-02
DAV:  16    -0.136550288188E+04   -0.46665E-02   -0.31006E-03  5220   0.631E-02    0.528E-02
DAV:  17    -0.136550570897E+04   -0.28271E-02   -0.23253E-03  4905   0.559E-02    0.425E-02
DAV:  18    -0.136550862561E+04   -0.29166E-02   -0.24162E-03  4920   0.465E-02    0.353E-02
DAV:  19    -0.136551015238E+04   -0.15268E-02   -0.16951E-03  5205   0.358E-02    0.312E-02
DAV:  20    -0.136551073229E+04   -0.57991E-03   -0.45306E-04  4920   0.222E-02    0.208E-02
DAV:  21    -0.136551100838E+04   -0.27609E-03   -0.36567E-04  4830   0.181E-02    0.174E-02
DAV:  22    -0.136551153169E+04   -0.52331E-03   -0.14382E-04  4230   0.136E-02    0.123E-02
DAV:  23    -0.136551184555E+04   -0.31386E-03   -0.77127E-05  4515   0.850E-03    0.106E-02
DAV:  24    -0.136551224888E+04   -0.40333E-03   -0.10442E-04  4200   0.802E-03    0.735E-03
DAV:  25    -0.136551244228E+04   -0.19341E-03   -0.35752E-05  4545   0.479E-03    0.568E-03
DAV:  26    -0.136551258865E+04   -0.14637E-03   -0.20513E-05  3915   0.383E-03    0.331E-03
DAV:  27    -0.136551267318E+04   -0.84524E-04   -0.12515E-05  4200   0.314E-03    0.242E-03
DAV:  28    -0.136551274792E+04   -0.74744E-04   -0.15160E-05  3990   0.285E-03    0.159E-03
DAV:  29    -0.136551277002E+04   -0.22101E-04   -0.34607E-06  4035   0.180E-03
   1 F= -.13655128E+04 E0= -.13652625E+04  d E =-.500440E+00

  FREE ENERGIE OF THE ION-ELECTRON SYSTEM (eV)
  ---------------------------------------------------
  free  energy   TOTEN  =     -1365.51277002 eV

  energy  without entropy=    -1365.01232988  energy(sigma->0) =    -1365.26254995

 POSITION                                       TOTAL-FORCE (eV/Angst)
 -----------------------------------------------------------------------------------
      8.10514      5.41509      7.92757         0.197539      0.075834      0.057503
      3.99902     10.22667      7.97935         0.175487      0.098067     -0.039179
      8.30248     15.09402      8.00285         0.134776      0.085943     -0.027178
      4.15963     19.88003      7.98409         0.151457      0.091465     -0.028141
      5.74746      4.53602     10.63999        -0.066876      0.203932      0.393636
      1.47548      9.40667     10.65156        -0.109648     -0.000146      0.298853
      5.70223     14.29961     10.67472        -0.134910     -0.003084      0.252701
      9.92345     19.17026     10.68630        -0.074286     -0.199108      0.370246
      3.16516      3.76564     13.35284         0.071720      0.196600     -0.371353
      7.38638      8.63629     13.36441         0.132637     -0.002154     -0.254001
      3.11993     13.52923     13.38757         0.105709      0.002020     -0.295663
      7.34115     18.39988     13.39915         0.068306     -0.201661     -0.391929
      0.43578      3.05587     16.05504        -0.150491     -0.090014      0.028260
      4.78613      7.84188     16.03628        -0.133559     -0.082477      0.029988
      9.08958     12.70923     16.05979        -0.178256     -0.098930      0.036023
      4.98346     17.52081     16.11156        -0.205974     -0.082900     -0.056719
      0.90324      0.80203      7.65802        -0.028099     -0.100331     -0.022252
      7.73541     26.53132      7.69525        -0.001333      0.001759     -0.075632
      2.86589     24.19988      7.72934         0.011293      0.077605     -0.030573
      7.03917      0.14703     10.62318        -0.063662     -0.071780     -0.014323
      5.14026     25.63223     10.66314         0.054926      0.000309     -0.309764
      8.63173     23.55925     10.70310         0.158420      0.118154     -0.289482
      7.55968     26.93482     13.33604        -0.158051     -0.118047      0.289077
     11.05115     24.86185     13.37599        -0.054048      0.000046      0.309657
      6.04943     22.78888     13.41595         0.064168      0.072218      0.014642
      4.83232     26.29420     16.30979        -0.010842     -0.077322      0.030717
      8.45601     23.96276     16.34388         0.001853     -0.001378      0.075426
      3.69217     22.13387     16.38111         0.028603      0.100515      0.021938
      2.48067      4.10941      7.83910         0.064053      0.068098     -0.119168
      6.90023      8.92959      7.80162         0.053215      0.107978     -0.066558
      2.71477     13.88206      7.80920         0.016458      0.093482     -0.053299
      7.04988     18.85330      7.81901        -0.014792      0.108168     -0.033190
      6.10533      2.97036      8.10387        -0.096578     -0.152893     -0.207978
      1.87835      7.70162      8.08998        -0.097504     -0.049309     -0.162439
      6.14104     12.59130      8.11941        -0.069460     -0.046251     -0.128690
     10.41200     17.47611      8.14336        -0.075560     -0.083133     -0.104523
      6.11625     22.18733      8.20861         0.079055      0.067109     -0.111172
      5.16815      6.12377      8.10244        -0.041015      0.042722      0.108534
      9.52752     11.04151      8.15785         0.006480     -0.037353      0.078281
      5.33333     15.99234      8.19526        -0.023904     -0.045867      0.079048
      9.66933     20.85416      8.28315        -0.116218      0.078433     -0.018668
      8.65785      3.47025     10.41285        -0.006564     -0.215007     -0.115591
      4.39496      8.39412     10.44818         0.123461     -0.171435      0.016485
      8.62209     13.30785     10.47761         0.147616     -0.179615     -0.052801
      4.38120     18.22510     10.53201         0.138397     -0.115619      0.000669
      3.62626      2.15131     10.63851        -0.311278     -0.006340     -0.240318
      7.85562      6.95548     10.63895        -0.376624      0.186798      0.164739
      3.58885     11.85314     10.66314        -0.273552      0.148859      0.181268
      7.81528     16.75080     10.68733        -0.172379      0.111643      0.226393
      3.55144     21.55497     10.68778        -0.126468      0.076683     -0.021049
      2.79651      5.48119     10.79428         0.007883      0.099790      0.204458
      7.04882     10.39843     10.84867        -0.023935      0.005545     -0.038245
      2.78274     15.31216     10.87810        -0.007268     -0.028626     -0.037711
      7.01305     20.23603     10.91343         0.069141     -0.143955      0.086523
      6.07555      2.69987     13.12570        -0.068318      0.143897     -0.085600
      1.81267      7.62374     13.16103         0.007944      0.028352      0.037306
      6.03979     12.53747     13.19046         0.024375     -0.006408      0.038885
     10.29210     17.45472     13.24486        -0.006759     -0.099036     -0.205198
      1.04397      1.38093     13.35136         0.127067     -0.076498      0.019553
      5.27333      6.18510     13.35180         0.172645     -0.111201     -0.226386
      9.49975     11.08276     13.37599         0.272258     -0.148452     -0.181700
      5.23298     15.98042     13.40019         0.375616     -0.186939     -0.164467
      9.46234     20.78459     13.40063         0.311970      0.006292      0.239841
      8.70740      4.71081     13.50713        -0.137892      0.115811     -0.001359
      4.46652      9.62805     13.56152        -0.146179      0.180263      0.052303
      8.69364     14.54178     13.59095        -0.122804      0.170567     -0.018245
      4.43076     19.46565     13.62628         0.007072      0.214513      0.115529
      3.41927      2.08174     15.75598         0.117138     -0.078580      0.018897
      7.75528      6.94356     15.84388         0.024971      0.045645     -0.078581
      3.56108     11.89439     15.88128        -0.006233      0.037473     -0.078163
      7.92045     16.81213     15.93669         0.040999     -0.041117     -0.107250
      6.97236      0.74857     15.83052        -0.079790     -0.066997      0.110102
      2.67661      5.45979     15.89577         0.076533      0.083556      0.104379
      6.94757     10.34460     15.91972         0.069347      0.046806      0.129838
      2.71706     15.23428     15.94916         0.099770      0.049601      0.162630
      6.98328     19.96555     15.93526         0.097549      0.153423      0.208250
      6.03873      4.08260     16.22013         0.015489     -0.107132      0.032825
      1.88064      9.05384     16.22994        -0.016587     -0.093331      0.053314
      6.18838     14.00631     16.23751        -0.052136     -0.107059      0.066529
     10.60794     18.82649     16.20003        -0.063566     -0.068488      0.119294
 -----------------------------------------------------------------------------------
    total drift:                               -0.022848     -0.013243      0.002610
```

The slab's point 2, which is its lowest:

```
       N       E                     dE             d eps       ncg     rms          rms(c)
DAV:   1    -0.135541745591E+04   -0.13554E+04   -0.11759E+03  6030   0.498E+01    0.109E+01
DAV:   2    -0.136510390812E+04   -0.96865E+01   -0.86769E+01  5625   0.117E+01    0.578E+00
DAV:   3    -0.136567318296E+04   -0.56927E+00   -0.53638E+00  8910   0.213E+00    0.509E+00
DAV:   4    -0.136565946831E+04    0.13715E-01   -0.15655E-01  8415   0.448E-01    0.425E+00
DAV:   5    -0.136565882907E+04    0.63924E-03   -0.11444E-01  7155   0.513E-01    0.272E+00
DAV:   6    -0.136566933989E+04   -0.10511E-01   -0.13676E-01  7455   0.477E-01    0.151E+00
DAV:   7    -0.136568418882E+04   -0.14849E-01   -0.53756E-02  7845   0.298E-01    0.102E+00
DAV:   8    -0.136569321233E+04   -0.90235E-02   -0.15355E-02  7515   0.161E-01    0.572E-01
DAV:   9    -0.136569697533E+04   -0.37630E-02   -0.49283E-03  7335   0.101E-01    0.364E-01
DAV:  10    -0.136569866683E+04   -0.16915E-02   -0.17894E-03  6900   0.610E-02    0.243E-01
DAV:  11    -0.136569951768E+04   -0.85085E-03   -0.11740E-03  6555   0.505E-02    0.149E-01
DAV:  12    -0.136569976468E+04   -0.24700E-03   -0.52135E-04  6375   0.297E-02    0.944E-02
DAV:  13    -0.136569998263E+04   -0.21795E-03   -0.23451E-04  5490   0.195E-02    0.530E-02
DAV:  14    -0.136570014552E+04   -0.16289E-03   -0.11585E-04  5205   0.131E-02    0.317E-02
DAV:  15    -0.136570026161E+04   -0.11609E-03   -0.43158E-05  4710   0.832E-03    0.161E-02
DAV:  16    -0.136570034065E+04   -0.79042E-04   -0.13342E-05  4215   0.481E-03    0.102E-02
DAV:  17    -0.136570040133E+04   -0.60682E-04   -0.98177E-06  4215   0.334E-03    0.725E-03
DAV:  18    -0.136570049043E+04   -0.89091E-04   -0.95851E-06  4200   0.317E-03    0.442E-03
DAV:  19    -0.136570056624E+04   -0.75819E-04   -0.74855E-06  4155   0.256E-03    0.305E-03
DAV:  20    -0.136570065762E+04   -0.91373E-04   -0.91149E-06  4245   0.244E-03    0.201E-03
DAV:  21    -0.136570074316E+04   -0.85543E-04   -0.89952E-06  4275   0.224E-03    0.143E-03
DAV:  22    -0.136570081170E+04   -0.68535E-04   -0.67780E-06  4185   0.203E-03    0.105E-03
DAV:  23    -0.136570087973E+04   -0.68038E-04   -0.83898E-06  4170   0.201E-03    0.805E-04
DAV:  24    -0.136570095597E+04   -0.76239E-04   -0.13218E-05  4290   0.220E-03    0.707E-04
DAV:  25    -0.136570100635E+04   -0.50377E-04   -0.10103E-05  4245   0.196E-03    0.606E-04
DAV:  26    -0.136570103891E+04   -0.32557E-04   -0.77187E-06  4170   0.185E-03    0.500E-04
DAV:  27    -0.136570105514E+04   -0.16233E-04   -0.68127E-06  4110   0.173E-03
   1 F= -.13657011E+04 E0= -.13654622E+04  d E =-.477791E+00

  FREE ENERGIE OF THE ION-ELECTRON SYSTEM (eV)
  ---------------------------------------------------
  free  energy   TOTEN  =     -1365.70105514 eV

  energy  without entropy=    -1365.22326443  energy(sigma->0) =    -1365.46215979

 POSITION                                       TOTAL-FORCE (eV/Angst)
 -----------------------------------------------------------------------------------
      8.29980      5.43499      7.94214        -0.006695      0.020712     -0.022866
      4.19902     10.26534      7.94952        -0.011054     -0.032316      0.060328
      8.46384     15.13481      7.98196        -0.026252     -0.017531      0.057008
      4.24636     19.99359      7.99645        -0.008893     -0.027621      0.025546
      5.74746      4.53602     10.63999        -0.065183      0.118655      0.337934
      1.47548      9.40667     10.65156        -0.107866     -0.038708      0.228529
      5.70223     14.29961     10.67472        -0.114843     -0.052892      0.200194
      9.92345     19.17026     10.68630        -0.051639     -0.177943      0.287679
      3.16516      3.76564     13.35284         0.048518      0.175269     -0.288550
      7.38638      8.63629     13.36441         0.111973      0.047458     -0.201215
      3.11993     13.52923     13.38757         0.103328      0.040423     -0.225063
      7.34115     18.39988     13.39915         0.066028     -0.116513     -0.336011
      0.34905      2.94232     16.04269         0.010481      0.031859     -0.028673
      4.62476      7.80110     16.05717         0.026092      0.015608     -0.057583
      8.88958     12.67057     16.08961         0.014873      0.032438     -0.063593
      4.78881     17.50091     16.09699         0.010281     -0.019225      0.026408
      0.91635      0.82075      7.65088         0.014396      0.017895      0.002572
      7.74359     26.54709      7.62514        -0.002026      0.003169     -0.000116
      2.88858     24.24007      7.70219         0.007373      0.013353      0.003751
      7.03917      0.14703     10.62318        -0.074299     -0.065087     -0.099333
      5.14026     25.63223     10.66314         0.093257      0.031652     -0.352116
      8.63173     23.55925     10.70310         0.171076      0.167470     -0.289328
      7.55968     26.93482     13.33604        -0.171281     -0.167538      0.289170
     11.05115     24.86185     13.37599        -0.092946     -0.031467      0.352243
      6.04943     22.78888     13.41595         0.074229      0.065349      0.099888
      4.80964     26.25401     16.33694        -0.007210     -0.013271     -0.003756
      8.44783     23.94699     16.41399         0.002249     -0.003042      0.000112
      3.67906     22.11515     16.38826        -0.014319     -0.017603     -0.002685
      2.61994      4.17259      7.77261         0.001068     -0.037188      0.034564
      7.04493      9.06345      7.74991        -0.007700     -0.053286      0.015910
      2.82401     13.99380      7.76896         0.007222     -0.023685      0.007535
      7.09009     18.94311      7.79516        -0.004698     -0.040570     -0.009835
      6.12093      2.99357      8.05630         0.019931     -0.023341     -0.002401
      1.93032      7.73868      8.03711        -0.004689     -0.004366     -0.000477
      6.20190     12.62846      8.06626         0.001948      0.007745      0.013153
     10.44495     17.51545      8.09254         0.001278      0.022333      0.026835
      6.20858     22.26451      8.13732        -0.008363      0.035122      0.040746
      5.31664      6.20590      8.15012        -0.038887      0.003764     -0.012107
      9.68908     11.09648      8.19544        -0.034844      0.027775     -0.044100
      5.45409     16.01766      8.23176        -0.048467      0.032884     -0.062425
      9.68630     20.90743      8.30469         0.012753      0.008968     -0.033268
      8.65785      3.47025     10.41285         0.010352     -0.178290     -0.206282
      4.39496      8.39412     10.44818         0.070255     -0.036120     -0.008159
      8.62209     13.30785     10.47761         0.108363     -0.099243     -0.096227
      4.38120     18.22510     10.53201         0.089066     -0.065163     -0.079318
      3.62626      2.15131     10.63851        -0.265617     -0.008134     -0.287964
      7.85562      6.95548     10.63895        -0.257960      0.147175      0.185582
      3.58885     11.85314     10.66314        -0.092141      0.111270      0.161612
      7.81528     16.75080     10.68733        -0.037735      0.103401      0.221475
      3.55144     21.55497     10.68778        -0.003715      0.151327     -0.025423
      2.79651      5.48119     10.79428        -0.032043      0.108175      0.048140
      7.04882     10.39843     10.84867        -0.067896      0.035102     -0.109864
      2.78274     15.31216     10.87810        -0.075026      0.026841     -0.102131
      7.01305     20.23603     10.91343        -0.002434     -0.048698     -0.000583
      6.07555      2.69987     13.12570         0.002672      0.048465      0.001749
      1.81267      7.62374     13.16103         0.075117     -0.027284      0.101944
      6.03979     12.53747     13.19046         0.067755     -0.036122      0.110723
     10.29210     17.45472     13.24486         0.032587     -0.107610     -0.048651
      1.04397      1.38093     13.35136         0.003747     -0.151303      0.024173
      5.27333      6.18510     13.35180         0.037412     -0.103141     -0.221232
      9.49975     11.08276     13.37599         0.090274     -0.111034     -0.161817
      5.23298     15.98042     13.40019         0.256386     -0.147494     -0.185091
      9.46234     20.78459     13.40063         0.265721      0.007932      0.287713
      8.70740      4.71081     13.50713        -0.089141      0.065187      0.078856
      4.46652      9.62805     13.56152        -0.107506      0.099708      0.095981
      8.69364     14.54178     13.59095        -0.070186      0.035074      0.006640
      4.43076     19.46565     13.62628        -0.010428      0.177651      0.206443
      3.40231      2.02847     15.73445        -0.012678     -0.008296      0.033549
      7.63451      6.91824     15.80737         0.047975     -0.032421      0.062978
      3.39952     11.83942     15.84369         0.034853     -0.027943      0.045038
      7.77196     16.73000     15.88902         0.040097     -0.003941      0.011594
      6.88003      0.67139     15.90181         0.009110     -0.035437     -0.040517
      2.64365      5.42045     15.94660        -0.001132     -0.021525     -0.025917
      6.88670     10.30744     15.97287        -0.000996     -0.008264     -0.013374
      2.66509     15.19722     16.00203         0.005050      0.004099      0.000641
      6.96768     19.94233     15.98284        -0.020313      0.024338      0.002365
      5.99851      3.99279     16.24397         0.005134      0.040710      0.009853
      1.77140      8.94210     16.27018        -0.008289      0.023980     -0.008258
      6.04367     13.87245     16.28922         0.008207      0.053288     -0.016031
     10.46867     18.76331     16.26652        -0.001095      0.037034     -0.034811
 -----------------------------------------------------------------------------------
    total drift:                                0.000317     -0.006377     -0.006362
```

For each point the relaxation's driver returned the following. Its force is the largest on a free atom, after the crystal's are taken off.

| Point | Energy (eV) | Work added back (eV) | Largest force (eV/Å) | Surface energy (J/m²) | Expected further fall (J/m²) | Electronic cycles |
| --- | --- | --- | --- | --- | --- | --- |
| 1 | −1365.2625 | 0.0044 | 0.242 | 1.0460 | 0.0087 | 29 |
| 2 | −1365.4622 | −0.0064 | 0.072 | 1.0388 | 0.0007 | 27 |

At the lowest point, γ = (E_slab + W − N e_crystal)/2A = (−1365.4622 + (−0.0064) − 80 × (−17.44776))/(2 × 234.06) = 0.06484 eV/Å², or 1.039 J/m². PET-MAD gave 1.063. The largest force on a held atom is 0.39 eV/Å. The relaxation ends here, since a further step is expected to gain under 0.004 J/m².

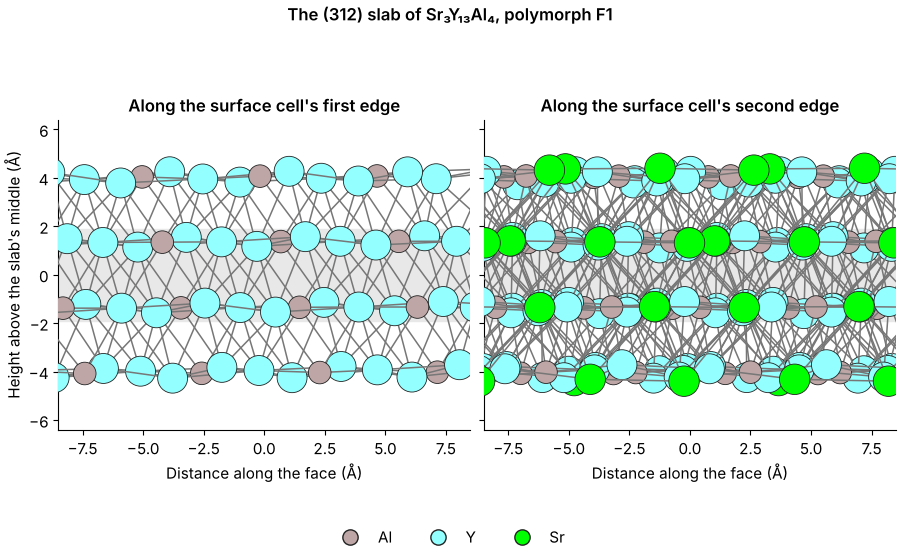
The (312) slab at its lowest point in DFT, seen edge on from two directions, with vacuum above and below. The grey band spans the atoms that were held where the crystal has them.

To test the thickness, the same cut is relaxed in PET-MAD with more repeats and a deeper skin of free atoms, in the cut's own symmetry. It returned:

| Atoms | Thickness (Å) | Energy (eV) | Crystal's energy per atom (eV) | γ (J/m²) |
| --- | --- | --- | --- | --- |
| 80 | 8.64 | −342.0636 | −4.664009 | 1.0630 |
| 100 | 11.35 | −435.3351 | −4.664009 | 1.0633 |

Once relaxed it has Sr, Y and Al outermost. The atom that moved most is Sr 18, by 0.36 Å. The atoms are numbered in the order of VASP's output. In the table x and y lie in the face and z is the height above the slab's middle, all in Å. The move is from the atom's place in the crystal, and a positive outward move is away from the middle. Neighbours are counted out to the bonds' cutoffs.

| Atom | x | y | z | Move | Outward | Neighbours in the crystal, as cut and relaxed |
| --- | --- | --- | --- | --- | --- | --- |
| Al 1 | 8.300 | 5.435 | −4.077 | 0.133 | −0.015 | 8, 6, 6 |
| Al 2 | 4.199 | 10.265 | −4.070 | 0.167 | −0.011 | 8, 6, 6 |
| Al 3 | 8.464 | 15.135 | −4.038 | 0.192 | −0.020 | 8, 6, 6 |
| Al 4 | 4.246 | 19.994 | −4.023 | 0.241 | −0.023 | 8, 6, 6 |
| Al 5 | 5.747 | 4.536 | −1.380 | held |  | 8, 8, 8 |
| Al 6 | 1.475 | 9.407 | −1.368 | held |  | 8, 8, 8 |
| Al 7 | 5.702 | 14.300 | −1.345 | held |  | 8, 8, 8 |
| Al 8 | 9.923 | 19.170 | −1.333 | held |  | 8, 8, 8 |
| Al 9 | 3.165 | 3.766 | 1.333 | held |  | 8, 8, 8 |
| Al 10 | 7.386 | 8.636 | 1.345 | held |  | 8, 8, 8 |
| Al 11 | 3.120 | 13.529 | 1.368 | held |  | 8, 8, 8 |
| Al 12 | 7.341 | 18.400 | 1.380 | held |  | 8, 8, 8 |
| Al 13 | 0.349 | 2.942 | 4.023 | 0.241 | −0.023 | 8, 6, 6 |
| Al 14 | 4.625 | 7.801 | 4.038 | 0.192 | −0.020 | 8, 6, 6 |
| Al 15 | 8.890 | 12.671 | 4.070 | 0.167 | −0.011 | 8, 6, 6 |
| Al 16 | 4.789 | 17.501 | 4.077 | 0.133 | −0.015 | 8, 6, 6 |
| Sr 17 | 0.916 | 0.821 | −4.369 | 0.349 | +0.259 | 12, 8, 8 |
| Sr 18 | 7.744 | 26.547 | −4.394 | 0.356 | +0.325 | 12, 8, 8 |
| Sr 19 | 11.382 | 24.240 | −4.317 | 0.345 | +0.288 | 12, 8, 8 |
| Sr 20 | 7.039 | 0.147 | −1.396 | held |  | 12, 12, 12 |
| Sr 21 | 5.140 | 25.632 | −1.356 | held |  | 12, 12, 12 |
| Sr 22 | 8.632 | 23.559 | −1.316 | held |  | 12, 12, 12 |
| Sr 23 | 7.560 | 26.935 | 1.316 | held |  | 12, 12, 12 |
| Sr 24 | 11.051 | 24.862 | 1.356 | held |  | 12, 12, 12 |
| Sr 25 | 6.049 | 22.789 | 1.396 | held |  | 12, 12, 12 |
| Sr 26 | 4.810 | 26.254 | 4.317 | 0.345 | +0.288 | 12, 8, 8 |
| Sr 27 | 8.448 | 23.947 | 4.394 | 0.356 | +0.325 | 12, 8, 8 |
| Sr 28 | 3.679 | 22.115 | 4.369 | 0.349 | +0.259 | 12, 8, 8 |
| Y 29 | 2.620 | 4.173 | −4.247 | 0.161 | −0.073 | 12, 8, 8 |
| Y 30 | 7.045 | 9.063 | −4.270 | 0.122 | −0.015 | 12, 8, 8 |
| Y 31 | 2.824 | 13.994 | −4.251 | 0.141 | −0.004 | 12, 8, 8 |
| Y 32 | 7.090 | 18.943 | −4.224 | 0.139 | +0.024 | 12, 8, 8 |
| Y 33 | 6.121 | 2.994 | −3.963 | 0.173 | −0.131 | 13, 9, 9 |
| Y 34 | 1.930 | 7.739 | −3.982 | 0.113 | −0.111 | 14, 10, 10 |
| Y 35 | 6.202 | 12.628 | −3.953 | 0.120 | −0.116 | 14, 10, 10 |
| Y 36 | 10.445 | 17.515 | −3.927 | 0.127 | −0.118 | 14, 10, 10 |
| Y 37 | 6.209 | 22.265 | −3.882 | 0.189 | −0.162 | 13, 9, 9 |
| Y 38 | 5.317 | 6.206 | −3.869 | 0.103 | −0.069 | 12, 9, 9 |
| Y 39 | 9.689 | 11.096 | −3.824 | 0.110 | −0.060 | 12, 9, 9 |
| Y 40 | 5.454 | 16.018 | −3.788 | 0.129 | −0.067 | 12, 9, 9 |
| Y 41 | 9.686 | 20.907 | −3.715 | 0.170 | −0.104 | 12, 9, 9 |
| Y 42 | 8.658 | 3.470 | −1.607 | held |  | 12, 12, 12 |
| Y 43 | 4.395 | 8.394 | −1.571 | held |  | 12, 12, 12 |
| Y 44 | 8.622 | 13.308 | −1.542 | held |  | 12, 12, 12 |
| Y 45 | 4.381 | 18.225 | −1.488 | held |  | 12, 12, 12 |
| Y 46 | 3.626 | 2.151 | −1.381 | held |  | 13, 13, 13 |
| Y 47 | 7.856 | 6.955 | −1.381 | held |  | 14, 14, 14 |
| Y 48 | 3.589 | 11.853 | −1.356 | held |  | 14, 14, 14 |
| Y 49 | 7.815 | 16.751 | −1.332 | held |  | 14, 14, 14 |
| Y 50 | 3.551 | 21.555 | −1.332 | held |  | 13, 13, 13 |
| Y 51 | 2.797 | 5.481 | −1.225 | held |  | 12, 12, 12 |
| Y 52 | 7.049 | 10.398 | −1.171 | held |  | 12, 12, 12 |
| Y 53 | 2.783 | 15.312 | −1.141 | held |  | 12, 12, 12 |
| Y 54 | 7.013 | 20.236 | −1.106 | held |  | 12, 12, 12 |
| Y 55 | 6.076 | 2.700 | 1.106 | held |  | 12, 12, 12 |
| Y 56 | 1.813 | 7.624 | 1.141 | held |  | 12, 12, 12 |
| Y 57 | 6.040 | 12.537 | 1.171 | held |  | 12, 12, 12 |
| Y 58 | 10.292 | 17.455 | 1.225 | held |  | 12, 12, 12 |
| Y 59 | 1.044 | 1.381 | 1.332 | held |  | 13, 13, 13 |
| Y 60 | 5.273 | 6.185 | 1.332 | held |  | 14, 14, 14 |
| Y 61 | 9.500 | 11.083 | 1.356 | held |  | 14, 14, 14 |
| Y 62 | 5.233 | 15.980 | 1.381 | held |  | 14, 14, 14 |
| Y 63 | 9.462 | 20.785 | 1.381 | held |  | 13, 13, 13 |
| Y 64 | 8.707 | 4.711 | 1.488 | held |  | 12, 12, 12 |
| Y 65 | 4.467 | 9.628 | 1.542 | held |  | 12, 12, 12 |
| Y 66 | 8.694 | 14.542 | 1.571 | held |  | 12, 12, 12 |
| Y 67 | 4.431 | 19.466 | 1.607 | held |  | 12, 12, 12 |
| Y 68 | 3.402 | 2.028 | 3.715 | 0.170 | −0.104 | 12, 9, 9 |
| Y 69 | 7.635 | 6.918 | 3.788 | 0.129 | −0.067 | 12, 9, 9 |
| Y 70 | 3.400 | 11.839 | 3.824 | 0.110 | −0.060 | 12, 9, 9 |
| Y 71 | 7.772 | 16.730 | 3.869 | 0.103 | −0.069 | 12, 9, 9 |
| Y 72 | 6.880 | 0.671 | 3.882 | 0.189 | −0.162 | 13, 9, 9 |
| Y 73 | 2.644 | 5.420 | 3.927 | 0.127 | −0.118 | 14, 10, 10 |
| Y 74 | 6.887 | 10.307 | 3.953 | 0.120 | −0.116 | 14, 10, 10 |
| Y 75 | 2.665 | 15.197 | 3.982 | 0.113 | −0.111 | 14, 10, 10 |
| Y 76 | 6.968 | 19.942 | 3.963 | 0.173 | −0.131 | 13, 9, 9 |
| Y 77 | 5.999 | 3.993 | 4.224 | 0.139 | +0.024 | 12, 8, 8 |
| Y 78 | 1.771 | 8.942 | 4.251 | 0.141 | −0.004 | 12, 8, 8 |
| Y 79 | 6.044 | 13.872 | 4.270 | 0.122 | −0.015 | 12, 8, 8 |
| Y 80 | 10.469 | 18.763 | 4.247 | 0.161 | −0.073 | 12, 8, 8 |

These are the cut slab's bonds that have an atom within 2 Å of the outermost ones, with the same pairs of atoms after relaxing.

| Bond | Count | Mean and range as cut (Å) | Relaxed (Å) |
| --- | --- | --- | --- |
| Al–Y | 64 | 3.158 (3.09 to 3.24) | 3.133 (2.96 to 3.40) |
| Sr–Sr | 22 | 4.019 (3.82 to 4.41) | 4.194 (3.86 to 4.70) |
| Sr–Y | 28 | 3.996 (3.70 to 4.38) | 4.053 (3.73 to 4.58) |
| Y–Y | 118 | 3.614 (3.33 to 3.82) | 3.581 (3.30 to 3.92) |

The surface stress f is the face's pull on the crystal along it. VASP printed these stresses for the slab's lowest point and then for the crystal, where a negative one is tension. x and y are those of the coordinates above, in which the surface cell's edges are (8.493, 0.000) and (3.103, 27.558) Å.

```
  Direction    XX          YY          ZZ          XY          YZ          ZX
  in kB      -6.90269    -5.00012    -0.39356     1.58267     0.06609     0.82745

  Direction    XX          YY          ZZ          XY          YZ          ZX
  in kB      -0.79244     2.00048    -0.83501    -0.44690     0.92689     1.74758
```

With the slab's cell of 5626.5 Å³, and the 2539.8 Å³ that its atoms fill in the crystal, f = −0.01 (σ_slab V_slab − σ_crystal V_crystal)/2A in N/m. So f_xx = −0.01 × (−6.903 × 5626.5 − (−0.792) × 2539.8)/(2 × 234.06) = 0.79 N/m, and likewise f_yy = 0.71 and f_xy = −0.21. Its principal values are 0.53 and 0.97 N/m. A positive value means that the face would shrink, and each is the mean of the slab's two sides.

At point 1, one step from the lowest, the slab's stress was:

```
  Direction    XX          YY          ZZ          XY          YZ          ZX
  in kB      -6.25011    -4.29609     1.14869     1.58222    -0.95175    -0.00304
```

That step changes a principal value by at most 0.08 N/m.

The error bar of this face's principal stresses, in N/m, is 0.082 for the last step. It leaves out the mesh, the thickness and the held atoms.

By Tersoff and Hamann's rule, an STM's current follows the density of the states between the Fermi level and the bias, at the tip. The tip is set to follow the density that those states have on average 2.5 Å above the outermost atom, or 8 times their largest near 5 Å if that is more. From VASP's partial densities the program returned:

| States | Window on the slab's zero (eV) | Levels in it | Density followed (e/Å³) | Lowest and highest tip (Å) | Corrugation (Å) |
| --- | --- | --- | --- | --- | --- |
| filled | −0.53 to −0.03 | 133 | 1.24e−03 | 1.40 and 2.99 | at least 1.59 |
| empty | −0.03 to 0.47 | 150 | 2.54e−03 | 1.45 and 3.12 | 1.67 |

The tip is kept between −2.0 and 5 Å. An image that rests on few levels depends on the k-mesh.

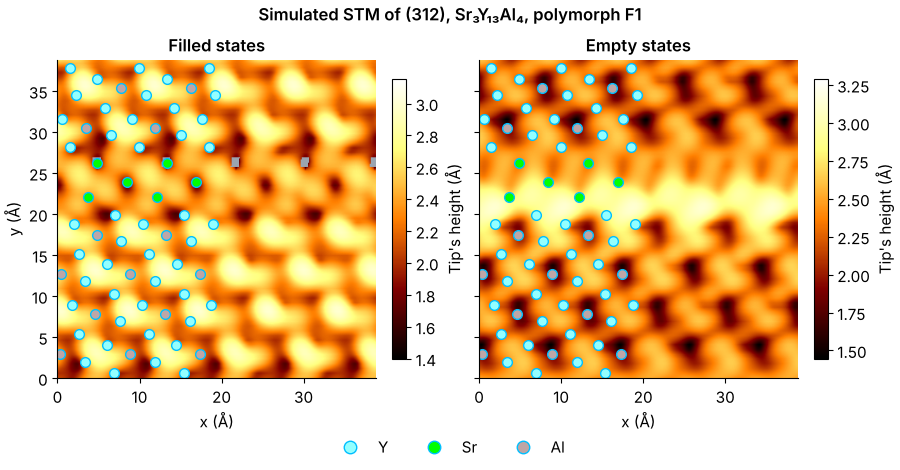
The (312) slab's upper side in a simulated constant-current STM, from its filled and empty states within 0.5 eV of the Fermi level. Heights are from the outermost atom, and the atoms within 1.2 Å of that are marked in the left half. In the grey areas the tip came within 1.5 Å of an atom, or within 0.15 Å of its lowest allowed height, before it reached that current, and gaps of under about 1 Å between such areas are grey too.

#### The (1 0 −1) face

The slab has 60 atoms in 3 repeats of the crystal, and as cut is 17.2 Å thick between its outermost atoms, with 15.4 Å of vacuum. Its surface cell is 3.824 by 28.240 Å at 90.0°, with an area of 107.98 Å², and its k-mesh is 9×2×1. The cut breaks 22 Y–Y bonds, 4 Al–Y bonds, 6 Sr–Sr bonds and 2 Sr–Y bonds in each surface cell. For speed the projectors are applied in real space, here and in the crystal's run. A symmetry turns one side into the other, so the slab has no dipole. The 20 atoms nearest the middle are held.

The crystal itself is calculated first, in a cell with the same surface vectors and a 9×2×6 mesh, so that errors of the mesh cancel. VASP printed:

```
  FREE ENERGIE OF THE ION-ELECTRON SYSTEM (eV)
  ---------------------------------------------------
  free  energy   TOTEN  =      -348.98549395 eV

  energy  without entropy=     -348.87586296  energy(sigma->0) =     -348.93067845

 POSITION                                       TOTAL-FORCE (eV/Angst)
 -----------------------------------------------------------------------------------
      3.82378     14.55771      1.11635         0.000000     -0.003166     -0.000204
      3.82378      9.36486      1.58518         0.000000      0.003166      0.000204
      3.82378      4.19769      2.05546        -0.000000      0.019173      0.010526
      3.82378     19.72488      0.64607        -0.000000     -0.019173     -0.010526
      1.91189     -1.32514      4.83488         0.000000     -0.009583     -0.010773
      3.82378     26.08127      1.35076         0.000000     -0.000000      0.000000
      3.82378     23.08901      3.74682         0.000000      0.009583      0.010773
      1.91189     14.76335      3.54377        -0.000000     -0.001493      0.060168
      1.91189     11.96129      1.35076         0.000000      0.000000     -0.000000
      3.82378     12.21393      4.57610        -0.000000     -0.020673     -0.036171
      1.91189      9.54995      4.00560        -0.000000      0.020673      0.036171
      1.91189      6.76406      1.81753        -0.000000     -0.033465      0.026822
      3.82378      7.00052      5.03793         0.000000      0.001493     -0.060168
      1.91189      4.31519      4.49597        -0.000000      0.018488      0.012602
      1.91189      1.65598      2.32125         0.000000     -0.046630      0.001639
      3.82378      1.77496      5.49990        -0.000000      0.000683     -0.024581
      1.91189     22.26660      0.38028         0.000000      0.046630     -0.001639
      1.91189     19.98892      3.08181        -0.000000     -0.000683      0.024581
      3.82378     17.44868      4.08573         0.000000     -0.018488     -0.012602
      1.91189     17.15851      0.88400        -0.000000      0.033465     -0.026822
 -----------------------------------------------------------------------------------
    total drift:                                0.006208     -0.002809      0.005505
```

Its 20 atoms have −348.9307 eV, or −17.44653 eV each, and its largest force is 0.060 eV/Å. Those leftover forces are taken off the slab's, and the work that they do is added back to its energy, so that only the face moves the atoms.

The slab's point 1:

```
       N       E                     dE             d eps       ncg     rms          rms(c)
DAV:   1    -0.103693310508E+04   -0.10369E+04   -0.31805E+01  8370   0.107E+01    0.629E+01
DAV:   2    -0.104520158330E+04   -0.82685E+01   -0.49966E+01  9525   0.912E+00    0.740E+01
DAV:   3    -0.103140001713E+04    0.13802E+02   -0.51231E+01  9960   0.660E+00    0.449E+01
DAV:   4    -0.103836345215E+04   -0.69634E+01   -0.29430E+01  9675   0.611E+00    0.434E+01
DAV:   5    -0.103327593379E+04    0.50875E+01   -0.37305E+01  9255   0.556E+00    0.202E+01
DAV:   6    -0.103209772653E+04    0.11782E+01   -0.15142E+01  9615   0.358E+00    0.907E+00
DAV:   7    -0.103189025803E+04    0.20747E+00   -0.22086E+00  8865   0.171E+00    0.563E+00
DAV:   8    -0.103189536651E+04   -0.51085E-02   -0.43354E-01  8955   0.764E-01    0.537E+00
DAV:   9    -0.103188437737E+04    0.10989E-01   -0.20230E-01  9075   0.546E-01    0.377E+00
DAV:  10    -0.103188080080E+04    0.35766E-02   -0.14028E-01  8460   0.440E-01    0.240E+00
DAV:  11    -0.103187828960E+04    0.25112E-02   -0.57497E-02  7920   0.302E-01    0.147E+00
DAV:  12    -0.103187753892E+04    0.75068E-03   -0.18372E-02  8790   0.184E-01    0.795E-01
DAV:  13    -0.103188079905E+04   -0.32601E-02   -0.46411E-03  8460   0.993E-02    0.523E-01
DAV:  14    -0.103188331633E+04   -0.25173E-02   -0.40950E-03  7740   0.885E-02    0.361E-01
DAV:  15    -0.103188631053E+04   -0.29942E-02   -0.33542E-03  7905   0.883E-02    0.177E-01
DAV:  16    -0.103188813842E+04   -0.18279E-02   -0.17616E-03  8475   0.614E-02    0.108E-01
DAV:  17    -0.103188848601E+04   -0.34759E-03   -0.43455E-04  6825   0.334E-02    0.851E-02
DAV:  18    -0.103189042637E+04   -0.19404E-02   -0.69450E-04  6000   0.359E-02    0.605E-02
DAV:  19    -0.103189139918E+04   -0.97281E-03   -0.46152E-04  5955   0.297E-02    0.497E-02
DAV:  20    -0.103189281114E+04   -0.14120E-02   -0.93174E-04  5910   0.403E-02    0.315E-02
DAV:  21    -0.103189460810E+04   -0.17970E-02   -0.16783E-03  6210   0.439E-02    0.295E-02
DAV:  22    -0.103189518040E+04   -0.57230E-03   -0.54731E-04  6435   0.264E-02    0.237E-02
DAV:  23    -0.103189573218E+04   -0.55179E-03   -0.61267E-04  5970   0.226E-02    0.188E-02
DAV:  24    -0.103189586102E+04   -0.12883E-03   -0.99641E-05  6195   0.119E-02    0.143E-02
DAV:  25    -0.103189601086E+04   -0.14985E-03   -0.13583E-04  5415   0.123E-02    0.119E-02
DAV:  26    -0.103189616043E+04   -0.14957E-03   -0.74699E-05  5430   0.924E-03    0.875E-03
DAV:  27    -0.103189626955E+04   -0.10912E-03   -0.42129E-05  5385   0.611E-03    0.708E-03
DAV:  28    -0.103189639239E+04   -0.12284E-03   -0.34840E-05  5175   0.516E-03    0.565E-03
DAV:  29    -0.103189651034E+04   -0.11795E-03   -0.23175E-05  5265   0.360E-03    0.387E-03
DAV:  30    -0.103189659259E+04   -0.82251E-04   -0.19239E-05  5160   0.307E-03    0.273E-03
DAV:  31    -0.103189664791E+04   -0.55315E-04   -0.12816E-05  5160   0.243E-03    0.244E-03
DAV:  32    -0.103189666851E+04   -0.20600E-04   -0.67093E-06  4950   0.169E-03    0.155E-03
DAV:  33    -0.103189667848E+04   -0.99691E-05   -0.96359E-06  5085   0.183E-03
   1 F= -.10318967E+04 E0= -.10317329E+04  d E =-.327567E+00

  FREE ENERGIE OF THE ION-ELECTRON SYSTEM (eV)
  ---------------------------------------------------
  free  energy   TOTEN  =     -1031.89667848 eV

  energy  without entropy=    -1031.56911160  energy(sigma->0) =    -1031.73289504

 POSITION                                       TOTAL-FORCE (eV/Angst)
 -----------------------------------------------------------------------------------
      1.91189     17.37932      9.89141        -0.000001      0.042196      0.058225
      1.91189     12.38929     10.28663        -0.000000     -0.042860     -0.255014
      1.91189      7.17476     10.69150        -0.000001     -0.099527     -0.036143
      1.91189      2.09900     11.16688        -0.000000      0.037687      0.166786
      0.00000     15.40748     15.61044        -0.000000      0.012517     -0.137222
      0.00000     10.24031     16.08072         0.000001     -0.008443      0.024367
      0.00000      5.04746     16.54956        -0.000001      0.014085     -0.022819
      0.00000     28.12027     17.01983         0.000000     -0.009421      0.136390
      1.91189     13.18877     21.46339         0.000000     -0.029940     -0.171380
      1.91189      8.11300     21.93877         0.000001      0.097448      0.037882
      1.91189      2.89848     22.34364         0.000000      0.044671      0.254855
      1.91189     26.14842     22.73887         0.000001     -0.045618     -0.059618
      1.91189     27.08722      8.03753         0.000012      0.000696     -0.063057
      1.91189     23.85244     10.20739         0.000001     -0.011738      0.006884
      1.91189     20.92449     12.75107        -0.000000      0.060494      0.030473
      0.00000     24.75613     13.91908        -0.000001     -0.019897     -0.192132
      0.00000     21.76387     16.31514         0.000000     -0.000673      0.000146
      0.00000     18.77161     18.71120         0.000001      0.019434      0.192169
      1.91189     22.60326     19.87920         0.000000     -0.061014     -0.030252
      1.91189     19.67530     22.42288        -0.000000      0.010854     -0.006604
      1.91189     16.44052     24.59275        -0.000012     -0.000680      0.063096
      1.91189      4.68209      7.86557        -0.000011      0.026914     -0.025244
      0.00000     11.64900      8.04323         0.000001      0.018550      0.073519
      0.00000      7.55721      8.32554        -0.000001     -0.054589     -0.034270
      0.00000      1.96919      8.83437        -0.000002     -0.010620     -0.221337
      0.00000     19.74573      9.56353        -0.000001     -0.008969     -0.215126
      0.00000     14.92499      9.95795        -0.000001      0.114071     -0.045758
      0.00000      9.79349     10.68361        -0.000001      0.062603      0.021756
      0.00000      4.65537     10.93326         0.000000      0.072677     -0.050852
      0.00000     27.79400     11.34364         0.000000     -0.145174     -0.051844
      0.00000     17.78512     12.31472        -0.000003     -0.072870      0.055693
      0.00000     12.60746     12.69301        -0.000004     -0.000022      0.075235
      0.00000      7.38482     13.13515        -0.000002      0.007456      0.036431
      1.91189     15.24833     13.13524         0.000003      0.034241      0.061512
      0.00000      2.15649     13.58017        -0.000002      0.100395      0.033084
      1.91189     10.05522     13.66030         0.000003     -0.020510      0.332824
      1.91189      4.84182     14.12213         0.000003     -0.026348      0.028579
      1.91189     27.85623     14.58410         0.000001     -0.014331     -0.064184
      1.91189     17.94919     15.34465        -0.000001     -0.062941      0.199581
      1.91189     12.84111     15.84837        -0.000000      0.024192      0.044411
      1.91189      7.64388     16.31514        -0.000000      0.000384      0.000126
      1.91189      2.44666     16.78190         0.000000     -0.024606     -0.044041
      1.91189     25.57855     17.28562         0.000001      0.063112     -0.198454
      1.91189     15.67151     18.04618        -0.000001      0.012759      0.063896
      1.91189     10.44595     18.50814        -0.000003      0.026187     -0.027896
      1.91189      5.23254     18.96998        -0.000003      0.020345     -0.332748
      0.00000     13.13128     19.05010         0.000002     -0.101836     -0.033293
      1.91189      0.03944     19.49504        -0.000004     -0.034517     -0.061082
      0.00000      7.90295     19.49512         0.000003     -0.008842     -0.036658
      0.00000      2.68031     19.93726         0.000004      0.001348     -0.075283
      0.00000     25.74262     20.31556         0.000003      0.073056     -0.054800
      0.00000     15.73374     21.28663        -0.000000      0.146162      0.051141
      0.00000     10.63239     21.69701        -0.000000     -0.073893      0.051590
      0.00000      5.49428     21.94667         0.000001     -0.062646     -0.020965
      0.00000      0.36277     22.67233         0.000001     -0.114961      0.044312
      0.00000     23.78202     23.06674         0.000001      0.007591      0.215215
      0.00000     13.31858     23.79591         0.000002      0.009412      0.222783
      0.00000      7.73055     24.30473         0.000001      0.051943      0.034806
      0.00000      3.63876     24.58705        -0.000001     -0.018621     -0.074631
      1.91189     10.60567     24.76470         0.000011     -0.027374      0.024939
 -----------------------------------------------------------------------------------
    total drift:                               -0.000001      0.013793     -0.007061
```

The slab's point 2, which is its lowest:

```
       N       E                     dE             d eps       ncg     rms          rms(c)
DAV:   1    -0.102832759680E+04   -0.10283E+04   -0.48733E+02  7200   0.349E+01    0.726E+00
DAV:   2    -0.103185317625E+04   -0.35256E+01   -0.24959E+01  6930   0.711E+00    0.380E+00
DAV:   3    -0.103199377995E+04   -0.14060E+00   -0.14501E+00 10920   0.136E+00    0.329E+00
DAV:   4    -0.103199216602E+04    0.16139E-02   -0.13824E-01  9075   0.428E-01    0.274E+00
DAV:   5    -0.103198368268E+04    0.84833E-02   -0.50197E-02  8790   0.286E-01    0.208E+00
DAV:   6    -0.103198533979E+04   -0.16571E-02   -0.64446E-02  9255   0.411E-01    0.139E+00
DAV:   7    -0.103198713602E+04   -0.17962E-02   -0.23796E-02  9195   0.232E-01    0.840E-01
DAV:   8    -0.103198941608E+04   -0.22801E-02   -0.90787E-03  9510   0.132E-01    0.598E-01
DAV:   9    -0.103199123142E+04   -0.18153E-02   -0.89795E-03  8925   0.113E-01    0.480E-01
DAV:  10    -0.103199082263E+04    0.40878E-03   -0.57091E-03  8265   0.787E-02    0.275E-01
DAV:  11    -0.103199108137E+04   -0.25874E-03   -0.13831E-03  8670   0.445E-02    0.208E-01
DAV:  12    -0.103199113085E+04   -0.49473E-04   -0.70426E-04  7785   0.310E-02    0.144E-01
DAV:  13    -0.103199126911E+04   -0.13826E-03   -0.32497E-04  7365   0.280E-02    0.895E-02
DAV:  14    -0.103199136878E+04   -0.99670E-04   -0.14539E-04  6900   0.184E-02    0.612E-02
DAV:  15    -0.103199145256E+04   -0.83785E-04   -0.83062E-05  6030   0.137E-02    0.380E-02
DAV:  16    -0.103199153695E+04   -0.84390E-04   -0.53054E-05  5595   0.103E-02    0.159E-02
DAV:  17    -0.103199158263E+04   -0.45680E-04   -0.12068E-05  5295   0.492E-03    0.128E-02
DAV:  18    -0.103199163447E+04   -0.51839E-04   -0.89553E-06  4800   0.356E-03    0.972E-03
DAV:  19    -0.103199169854E+04   -0.64066E-04   -0.96526E-06  5055   0.338E-03    0.668E-03
DAV:  20    -0.103199177162E+04   -0.73079E-04   -0.11124E-05  5100   0.321E-03    0.508E-03
DAV:  21    -0.103199186322E+04   -0.91609E-04   -0.13212E-05  5295   0.334E-03    0.466E-03
DAV:  22    -0.103199199130E+04   -0.12808E-03   -0.29435E-05  5715   0.387E-03    0.422E-03
DAV:  23    -0.103199207378E+04   -0.82479E-04   -0.16157E-05  5460   0.321E-03    0.294E-03
DAV:  24    -0.103199224211E+04   -0.16833E-03   -0.56471E-05  5730   0.491E-03    0.211E-03
DAV:  25    -0.103199230273E+04   -0.60619E-04   -0.68476E-06  5175   0.260E-03    0.171E-03
DAV:  26    -0.103199244809E+04   -0.14536E-03   -0.26199E-05  5475   0.402E-03    0.146E-03
DAV:  27    -0.103199253593E+04   -0.87844E-04   -0.96069E-06  5115   0.281E-03    0.119E-03
DAV:  28    -0.103199268795E+04   -0.15201E-03   -0.34611E-05  5475   0.418E-03    0.862E-04
DAV:  29    -0.103199275715E+04   -0.69208E-04   -0.11279E-05  5115   0.231E-03    0.592E-04
DAV:  30    -0.103199280739E+04   -0.50240E-04   -0.12545E-05  5340   0.208E-03    0.471E-04
DAV:  31    -0.103199282066E+04   -0.13263E-04   -0.12194E-06  4665   0.103E-03
   1 F= -.10319928E+04 E0= -.10318362E+04  d E =-.313186E+00

  FREE ENERGIE OF THE ION-ELECTRON SYSTEM (eV)
  ---------------------------------------------------
  free  energy   TOTEN  =     -1031.99282066 eV

  energy  without entropy=    -1031.67963467  energy(sigma->0) =    -1031.83622766

 POSITION                                       TOTAL-FORCE (eV/Angst)
 -----------------------------------------------------------------------------------
      1.91189     17.45426      9.90454        -0.000001      0.024857     -0.002509
      1.91189     12.43422     10.16095        -0.000002      0.001946      0.000934
      1.91189      7.17316     10.65515        -0.000001      0.022279      0.009991
      1.91189      2.10052     11.16126        -0.000000      0.009448     -0.042470
      0.00000     15.40748     15.61044         0.000000      0.028521     -0.084168
      0.00000     10.24031     16.08072         0.000000     -0.005789      0.044457
      0.00000      5.04746     16.54956        -0.000000      0.010990     -0.042756
      0.00000     28.12027     17.01983        -0.000000     -0.025866      0.083494
      1.91189     13.18725     21.46901         0.000000     -0.005528      0.036935
      1.91189      8.11461     21.97512        -0.000000     -0.027292     -0.009533
      1.91189      2.85354     22.46932         0.000001      0.008286     -0.002142
      1.91189     26.07348     22.72573         0.000000     -0.020028     -0.000009
      1.91189     27.09333      7.92811         0.000010      0.001572     -0.018796
      1.91189     23.88693     10.17135         0.000000     -0.010300     -0.008286
      1.91189     20.94517     12.68814         0.000001      0.024722      0.023031
      0.00000     24.75613     13.91908        -0.000001     -0.023135     -0.216582
      0.00000     21.76387     16.31514        -0.000000     -0.000894      0.000210
      0.00000     18.77161     18.71120        -0.000000      0.022234      0.216767
      1.91189     22.58257     19.94213        -0.000001     -0.025620     -0.022801
      1.91189     19.64081     22.45892        -0.000001      0.009677      0.008863
      1.91189     16.43441     24.70217        -0.000010     -0.002576      0.019040
      1.91189      4.70271      7.77376        -0.000011      0.003798      0.038514
      0.00000     11.64434      7.98245        -0.000000      0.010648      0.018972
      0.00000      7.55200      8.29445        -0.000001      0.011886     -0.055674
      0.00000      1.98673      8.74782        -0.000002     -0.038871      0.076518
      0.00000     19.75629      9.41735        -0.000001      0.006147     -0.009537
      0.00000     15.00373      9.94841        -0.000001      0.009470     -0.038725
      0.00000      9.81515     10.66159        -0.000001      0.026468     -0.024112
      0.00000      4.68458     10.86444         0.000000     -0.104313      0.041010
      0.00000     27.75951     11.29158         0.000000      0.019110     -0.031362
      0.00000     17.80254     12.31307        -0.000003     -0.016285     -0.000013
      0.00000     12.62376     12.64275        -0.000004      0.008498      0.023408
      0.00000      7.38156     13.10801        -0.000003      0.023557      0.041361
      1.91189     15.26958     13.14960         0.000003     -0.034934     -0.020175
      0.00000      2.15649     13.58017        -0.000003      0.079581     -0.073598
      1.91189     10.05522     13.66030         0.000003     -0.000090      0.296685
      1.91189      4.84182     14.12213         0.000003     -0.019936     -0.049955
      1.91189     27.85623     14.58410         0.000001     -0.018120     -0.100575
      1.91189     17.94919     15.34465        -0.000001     -0.006857      0.203382
      1.91189     12.84111     15.84837         0.000000      0.025966     -0.024908
      1.91189      7.64388     16.31514         0.000000      0.000187      0.000197
      1.91189      2.44666     16.78190         0.000000     -0.026816      0.025442
      1.91189     25.57855     17.28562         0.000001      0.006572     -0.202070
      1.91189     15.67151     18.04618        -0.000001      0.016172      0.100419
      1.91189     10.44595     18.50814        -0.000003      0.019327      0.050790
      1.91189      5.23254     18.96998        -0.000003     -0.000556     -0.296412
      0.00000     13.13128     19.05010         0.000002     -0.081482      0.073573
      1.91189      0.01818     19.48068        -0.000003      0.035837      0.020479
      0.00000      7.90621     19.52227         0.000003     -0.024770     -0.042261
      0.00000      2.66401     19.98752         0.000004     -0.009157     -0.023823
      0.00000     25.72520     20.31720         0.000004      0.016292      0.000230
      0.00000     15.76823     21.33869        -0.000001     -0.020407      0.032724
      0.00000     10.60318     21.76583        -0.000000      0.104493     -0.041083
      0.00000      5.47262     21.96868         0.000001     -0.028859      0.025272
      0.00000      0.28404     22.68187         0.000001     -0.011843      0.038448
      0.00000     23.77145     23.21292         0.000001     -0.006130      0.009820
      0.00000     13.30104     23.88245         0.000002      0.037516     -0.075513
      0.00000      7.73576     24.33582         0.000001     -0.013360      0.054487
      0.00000      3.64343     24.64782         0.000001     -0.011250     -0.018634
      1.91189     10.58505     24.85651         0.000010     -0.004993     -0.036971
 -----------------------------------------------------------------------------------
    total drift:                               -0.000001      0.026951     -0.011845
```

For each point the relaxation's driver returned the following. Its force is the largest on a free atom, after the crystal's are taken off.

| Point | Energy (eV) | Work added back (eV) | Largest force (eV/Å) | Surface energy (J/m²) | Expected further fall (J/m²) | Electronic cycles |
| --- | --- | --- | --- | --- | --- | --- |
| 1 | −1031.7329 | −0.0110 | 0.258 | 1.1164 | 0.0082 | 33 |
| 2 | −1031.8362 | −0.0115 | 0.107 | 1.1087 | 0.0009 | 31 |

At the lowest point, γ = (E_slab + W − N e_crystal)/2A = (−1031.8362 + (−0.0115) − 60 × (−17.44653))/(2 × 107.98) = 0.06920 eV/Å², or 1.109 J/m². PET-MAD gave 1.123. The largest force on a held atom is 0.30 eV/Å. The relaxation ends here, since a further step is expected to gain under 0.004 J/m².

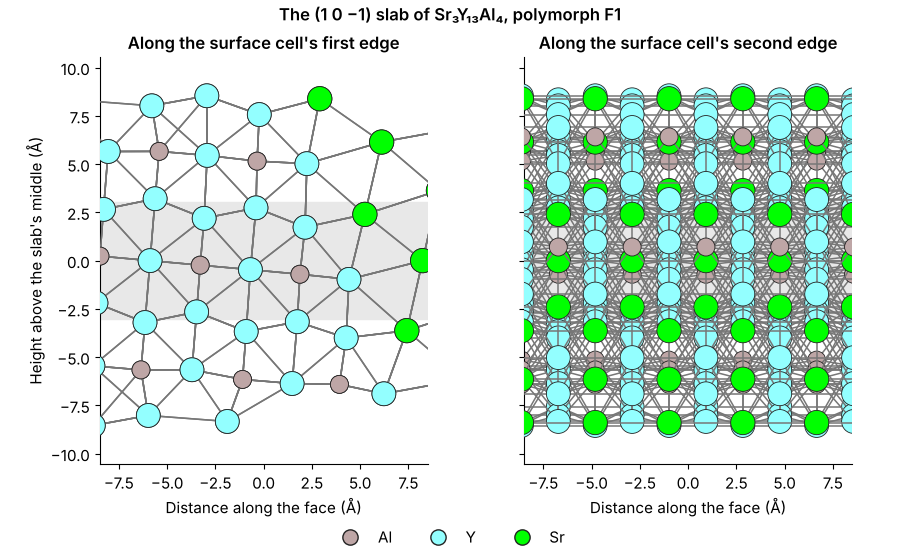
The (1 0 −1) slab at its lowest point in DFT, seen edge on from two directions, with vacuum above and below. The grey band spans the atoms that were held where the crystal has them.

To test the thickness, the same cut is relaxed in PET-MAD with more repeats and a deeper skin of free atoms, in the cut's own symmetry. It returned:

| Atoms | Thickness (Å) | Energy (eV) | Crystal's energy per atom (eV) | γ (J/m²) |
| --- | --- | --- | --- | --- |
| 60 | 17.23 | −264.6689 | −4.663548 | 1.1235 |
| 80 | 23.11 | −357.9972 | −4.663548 | 1.1192 |
| 100 | 28.99 | −451.3346 | −4.663548 | 1.1143 |

The last repeat changes γ about as much as the one before, or more, so this test hasn't settled. The freed atoms may be relaxing as they would in the crystal, and not because of the face.

Once relaxed it has Y and Sr outermost. The atom that moved most is Y 59, by 0.60 Å. The atoms are numbered in the order of VASP's output. In the table x and y lie in the face and z is the height above the slab's middle, all in Å. The move is from the atom's place in the crystal, and a positive outward move is away from the middle. Neighbours are counted out to the bonds' cutoffs.

| Atom | x | y | z | Move | Outward | Neighbours in the crystal, as cut and relaxed |
| --- | --- | --- | --- | --- | --- | --- |
| Al 1 | 1.912 | 17.454 | −6.411 | 0.207 | −0.174 | 8, 6, 6 |
| Al 2 | 1.912 | 12.434 | −6.154 | 0.053 | +0.040 | 8, 8, 8 |
| Al 3 | 1.912 | 7.173 | −5.660 | 0.036 | +0.014 | 8, 8, 9 |
| Al 4 | 1.912 | 2.101 | −5.154 | 0.065 | −0.022 | 8, 8, 8 |
| Al 5 | 0.000 | 15.407 | −0.705 | held |  | 8, 8, 8 |
| Al 6 | 0.000 | 10.240 | −0.234 | held |  | 8, 8, 8 |
| Al 7 | 0.000 | 5.047 | 0.234 | held |  | 8, 8, 8 |
| Al 8 | 0.000 | 28.120 | 0.705 | held |  | 8, 8, 8 |
| Al 9 | 1.912 | 13.187 | 5.154 | 0.065 | −0.022 | 8, 8, 8 |
| Al 10 | 1.912 | 8.115 | 5.660 | 0.036 | +0.014 | 8, 8, 9 |
| Al 11 | 1.912 | 2.854 | 6.154 | 0.053 | +0.040 | 8, 8, 8 |
| Al 12 | 1.912 | 26.073 | 6.411 | 0.207 | −0.174 | 8, 6, 6 |
| Sr 13 | 1.912 | 27.093 | −8.387 | 0.210 | +0.111 | 12, 7, 7 |
| Sr 14 | 1.912 | 23.887 | −6.144 | 0.266 | +0.264 | 12, 10, 10 |
| Sr 15 | 1.912 | 20.945 | −3.627 | 0.144 | +0.143 | 12, 12, 12 |
| Sr 16 | 0.000 | 24.756 | −2.396 | held |  | 12, 12, 12 |
| Sr 17 | 0.000 | 21.764 | 0.000 | held |  | 12, 12, 12 |
| Sr 18 | 0.000 | 18.772 | 2.396 | held |  | 12, 12, 12 |
| Sr 19 | 1.912 | 22.583 | 3.627 | 0.144 | +0.143 | 12, 12, 12 |
| Sr 20 | 1.912 | 19.641 | 6.144 | 0.266 | +0.264 | 12, 10, 10 |
| Sr 21 | 1.912 | 16.434 | 8.387 | 0.210 | +0.111 | 12, 7, 7 |
| Y 22 | 1.912 | 4.703 | −8.541 | 0.394 | −0.074 | 12, 8, 9 |
| Y 23 | 0.000 | 11.644 | −8.333 | 0.604 | −0.202 | 12, 6, 7 |
| Y 24 | 0.000 | 7.552 | −8.021 | 0.554 | −0.052 | 12, 8, 9 |
| Y 25 | 0.000 | 1.987 | −7.567 | 0.216 | −0.044 | 12, 10, 10 |
| Y 26 | 0.000 | 19.756 | −6.898 | 0.355 | +0.047 | 13, 9, 9 |
| Y 27 | 0.000 | 15.004 | −6.367 | 0.020 | +0.020 | 14, 11, 11 |
| Y 28 | 0.000 | 9.815 | −5.654 | 0.227 | −0.227 | 14, 12, 12 |
| Y 29 | 0.000 | 4.685 | −5.451 | 0.088 | +0.037 | 14, 14, 14 |
| Y 30 | 0.000 | 27.760 | −5.024 | 0.116 | +0.114 | 13, 13, 13 |
| Y 31 | 0.000 | 17.803 | −4.002 | 0.150 | −0.147 | 12, 12, 12 |
| Y 32 | 0.000 | 12.624 | −3.672 | 0.024 | −0.015 | 12, 12, 12 |
| Y 33 | 0.000 | 7.382 | −3.207 | 0.021 | −0.018 | 12, 12, 12 |
| Y 34 | 1.912 | 15.270 | −3.166 | 0.029 | +0.020 | 12, 12, 12 |
| Y 35 | 0.000 | 2.156 | −2.735 | held |  | 12, 12, 12 |
| Y 36 | 1.912 | 10.055 | −2.655 | held |  | 12, 12, 12 |
| Y 37 | 1.912 | 4.842 | −2.193 | held |  | 12, 12, 12 |
| Y 38 | 1.912 | 27.856 | −1.731 | held |  | 12, 12, 12 |
| Y 39 | 1.912 | 17.949 | −0.970 | held |  | 13, 13, 13 |
| Y 40 | 1.912 | 12.841 | −0.467 | held |  | 14, 14, 14 |
| Y 41 | 1.912 | 7.644 | 0.000 | held |  | 14, 14, 14 |
| Y 42 | 1.912 | 2.447 | 0.467 | held |  | 14, 14, 14 |
| Y 43 | 1.912 | 25.579 | 0.970 | held |  | 13, 13, 13 |
| Y 44 | 1.912 | 15.672 | 1.731 | held |  | 12, 12, 12 |
| Y 45 | 1.912 | 10.446 | 2.193 | held |  | 12, 12, 12 |
| Y 46 | 1.912 | 5.233 | 2.655 | held |  | 12, 12, 12 |
| Y 47 | 0.000 | 13.131 | 2.735 | held |  | 12, 12, 12 |
| Y 48 | 1.912 | 28.258 | 3.166 | 0.029 | +0.020 | 12, 12, 12 |
| Y 49 | 0.000 | 7.906 | 3.207 | 0.021 | −0.018 | 12, 12, 12 |
| Y 50 | 0.000 | 2.664 | 3.672 | 0.024 | −0.015 | 12, 12, 12 |
| Y 51 | 0.000 | 25.725 | 4.002 | 0.150 | −0.147 | 12, 12, 12 |
| Y 52 | 0.000 | 15.768 | 5.024 | 0.116 | +0.114 | 13, 13, 13 |
| Y 53 | 0.000 | 10.603 | 5.451 | 0.088 | +0.037 | 14, 14, 14 |
| Y 54 | 0.000 | 5.473 | 5.654 | 0.227 | −0.227 | 14, 12, 12 |
| Y 55 | 0.000 | 0.284 | 6.367 | 0.020 | +0.020 | 14, 11, 11 |
| Y 56 | 0.000 | 23.771 | 6.898 | 0.355 | +0.047 | 13, 9, 9 |
| Y 57 | 0.000 | 13.301 | 7.567 | 0.216 | −0.044 | 12, 10, 10 |
| Y 58 | 0.000 | 7.736 | 8.021 | 0.554 | −0.052 | 12, 8, 9 |
| Y 59 | 0.000 | 3.643 | 8.333 | 0.604 | −0.202 | 12, 6, 7 |
| Y 60 | 1.912 | 10.585 | 8.541 | 0.394 | −0.074 | 12, 8, 9 |

These are the cut slab's bonds that have an atom within 2 Å of the outermost ones, with the same pairs of atoms after relaxing.

| Bond | Count | Mean and range as cut (Å) | Relaxed (Å) |
| --- | --- | --- | --- |
| Al–Y | 16 | 3.122 (3.09 to 3.19) | 3.045 (3.00 to 3.08) |
| Sr–Sr | 4 | 3.829 (3.82 to 3.83) | 3.868 (3.82 to 3.91) |
| Sr–Y | 16 | 3.999 (3.70 to 4.38) | 4.068 (3.76 to 4.61) |
| Y–Y | 36 | 3.604 (3.33 to 3.82) | 3.610 (3.24 to 3.89) |

The surface stress f is the face's pull on the crystal along it. VASP printed these stresses for the slab's lowest point and then for the crystal, where a negative one is tension. x and y are those of the coordinates above, in which the surface cell's edges are (3.824, 0.000) and (0.000, 28.240) Å.

```
  Direction    XX          YY          ZZ          XY          YZ          ZX
  in kB      -7.59790    -4.63957    -0.20086     0.00000    -0.14820    -0.00004

  Direction    XX          YY          ZZ          XY          YZ          ZX
  in kB      -3.84761     2.24646     1.31451     0.00000     0.33523     0.00000
```

With the slab's cell of 3523.5 Å³, and the 1904.9 Å³ that its atoms fill in the crystal, f = −0.01 (σ_slab V_slab − σ_crystal V_crystal)/2A in N/m. So f_xx = −0.01 × (−7.598 × 3523.5 − (−3.848) × 1904.9)/(2 × 107.98) = 0.90 N/m, and likewise f_yy = 0.96 and f_xy = 0.00. Its principal values are 0.90 and 0.96 N/m. A positive value means that the face would shrink, and each is the mean of the slab's two sides.

At point 1, one step from the lowest, the slab's stress was:

```
  Direction    XX          YY          ZZ          XY          YZ          ZX
  in kB      -6.50649    -3.65444     2.72606    -0.00000    -0.25683    -0.00004
```

That step changes a principal value by at most 0.18 N/m.

The error bar of this face's principal stresses, in N/m, is 0.178 for the last step. It leaves out the mesh, the thickness and the held atoms.

By Tersoff and Hamann's rule, an STM's current follows the density of the states between the Fermi level and the bias, at the tip. The tip is set to follow the density that those states have on average 2.5 Å above the outermost atom, or 8 times their largest near 5 Å if that is more. From VASP's partial densities the program returned:

| States | Window on the slab's zero (eV) | Levels in it | Density followed (e/Å³) | Lowest and highest tip (Å) | Corrugation (Å) |
| --- | --- | --- | --- | --- | --- |
| filled | 0.07 to 0.57 | 166 | 1.02e−03 | 0.73 and 3.06 | 2.33 |
| empty | 0.57 to 1.07 | 173 | 2.12e−03 | −0.07 and 3.26 | 3.33 |

The tip is kept between −2.0 and 5 Å. An image that rests on few levels depends on the k-mesh.

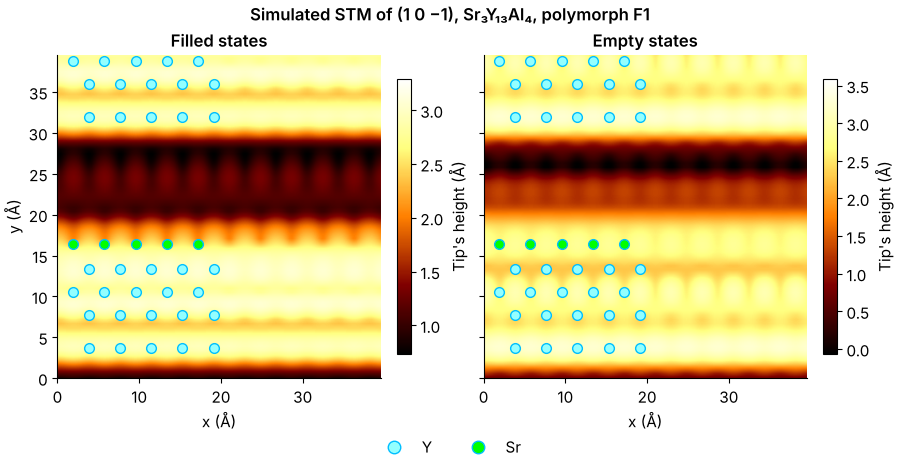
The (1 0 −1) slab's upper side in a simulated constant-current STM, from its filled and empty states within 0.5 eV of the Fermi level. Heights are from the outermost atom, and the atoms within 1.2 Å of that are marked in the left half.

### What the slabs give

| Face | DFT (J/m²) | PET-MAD (J/m²) | Ratio | 2γ in DFT (meV/Å²) |
| --- | --- | --- | --- | --- |
| (001) | 0.514 | 0.505 | 1.02 | 64.2 |
| (312) | 1.039 | 1.063 | 0.98 | 129.7 |
| (1 0 −1) | 1.109 | 1.123 | 0.99 | 138.4 |

The errors of (001) in J/m² are 0.000 for further relaxation and 0.030 for the thickness, which combine as √(0.000² + 0.030²) = 0.030. The errors of (312) in J/m² are 0.001 for further relaxation and 0.000 for the thickness, which combine as √(0.001² + 0.000²) = 0.001 (rounded up to 0.01). The errors of (1 0 −1) in J/m² are 0.001 for further relaxation and 0.009 for the thickness, which combine as √(0.001² + 0.009²) = 0.009. The error bars cover further relaxation and the thickness. They don't cover the mesh or the functional's own error.

The least work that parts the crystal along (001) is that of making two faces, 2γ = 1.028 J/m². A real crack takes more.

### Result

Of the 3 faces calculated in r²SCAN+rVV10, the lowest is (001) at 0.51 ± 0.03 J/m², with Sr outermost. Its cut breaks 10 Sr–Sr bonds and 4 Sr–Y bonds in each surface cell. Making two such faces takes 2γ = 1.03 J/m², or 64 meV/Å². Next come (312) at 1.04 ± 0.01 and (1 0 −1) at 1.11 ± 0.01 J/m². PET-MAD gives 0.51, 1.06 and 1.12 for these. The error bars cover further relaxation and the thickness. They don't cover the mesh or the functional's own error. In PET-MAD the 14 faces run from 0.51 to 1.20 J/m².

By PET-MAD's energies the equilibrium crystal has the most area on (001) (49% of its area), (312) (25%) and (010) (11%), with a mean of 0.80 J/m².

### Limits

The faces are clean, in vacuum and at 0 K, and have the crystal's own composition. A rearrangement that one shake missed, a reconstruction in a larger cell, another termination or adsorbed molecules could lower them. PET-MAD's test of the thickness didn't settle on (1 0 −1), so that part of its error bar is unsure.

Further known sources of error: the slab's atoms that were held still.

